# Simulated properties of K2Na5Li19Cu4Ag2Cl32, polymorph F2 (part 3 of 7)

The nominal charges in K2Na5Li19Cu4Ag2Cl32 are K +1, Na +1, Li +1, Cu +1, Ag +1 and Cl -1. A structure search gave the polymorphs and their orderings their names. Our DFT code, like VASP, is a plane-wave DFT code. These logs supplement a report on the compound, whose other calculations supply the inputs that aren't derived here.

F2-210, an ordering of polymorph F2, as relaxed in r²SCAN+rVV10 with no U, in fractional coordinates:
P1; a 9.771, b 10.372, c 13.228, α 67.9, β 78.3, γ 74.7
K 0.579 0.049 0.467
K 0.907 0.454 0.526
Na 0.196 0.700 0.394
Na 0.313 0.807 0.594
Na 0.165 0.192 0.400
Na 0.057 0.558 0.724
Na 0.185 0.682 0.914
Li 0.067 0.083 0.195
Li 0.692 0.200 0.148
Li 0.320 0.316 0.088
Li 0.434 0.453 0.263
Li 0.937 0.435 0.032
Li 0.068 0.560 0.204
Li 0.687 0.690 0.148
Li 0.316 0.817 0.089
Li 0.944 0.939 0.028
Li 0.558 0.064 0.969
Li 0.436 0.420 0.797
Li 0.559 0.562 0.970
Li 0.185 0.187 0.903
Li 0.802 0.807 0.859
Li 0.807 0.302 0.857
Li 0.667 0.659 0.689
Li 0.686 0.174 0.686
Li 0.431 0.932 0.798
Li 0.056 0.057 0.731
Cu 0.436 0.987 0.244
Cu 0.770 0.337 0.319
Cu 0.530 0.581 0.444
Cu 0.915 0.924 0.582
Ag 0.817 0.817 0.336
Ag 0.312 0.308 0.589
Cl 0.439 0.680 0.792
Cl 0.187 0.943 0.910
Cl 0.054 0.812 0.736
Cl 0.317 0.569 0.093
Cl 0.676 0.918 0.689
Cl 0.438 0.175 0.794
Cl 0.296 0.056 0.612
Cl 0.557 0.812 0.975
Cl 0.926 0.148 0.556
Cl 0.672 0.408 0.700
Cl 0.585 0.342 0.467
Cl 0.807 0.050 0.861
Cl 0.197 0.447 0.386
Cl 0.943 0.740 0.525
Cl 0.830 0.553 0.304
Cl 0.049 0.294 0.738
Cl 0.453 0.679 0.268
Cl 0.251 0.942 0.379
Cl 0.066 0.826 0.201
Cl 0.314 0.551 0.598
Cl 0.669 0.944 0.161
Cl 0.447 0.216 0.259
Cl 0.312 0.065 0.083
Cl 0.599 0.739 0.494
Cl 0.934 0.189 0.027
Cl 0.688 0.448 0.137
Cl 0.558 0.307 0.976
Cl 0.838 0.107 0.312
Cl 0.193 0.423 0.908
Cl 0.927 0.693 0.031
Cl 0.804 0.559 0.853
Cl 0.084 0.323 0.190
K has 6 Cl at 2.90–3.07 Å; Na has 6 Cl at 2.62–3.01 Å; Li has 5 or 6 Cl at 2.37–2.90 Å (uncounted ones from 2.98); Cu has 4 Cl at 2.24–2.62 Å; Ag has 6 Cl at 2.56–2.96 Å.
By those neighbours, no two K share an anion; the Na polyhedra share corners and edges with one another and form chains; the Li polyhedra share corners and edges with one another and form sheets; the Cu polyhedra share corners with one another and form isolated groups; no two Ag share an anion. All the bonds between cations and anions together form a three-dimensional network.

F2-1, one ordering of polymorph F2, as relaxed in r²SCAN+rVV10 with no U, in fractional coordinates:
P1; a 9.729, b 10.345, c 13.326, α 68.0, β 78.9, γ 74.9
K 0.152 0.194 0.905
K 0.814 0.809 0.837
Na 0.930 0.925 0.053
Na 0.555 0.060 0.975
Na 0.452 0.444 0.778
Na 0.560 0.556 0.975
Na 0.070 0.568 0.712
Li 0.204 0.687 0.398
Li 0.431 0.939 0.279
Li 0.058 0.057 0.231
Li 0.676 0.182 0.167
Li 0.812 0.312 0.343
Li 0.313 0.303 0.111
Li 0.434 0.434 0.286
Li 0.915 0.413 0.066
Li 0.058 0.554 0.234
Li 0.675 0.681 0.172
Li 0.313 0.800 0.112
Li 0.563 0.571 0.458
Li 0.809 0.815 0.344
Li 0.569 0.071 0.458
Li 0.941 0.436 0.518
Li 0.316 0.831 0.566
Li 0.319 0.323 0.570
Li 0.943 0.957 0.517
Li 0.191 0.193 0.397
Cu 0.802 0.334 0.810
Cu 0.165 0.657 0.965
Cu 0.692 0.729 0.619
Cu 0.656 0.209 0.632
Ag 0.398 0.947 0.769
Ag 0.047 0.074 0.704
Cl 0.512 0.698 0.752
Cl 0.188 0.883 0.926
Cl 0.088 0.832 0.684
Cl 0.306 0.550 0.120
Cl 0.701 0.985 0.626
Cl 0.443 0.185 0.771
Cl 0.329 0.076 0.564
Cl 0.549 0.799 0.997
Cl 0.954 0.203 0.499
Cl 0.704 0.407 0.644
Cl 0.558 0.327 0.454
Cl 0.826 0.094 0.859
Cl 0.189 0.446 0.401
Cl 0.914 0.695 0.535
Cl 0.809 0.563 0.349
Cl 0.081 0.326 0.678
Cl 0.436 0.686 0.286
Cl 0.188 0.936 0.400
Cl 0.062 0.799 0.237
Cl 0.326 0.571 0.578
Cl 0.675 0.927 0.176
Cl 0.435 0.186 0.284
Cl 0.300 0.051 0.113
Cl 0.559 0.818 0.458
Cl 0.918 0.172 0.079
Cl 0.681 0.430 0.175
Cl 0.541 0.304 0.992
Cl 0.809 0.059 0.350
Cl 0.197 0.474 0.906
Cl 0.925 0.660 0.061
Cl 0.841 0.493 0.870
Cl 0.066 0.311 0.222
K has 6 Cl at 2.91–3.10 Å; Na has 6 Cl at 2.59–2.87 Å; Li has 5 or 6 Cl at 2.41–2.90 Å; Cu has 3 or 4 Cl at 2.22–2.49 Å; Ag has 4 or 5 Cl at 2.54–3.00 Å.
By those neighbours, no two K share an anion; the Na polyhedra share corners and edges with one another and form sheets; the Li polyhedra share corners and edges with one another and form sheets; the Cu polyhedra share corners with one another and form isolated groups; the Ag polyhedra share corners with one another and form isolated groups. All the bonds between cations and anions together form a three-dimensional network.

A calculation below may use another cell or other axes, or relax the structure again.

## Permittivity and Born charges: polymorph F2 of K2Na5Li19Cu4Ag2Cl32

Polymorph F2 of K2Na5Li19Cu4Ag2Cl32 has several orderings, and each that is calculated stands for those nearest to it. At 300 K, ordering F2-210 (P1) stands for 75% and ordering F2-1 (P1) stands for 25% of the polymorph.

### Ordering F2-210 (P1)

#### The electrons' response

A steady field polarises the electrons while the nuclei stay where they are. Density-functional perturbation theory gives that response, local fields included, here in r²SCAN in our DFT code, starting from a mesh of 2×2×2 k-points. The cell is the one that was relaxed for the vibrations, in r²SCAN+rVV10, and the axes are its Cartesian ones. The gap in this run is 2.54 eV.

It returned the following, as our script lays it out, with the sites numbered from 0 in the order Na1, Na2, Na3, Na4, Na5, Cu1, Cu2, Cu3, Cu4, Li1, Li2, Li3, Li4, Li5, Li6, Li7, Li8, Li9, Li10, Li11, Li12, Li13, Li14, Li15, Li16, Li17, Li18, Li19, Ag1, Ag2, K1, K2, Cl1, Cl2, Cl3, Cl4, Cl5, Cl6, Cl7, Cl8, Cl9, Cl10, Cl11, Cl12, Cl13, Cl14, Cl15, Cl16, Cl17, Cl18, Cl19, Cl20, Cl21, Cl22, Cl23, Cl24, Cl25, Cl26, Cl27, Cl28, Cl29, Cl30, Cl31, Cl32.

```
  ε∞ (high-frequency dielectric tensor):
        2.962295     0.039585    -0.022741
        0.039585     3.025569     0.007844
       -0.022741     0.007844     2.981593
  Born effective charges Z* (e; rows j = field, columns β = displacement):
    site 0:
          1.186056    -0.048667     0.033967
         -0.092653     1.084142    -0.034619
         -0.021588    -0.070678     0.971733
    site 1:
          1.093959    -0.053840    -0.038481
         -0.057816     1.218440     0.059397
         -0.003853     0.063852     1.134881
    site 2:
          1.148613    -0.016989    -0.011213
          0.016022     1.061822     0.010650
         -0.036268     0.060951     1.141764
    site 3:
          1.064705    -0.103679    -0.014908
         -0.078656     1.157081    -0.040844
         -0.064514    -0.053417     1.130185
    site 4:
          1.100156    -0.029926     0.007014
         -0.021320     1.080569    -0.018295
          0.015955    -0.010288     1.111897
    site 5:
          0.950115     0.041571    -0.057068
          0.048508     1.097806     0.021400
         -0.029910    -0.023836     0.851710
    site 6:
          0.837185     0.023447    -0.110902
         -0.010991     1.208469     0.067441
         -0.104509     0.023774     1.100346
    site 7:
          0.849797     0.059220    -0.070626
          0.071647     0.952429    -0.038828
         -0.098395     0.016195     1.085470
    site 8:
          0.848314     0.019729     0.050799
          0.027442     0.876861     0.018439
          0.002136     0.034833     0.937181
    site 9:
          1.278049    -0.005618    -0.053030
         -0.058317     1.188481     0.038796
         -0.039415    -0.011164     1.024615
    site 10:
          1.212211     0.057945    -0.021746
          0.071221     1.137548     0.017771
          0.033497     0.006187     1.117915
    site 11:
          1.199193    -0.025655    -0.012928
         -0.024756     1.151765    -0.003509
          0.004077     0.000273     1.141173
    site 12:
          1.167197     0.073601    -0.005456
          0.062419     1.226659     0.055443
         -0.004069     0.090590     1.067972
    site 13:
          1.192028    -0.046939    -0.001059
         -0.034106     1.191733     0.009527
         -0.034328     0.014538     1.196187
    site 14:
          1.302188    -0.052119     0.010867
         -0.011695     1.180495    -0.022603
          0.020503     0.013673     1.139837
    site 15:
          1.069608    -0.041332    -0.025709
         -0.019253     1.188438    -0.019642
         -0.031381    -0.010307     1.185371
    site 16:
          1.274226    -0.012650    -0.020231
         -0.037340     1.222941    -0.022480
          0.003315    -0.009452     1.216814
    site 17:
          1.183161     0.047025    -0.032857
          0.033663     1.178902     0.003692
          0.024037    -0.010743     1.236234
    site 18:
          1.124909     0.006692    -0.016789
          0.003601     1.174611     0.010872
         -0.005526     0.003107     1.322415
    site 19:
          1.160038     0.025387    -0.047904
          0.029159     1.144712     0.041522
          0.002079     0.015850     1.225746
    site 20:
          1.155747     0.008094    -0.004342
          0.007439     1.171843    -0.004733
          0.035056    -0.008658     1.282716
    site 21:
          1.193904     0.009268     0.013854
          0.008459     1.142528     0.018282
          0.018918    -0.005810     1.253793
    site 22:
          1.088851     0.033602    -0.020710
          0.033434     1.149347    -0.004123
         -0.022382    -0.006146     1.272344
    site 23:
          1.217200    -0.026959    -0.010591
         -0.019003     1.162848     0.018445
          0.001180     0.015176     1.204849
    site 24:
          1.057317     0.115437     0.061073
          0.122373     1.165458     0.035484
          0.056687    -0.010255     1.261567
    site 25:
          1.087877    -0.046946    -0.026307
         -0.078061     1.238982     0.010564
          0.009039     0.013040     1.183207
    site 26:
          1.223618    -0.041042    -0.049065
         -0.059179     1.210999    -0.028482
         -0.029641    -0.009996     1.216656
    site 27:
          1.241447     0.098432     0.014098
          0.103024     1.115030     0.042761
          0.002553     0.061436     1.170187
    site 28:
          1.363322     0.158581     0.016394
          0.221108     1.291786    -0.015233
          0.001873    -0.007319     1.293884
    site 29:
          1.221931     0.113646    -0.047965
          0.109843     1.147165    -0.096564
         -0.119766    -0.113075     1.342202
    site 30:
          1.133978     0.022860     0.058581
          0.017559     1.216491     0.002204
          0.025294     0.008053     1.155070
    site 31:
          1.218959    -0.025258     0.060293
         -0.006053     1.181441    -0.063587
          0.026790    -0.066510     1.148071
    site 32:
         -1.121448    -0.023454     0.026378
         -0.002542    -1.207235    -0.013056
         -0.012603     0.009849    -1.184650
    site 33:
         -1.232329    -0.002338     0.040943
          0.033028    -1.084905     0.013093
         -0.004117    -0.016115    -1.249826
    site 34:
         -1.158637     0.032386    -0.146158
          0.006034    -1.098612     0.030801
         -0.116882     0.013948    -1.204703
    site 35:
         -1.187746    -0.009077     0.039171
          0.001768    -1.197111     0.002165
          0.016389    -0.039363    -1.146016
    site 36:
         -1.255179     0.000830     0.155649
          0.018043    -1.138360    -0.037059
          0.161302    -0.047149    -1.155705
    site 37:
         -1.174290     0.009776    -0.025523
          0.003829    -1.152847     0.015363
         -0.045823     0.010701    -1.324939
    site 38:
         -1.107930    -0.054726     0.032207
         -0.049759    -1.191381     0.018935
          0.045090     0.003014    -1.096919
    site 39:
         -1.153998     0.010938     0.021227
          0.005916    -1.189775     0.006635
          0.003298     0.020104    -1.271078
    site 40:
         -1.024899    -0.042782    -0.014367
         -0.035182    -1.055166     0.031057
          0.049864     0.069029    -1.031666
    site 41:
         -1.075565    -0.042949     0.024905
         -0.040446    -1.228946    -0.013451
          0.020933     0.005659    -1.104748
    site 42:
         -1.053844     0.079911     0.206159
          0.012604    -1.093809     0.001653
          0.186987     0.014101    -1.107891
    site 43:
         -1.175737    -0.017712    -0.000359
         -0.002672    -1.158676    -0.016344
         -0.017384     0.004971    -1.231206
    site 44:
         -1.204732     0.039957    -0.151795
          0.025877    -1.041600     0.034409
         -0.052751     0.029376    -1.246320
    site 45:
         -1.019618     0.014075    -0.161415
         -0.052107    -1.043280    -0.053044
         -0.093978    -0.081729    -1.110673
    site 46:
         -1.165355    -0.187580     0.049050
         -0.097998    -1.296362    -0.009358
          0.048530     0.000788    -1.021836
    site 47:
         -1.252073     0.014451     0.133190
          0.020974    -1.115257    -0.034052
          0.122922    -0.000617    -1.218886
    site 48:
         -1.032195    -0.013844    -0.114096
         -0.010020    -1.128921     0.094817
         -0.062904     0.047211    -1.193932
    site 49:
         -0.992923     0.002782     0.037381
         -0.005084    -0.997569     0.036602
          0.071379     0.015990    -1.048291
    site 50:
         -1.328787     0.019253     0.154294
          0.049182    -1.196889    -0.041586
          0.128369     0.007514    -1.165044
    site 51:
         -1.104797     0.002924     0.188764
         -0.004551    -1.160614    -0.026832
          0.133482    -0.025252    -1.181081
    site 52:
         -1.113222     0.034130    -0.068665
          0.054313    -1.106463     0.022672
         -0.087690     0.031933    -1.077702
    site 53:
         -1.081333    -0.122900    -0.012120
         -0.119643    -1.372312    -0.061994
         -0.008250    -0.037671    -0.993432
    site 54:
         -1.248442     0.005308    -0.097987
          0.023793    -1.076389    -0.004792
         -0.120655     0.013089    -1.252850
    site 55:
         -1.077500    -0.105678     0.051600
         -0.111189    -1.017041    -0.013515
          0.044379    -0.033413    -1.096716
    site 56:
         -1.192740    -0.007982     0.023615
          0.016345    -1.165511    -0.041054
         -0.020844    -0.009465    -1.205915
    site 57:
         -1.090913    -0.007007    -0.096452
         -0.029820    -1.154650     0.014849
         -0.066064     0.008067    -1.281449
    site 58:
         -1.174589    -0.018230    -0.000061
         -0.016161    -1.171642     0.002168
         -0.022981    -0.010875    -1.218877
    site 59:
         -1.019775     0.001104     0.052832
         -0.051359    -1.353520    -0.027049
          0.064003    -0.014543    -1.012267
    site 60:
         -1.182683     0.051463     0.064794
          0.021041    -1.122054    -0.041133
          0.037121    -0.000130    -1.189659
    site 61:
         -1.132362     0.003598    -0.018583
         -0.022488    -1.191791     0.034628
         -0.028113     0.021841    -1.189350
    site 62:
         -1.114873    -0.010215    -0.049155
         -0.023292    -1.182807     0.014594
         -0.033476     0.008780    -1.245404
    site 63:
         -1.195345     0.006667     0.027524
          0.003842    -1.226323    -0.009271
          0.023022    -0.033516    -1.064960
  Z* charge neutrality: 0.00611085 e pre-enforcement
  ε∞ is read to err by 0.003177, Z* by 0.003404 e
```

This build chooses its own k-points for the field. Its relative estimates, times the values, put the error of ε∞ at 0.00318 and that of the charges at 0.0034 e.

The principal values of the electronic permittivity ε∞ are 2.932, 2.993 and 3.045, with a mean of 2.990. Their square roots, 1.712, 1.730 and 1.745, are the refractive indices well below the gap and above the vibrations.

#### Born charges

A Born charge Z*(αβ) is the dipole along α that appears for each Å that the atom moves along β, which is also the force along β in a field along α. The charges have to sum to zero over the cell. Our DFT code's raw ones missed that by 0.0061 e, which it took off itself. The printed tensors come to the following in e, for one atom of each site:

| Site | Atoms | Mean | Principal values of the symmetric part |
| --- | --- | --- | --- |
| Na1 | 1 | 1.081 | 0.95 1.07 1.23 |
| Na2 | 1 | 1.149 | 1.07 1.10 1.27 |
| Na3 | 1 | 1.117 | 1.05 1.13 1.17 |
| Na4 | 1 | 1.117 | 0.98 1.15 1.22 |
| Na5 | 1 | 1.098 | 1.06 1.10 1.13 |
| Cu1 | 1 | 0.967 | 0.83 0.95 1.11 |
| Cu2 | 1 | 1.049 | 0.80 1.12 1.23 |
| Cu3 | 1 | 0.963 | 0.80 0.97 1.12 |
| Cu4 | 1 | 0.887 | 0.83 0.87 0.96 |
| Li1 | 1 | 1.164 | 1.02 1.18 1.30 |
| Li2 | 1 | 1.156 | 1.10 1.12 1.25 |
| Li3 | 1 | 1.164 | 1.14 1.14 1.21 |
| Li4 | 1 | 1.154 | 1.03 1.14 1.29 |
| Li5 | 1 | 1.193 | 1.15 1.19 1.24 |
| Li6 | 1 | 1.208 | 1.14 1.17 1.31 |
| Li7 | 1 | 1.148 | 1.05 1.19 1.20 |
| Li8 | 1 | 1.238 | 1.20 1.23 1.28 |
| Li9 | 1 | 1.199 | 1.14 1.22 1.24 |
| Li10 | 1 | 1.207 | 1.12 1.17 1.32 |
| Li11 | 1 | 1.177 | 1.11 1.18 1.24 |
| Li12 | 1 | 1.203 | 1.15 1.17 1.28 |
| Li13 | 1 | 1.197 | 1.14 1.19 1.26 |
| Li14 | 1 | 1.170 | 1.07 1.16 1.28 |
| Li15 | 1 | 1.195 | 1.15 1.20 1.23 |
| Li16 | 1 | 1.161 | 0.97 1.21 1.30 |
| Li17 | 1 | 1.170 | 1.07 1.18 1.26 |
| Li18 | 1 | 1.217 | 1.14 1.23 1.27 |
| Li19 | 1 | 1.176 | 1.05 1.18 1.31 |
| Ag1 | 1 | 1.316 | 1.13 1.30 1.52 |
| Ag2 | 1 | 1.237 | 1.06 1.20 1.46 |
| K1 | 1 | 1.169 | 1.10 1.18 1.23 |
| K2 | 1 | 1.183 | 1.09 1.19 1.27 |
| Cl1 | 1 | -1.171 | -1.21 -1.19 -1.12 |
| Cl2 | 1 | -1.189 | -1.26 -1.22 -1.08 |
| Cl3 | 1 | -1.154 | -1.32 -1.09 -1.05 |
| Cl4 | 1 | -1.177 | -1.21 -1.20 -1.13 |
| Cl5 | 1 | -1.183 | -1.38 -1.14 -1.03 |
| Cl6 | 1 | -1.217 | -1.33 -1.17 -1.15 |
| Cl7 | 1 | -1.132 | -1.22 -1.12 -1.06 |
| Cl8 | 1 | -1.205 | -1.27 -1.19 -1.15 |
| Cl9 | 1 | -1.037 | -1.11 -1.01 -0.99 |
| Cl10 | 1 | -1.136 | -1.24 -1.12 -1.05 |
| Cl11 | 1 | -1.085 | -1.28 -1.10 -0.88 |
| Cl12 | 1 | -1.189 | -1.23 -1.18 -1.15 |
| Cl13 | 1 | -1.164 | -1.34 -1.12 -1.03 |
| Cl14 | 1 | -1.058 | -1.22 -1.02 -0.92 |
| Cl15 | 1 | -1.161 | -1.39 -1.10 -1.00 |
| Cl16 | 1 | -1.195 | -1.37 -1.11 -1.11 |
| Cl17 | 1 | -1.118 | -1.26 -1.11 -0.98 |
| Cl18 | 1 | -1.013 | -1.09 -1.00 -0.96 |
| Cl19 | 1 | -1.230 | -1.42 -1.19 -1.08 |
| Cl20 | 1 | -1.149 | -1.31 -1.16 -0.98 |
| Cl21 | 1 | -1.099 | -1.20 -1.08 -1.01 |
| Cl22 | 1 | -1.149 | -1.42 -1.04 -0.99 |
| Cl23 | 1 | -1.193 | -1.36 -1.14 -1.07 |
| Cl24 | 1 | -1.064 | -1.17 -1.10 -0.92 |
| Cl25 | 1 | -1.188 | -1.22 -1.19 -1.15 |
| Cl26 | 1 | -1.176 | -1.31 -1.16 -1.06 |
| Cl27 | 1 | -1.188 | -1.22 -1.19 -1.16 |
| Cl28 | 1 | -1.129 | -1.36 -1.07 -0.95 |
| Cl29 | 1 | -1.165 | -1.25 -1.14 -1.10 |
| Cl30 | 1 | -1.171 | -1.22 -1.17 -1.12 |
| Cl31 | 1 | -1.181 | -1.26 -1.19 -1.10 |
| Cl32 | 1 | -1.162 | -1.23 -1.20 -1.06 |

The mean Born charges are +1.11 on Na (nominally +1), +0.97 on Cu (nominally +1), +1.18 on Li (nominally +1), +1.28 on Ag (nominally +1), +1.18 on K (nominally +1) and -1.15 on Cl (nominally -1). A Born charge differs from the ion's own charge because electrons shift along the bonds as their lengths change. The nominal charges are only those assumed for the formula, and needn't be the ions' own.

#### The lattice's part

In a slow field the ions move too, along the modes that were calculated for the vibrations at Γ. A mode with the mass-weighted eigenvector e has the dipole p(α) = Σ Z*(αβ) e(β)/√m, summed over the atoms, and adds 4π(e²/4πε₀) p(α) p(β)/(V ω²) to the permittivity, where e²/4πε₀ = 14.400 eV Å.

For the mode that adds most, at 37 cm⁻¹ (A), |p|² is 0.08238 e²/amu, ω² is 0.00510 eV/Å²/amu and V is 1193.00 Å³. So it adds 4π × 14.400 × 0.08238/(1193.00 × 0.00510) = 2.450 to the trace, or 0.817 to the mean. All the real modes that carry a dipole follow.

| cm⁻¹ | Symmetry | Dipole p (e/√amu) | Δε xx | yy | zz | yz | xz | xy | Mean |
| --- | --- | --- | --- | --- | --- | --- | --- | --- | --- |
| 34.0 | A | -0.2228 -0.0517 -0.0775 | 1.774 | 0.096 | 0.215 | 0.143 | 0.617 | 0.412 | 0.695 |
| 37.2 | A | 0.1816 -0.0620 0.2135 | 0.981 | 0.114 | 1.355 | -0.394 | 1.153 | -0.335 | 0.817 |
| 39.1 | A | -0.0368 0.0777 -0.0382 | 0.036 | 0.163 | 0.039 | -0.080 | 0.038 | -0.077 | 0.080 |
| 42.0 | A | 0.0435 -0.0471 -0.2629 | 0.044 | 0.052 | 1.619 | 0.290 | -0.268 | -0.048 | 0.572 |
| 43.8 | A | 0.0165 0.1572 0.1799 | 0.006 | 0.532 | 0.696 | 0.608 | 0.064 | 0.056 | 0.411 |
| 45.2 | A | 0.1088 -0.1372 0.2667 | 0.239 | 0.381 | 1.438 | -0.740 | 0.587 | -0.302 | 0.686 |
| 46.1 | A | 0.0254 -0.0613 -0.0247 | 0.012 | 0.073 | 0.012 | 0.029 | -0.012 | -0.030 | 0.032 |
| 48.1 | A | 0.0951 0.0277 0.0576 | 0.161 | 0.014 | 0.059 | 0.028 | 0.098 | 0.047 | 0.078 |
| 49.9 | A | -0.1078 0.0010 0.0393 | 0.193 | 0.000 | 0.026 | 0.001 | -0.070 | -0.002 | 0.073 |
| 52.8 | A | 0.1569 -0.0256 -0.0308 | 0.365 | 0.010 | 0.014 | 0.012 | -0.072 | -0.059 | 0.129 |
| 55.8 | A | -0.0028 -0.0899 -0.0217 | 0.000 | 0.107 | 0.006 | 0.026 | 0.001 | 0.003 | 0.038 |
| 56.2 | A | 0.0404 0.0240 0.0774 | 0.021 | 0.008 | 0.078 | 0.024 | 0.041 | 0.013 | 0.036 |
| 59.5 | A | 0.0055 -0.1367 0.0579 | 0.000 | 0.218 | 0.039 | -0.092 | 0.004 | -0.009 | 0.086 |
| 60.5 | A | -0.0110 -0.0170 -0.0840 | 0.001 | 0.003 | 0.079 | 0.016 | 0.010 | 0.002 | 0.028 |
| 61.4 | A | -0.0415 0.0267 -0.0677 | 0.019 | 0.008 | 0.050 | -0.020 | 0.031 | -0.012 | 0.026 |
| 63.8 | A | 0.1205 0.0379 0.1407 | 0.147 | 0.015 | 0.201 | 0.054 | 0.172 | 0.046 | 0.121 |
| 64.9 | A | -0.0273 0.0839 -0.0444 | 0.007 | 0.069 | 0.019 | -0.036 | 0.012 | -0.022 | 0.032 |
| 67.8 | A | 0.1367 -0.0374 0.0673 | 0.168 | 0.013 | 0.041 | -0.023 | 0.083 | -0.046 | 0.074 |
| 68.8 | A | 0.1275 0.0336 0.0738 | 0.142 | 0.010 | 0.047 | 0.022 | 0.082 | 0.037 | 0.066 |
| 71.1 | A | 0.0830 -0.1017 0.1562 | 0.056 | 0.084 | 0.199 | -0.130 | 0.106 | -0.069 | 0.113 |
| 73.9 | A | -0.0637 0.0156 0.1237 | 0.031 | 0.002 | 0.115 | 0.015 | -0.059 | -0.007 | 0.049 |
| 74.3 | A | -0.0655 0.0423 -0.1605 | 0.032 | 0.013 | 0.192 | -0.051 | 0.079 | -0.021 | 0.079 |
| 78.2 | A | 0.0507 0.0969 -0.0234 | 0.017 | 0.063 | 0.004 | -0.015 | -0.008 | 0.033 | 0.028 |
| 80.0 | A | -0.0219 0.0771 0.0316 | 0.003 | 0.038 | 0.006 | 0.016 | -0.004 | -0.011 | 0.016 |
| 81.5 | A | -0.2301 0.0087 -0.1977 | 0.329 | 0.000 | 0.243 | -0.011 | 0.282 | -0.012 | 0.191 |
| 83.0 | A | -0.0765 -0.0456 -0.1374 | 0.035 | 0.012 | 0.113 | 0.038 | 0.063 | 0.021 | 0.054 |
| 84.4 | A | 0.0182 -0.0748 0.0312 | 0.002 | 0.032 | 0.006 | -0.013 | 0.003 | -0.008 | 0.013 |
| 85.6 | A | -0.0311 0.1340 -0.0883 | 0.005 | 0.101 | 0.044 | -0.067 | 0.015 | -0.023 | 0.050 |
| 87.8 | A | 0.1379 0.0657 0.0724 | 0.102 | 0.023 | 0.028 | 0.025 | 0.053 | 0.049 | 0.051 |
| 89.0 | A | -0.0816 0.0012 -0.1551 | 0.035 | 0.000 | 0.125 | -0.001 | 0.066 | 0.000 | 0.053 |
| 91.8 | A | -0.1021 -0.2418 -0.1153 | 0.051 | 0.286 | 0.065 | 0.137 | 0.058 | 0.121 | 0.134 |
| 92.6 | A | -0.0045 0.0276 0.0076 | 0.000 | 0.004 | 0.000 | 0.001 | 0.000 | -0.001 | 0.001 |
| 93.6 | A | -0.0246 0.0308 -0.0243 | 0.003 | 0.004 | 0.003 | -0.004 | 0.003 | -0.004 | 0.003 |
| 95.2 | A | -0.0613 0.0286 -0.0175 | 0.017 | 0.004 | 0.001 | -0.002 | 0.005 | -0.008 | 0.007 |
| 96.0 | A | 0.0776 -0.2114 0.0252 | 0.027 | 0.200 | 0.003 | -0.024 | 0.009 | -0.073 | 0.077 |
| 97.3 | A | 0.0892 -0.1517 0.0533 | 0.035 | 0.100 | 0.012 | -0.035 | 0.021 | -0.059 | 0.049 |
| 98.9 | A | -0.0876 0.0845 -0.0522 | 0.032 | 0.030 | 0.011 | -0.019 | 0.019 | -0.031 | 0.025 |
| 100.3 | A | -0.0526 -0.1130 0.1315 | 0.011 | 0.052 | 0.071 | -0.061 | -0.028 | 0.024 | 0.045 |
| 101.3 | A | 0.0978 -0.0390 -0.0613 | 0.038 | 0.006 | 0.015 | 0.010 | -0.024 | -0.015 | 0.020 |
| 103.7 | A | 0.0773 0.1450 -0.0949 | 0.023 | 0.081 | 0.035 | -0.053 | -0.028 | 0.043 | 0.046 |
| 104.3 | A | 0.0284 0.1022 0.0318 | 0.003 | 0.040 | 0.004 | 0.012 | 0.003 | 0.011 | 0.015 |
| 105.6 | A | -0.0201 0.0571 -0.0664 | 0.001 | 0.012 | 0.016 | -0.014 | 0.005 | -0.004 | 0.010 |
| 107.6 | A | 0.0456 0.0151 -0.2589 | 0.007 | 0.001 | 0.239 | -0.014 | -0.042 | 0.002 | 0.082 |
| 108.3 | A | -0.1618 -0.0383 -0.0718 | 0.092 | 0.005 | 0.018 | 0.010 | 0.041 | 0.022 | 0.038 |
| 109.7 | A | 0.1102 -0.0947 0.1432 | 0.042 | 0.031 | 0.070 | -0.046 | 0.054 | -0.036 | 0.048 |
| 111.0 | A | -0.1140 -0.0969 -0.1238 | 0.044 | 0.031 | 0.051 | 0.040 | 0.047 | 0.037 | 0.042 |
| 112.4 | A | 0.1574 0.1789 0.0537 | 0.081 | 0.105 | 0.009 | 0.031 | 0.028 | 0.092 | 0.065 |
| 113.1 | A | 0.1383 -0.0304 0.1107 | 0.062 | 0.003 | 0.040 | -0.011 | 0.049 | -0.014 | 0.035 |
| 115.1 | A | 0.0505 0.0246 0.2961 | 0.008 | 0.002 | 0.273 | 0.023 | 0.047 | 0.004 | 0.094 |
| 115.4 | A | -0.0235 0.0137 0.0452 | 0.002 | 0.001 | 0.006 | 0.002 | -0.003 | -0.001 | 0.003 |
| 117.4 | A | 0.1087 0.0372 -0.1366 | 0.035 | 0.004 | 0.056 | -0.015 | -0.044 | 0.012 | 0.032 |
| 117.5 | A | 0.1623 -0.0762 -0.0209 | 0.079 | 0.017 | 0.001 | 0.005 | -0.010 | -0.037 | 0.032 |
| 118.1 | A | -0.1692 -0.0270 0.1599 | 0.085 | 0.002 | 0.076 | -0.013 | -0.080 | 0.013 | 0.054 |
| 120.5 | A | -0.0228 0.1228 -0.2472 | 0.001 | 0.043 | 0.173 | -0.086 | 0.016 | -0.008 | 0.073 |
| 121.1 | A | -0.0032 0.0985 -0.0033 | 0.000 | 0.027 | 0.000 | -0.001 | 0.000 | -0.001 | 0.009 |
| 121.9 | A | 0.0897 0.0794 -0.0190 | 0.022 | 0.018 | 0.001 | -0.004 | -0.005 | 0.020 | 0.014 |
| 122.4 | A | 0.0569 0.0899 -0.1575 | 0.009 | 0.022 | 0.068 | -0.039 | -0.025 | 0.014 | 0.033 |
| 124.4 | A | 0.0226 0.0698 -0.0969 | 0.001 | 0.013 | 0.025 | -0.018 | -0.006 | 0.004 | 0.013 |
| 126.3 | A | 0.0246 -0.0547 0.0225 | 0.002 | 0.008 | 0.001 | -0.003 | 0.001 | -0.003 | 0.004 |
| 127.1 | A | -0.2016 -0.2087 -0.1007 | 0.104 | 0.111 | 0.026 | 0.054 | 0.052 | 0.107 | 0.080 |
| 129.0 | A | -0.0258 -0.2405 0.1812 | 0.002 | 0.143 | 0.081 | -0.108 | -0.012 | 0.015 | 0.075 |
| 130.7 | A | -0.0787 0.0341 -0.0661 | 0.015 | 0.003 | 0.011 | -0.005 | 0.013 | -0.006 | 0.009 |
| 131.3 | A | -0.1381 0.0895 0.0419 | 0.046 | 0.019 | 0.004 | 0.009 | -0.014 | -0.030 | 0.023 |
| 132.3 | A | -0.0284 -0.0618 0.0607 | 0.002 | 0.009 | 0.009 | -0.009 | -0.004 | 0.004 | 0.007 |
| 134.0 | A | 0.2432 0.0758 -0.0961 | 0.136 | 0.013 | 0.021 | -0.017 | -0.054 | 0.042 | 0.057 |
| 135.5 | A | -0.2091 -0.0384 -0.2885 | 0.098 | 0.003 | 0.187 | 0.025 | 0.135 | 0.018 | 0.096 |
| 137.0 | A | -0.1182 -0.0522 -0.2009 | 0.031 | 0.006 | 0.089 | 0.023 | 0.052 | 0.014 | 0.042 |
| 137.8 | A | -0.0021 -0.1246 -0.0763 | 0.000 | 0.034 | 0.013 | 0.021 | 0.000 | 0.001 | 0.015 |
| 139.3 | A | 0.0338 0.0574 0.1098 | 0.002 | 0.007 | 0.026 | 0.013 | 0.008 | 0.004 | 0.012 |
| 139.8 | A | -0.0663 -0.0314 0.1676 | 0.009 | 0.002 | 0.059 | -0.011 | -0.023 | 0.004 | 0.024 |
| 141.1 | A | 0.2639 -0.1202 0.2310 | 0.144 | 0.030 | 0.111 | -0.057 | 0.126 | -0.066 | 0.095 |
| 143.3 | A | -0.0002 -0.1222 0.0154 | 0.000 | 0.030 | 0.000 | -0.004 | 0.000 | 0.000 | 0.010 |
| 144.6 | A | 0.1151 -0.0238 0.1669 | 0.026 | 0.001 | 0.055 | -0.008 | 0.038 | -0.005 | 0.027 |
| 145.4 | A | 0.0616 0.1511 -0.1435 | 0.007 | 0.045 | 0.040 | -0.042 | -0.017 | 0.018 | 0.031 |
| 146.0 | A | -0.0012 0.1224 -0.1030 | 0.000 | 0.029 | 0.021 | -0.024 | 0.000 | 0.000 | 0.017 |
| 147.1 | A | -0.2653 -0.0138 -0.1829 | 0.134 | 0.000 | 0.064 | 0.005 | 0.093 | 0.007 | 0.066 |
| 148.3 | A | 0.1692 0.0249 -0.0646 | 0.054 | 0.001 | 0.008 | -0.003 | -0.020 | 0.008 | 0.021 |
| 149.8 | A | -0.1314 -0.2393 0.1426 | 0.032 | 0.105 | 0.037 | -0.063 | -0.034 | 0.058 | 0.058 |
| 151.1 | A | -0.1566 -0.0849 0.1657 | 0.044 | 0.013 | 0.050 | -0.025 | -0.047 | 0.024 | 0.036 |
| 152.3 | A | -0.0750 0.1817 -0.0059 | 0.010 | 0.059 | 0.000 | -0.002 | 0.001 | -0.024 | 0.023 |
| 153.1 | A | 0.1264 -0.4816 0.1880 | 0.028 | 0.408 | 0.062 | -0.159 | 0.042 | -0.107 | 0.166 |
| 153.9 | A | 0.3872 -0.2316 -0.1918 | 0.261 | 0.093 | 0.064 | 0.077 | -0.129 | -0.156 | 0.140 |
| 154.1 | A | 0.0476 -0.5391 0.1054 | 0.004 | 0.505 | 0.019 | -0.099 | 0.009 | -0.045 | 0.176 |
| 155.9 | A | -0.2882 -0.0091 -0.1378 | 0.141 | 0.000 | 0.032 | 0.002 | 0.067 | 0.004 | 0.058 |
| 158.0 | A | 0.3169 -0.0373 -0.2896 | 0.166 | 0.002 | 0.139 | 0.018 | -0.152 | -0.020 | 0.102 |
| 159.0 | A | 0.0021 0.5730 0.2140 | 0.000 | 0.535 | 0.075 | 0.200 | 0.001 | 0.002 | 0.203 |
| 159.7 | A | -0.0408 0.0783 0.3877 | 0.003 | 0.010 | 0.243 | 0.049 | -0.026 | -0.005 | 0.085 |
| 160.3 | A | 0.0429 0.2350 0.2541 | 0.003 | 0.089 | 0.104 | 0.096 | 0.018 | 0.016 | 0.065 |
| 161.5 | A | 0.1258 0.0910 0.0190 | 0.025 | 0.013 | 0.001 | 0.003 | 0.004 | 0.018 | 0.013 |
| 161.9 | A | -0.5506 0.0001 0.2067 | 0.477 | 0.000 | 0.067 | 0.000 | -0.179 | 0.000 | 0.181 |
| 162.2 | A | -0.1024 -0.1012 -0.0981 | 0.016 | 0.016 | 0.015 | 0.016 | 0.016 | 0.016 | 0.016 |
| 163.2 | A | -0.0505 -0.1402 0.0429 | 0.004 | 0.030 | 0.003 | -0.009 | -0.003 | 0.011 | 0.012 |
| 163.8 | A | -0.1761 -0.0357 0.1501 | 0.048 | 0.002 | 0.035 | -0.008 | -0.041 | 0.010 | 0.028 |
| 164.8 | A | -0.2244 0.1670 -0.0837 | 0.077 | 0.042 | 0.011 | -0.021 | 0.029 | -0.057 | 0.043 |
| 165.1 | A | 0.1780 0.2528 0.0330 | 0.048 | 0.097 | 0.002 | 0.013 | 0.009 | 0.068 | 0.049 |
| 167.0 | A | 0.2338 -0.2410 -0.2745 | 0.081 | 0.086 | 0.111 | 0.098 | -0.095 | -0.083 | 0.093 |
| 167.6 | A | -0.0405 0.4566 -0.1097 | 0.002 | 0.306 | 0.018 | -0.074 | 0.007 | -0.027 | 0.109 |
| 168.8 | A | 0.0920 0.1856 0.1065 | 0.012 | 0.050 | 0.016 | 0.029 | 0.014 | 0.025 | 0.026 |
| 170.2 | A | 0.1403 0.5129 -0.0209 | 0.028 | 0.375 | 0.001 | -0.015 | -0.004 | 0.103 | 0.134 |
| 171.1 | A | 0.0264 0.0935 -0.0155 | 0.001 | 0.012 | 0.000 | -0.002 | -0.001 | 0.003 | 0.005 |
| 172.1 | A | -0.2797 0.1725 -0.1267 | 0.109 | 0.041 | 0.022 | -0.030 | 0.049 | -0.067 | 0.058 |
| 172.9 | A | -0.0631 0.1643 0.0780 | 0.006 | 0.037 | 0.008 | 0.018 | -0.007 | -0.014 | 0.017 |
| 174.3 | A | -0.2573 0.1938 0.2955 | 0.090 | 0.051 | 0.118 | 0.078 | -0.103 | -0.068 | 0.086 |
| 175.8 | A | -0.4105 -0.1195 0.0705 | 0.225 | 0.019 | 0.007 | -0.011 | -0.039 | 0.065 | 0.083 |
| 176.0 | A | -0.0562 0.2018 -0.0536 | 0.004 | 0.054 | 0.004 | -0.014 | 0.004 | -0.015 | 0.021 |
| 177.5 | A | -0.2608 -0.0164 -0.0444 | 0.089 | 0.000 | 0.003 | 0.001 | 0.015 | 0.006 | 0.031 |
| 178.7 | A | -0.2960 -0.3809 -0.1074 | 0.113 | 0.187 | 0.015 | 0.053 | 0.041 | 0.146 | 0.105 |
| 179.2 | A | 0.2021 0.5817 -0.2449 | 0.052 | 0.435 | 0.077 | -0.183 | -0.064 | 0.151 | 0.188 |
| 180.6 | A | 0.0930 0.2071 -0.0423 | 0.011 | 0.054 | 0.002 | -0.011 | -0.005 | 0.024 | 0.022 |
| 182.0 | A | 0.0477 0.1856 0.1199 | 0.003 | 0.043 | 0.018 | 0.028 | 0.007 | 0.011 | 0.021 |
| 182.3 | A | 0.3292 -0.1563 0.2244 | 0.134 | 0.030 | 0.062 | -0.044 | 0.092 | -0.064 | 0.076 |
| 183.4 | A | -0.2859 -0.0377 -0.0575 | 0.100 | 0.002 | 0.004 | 0.003 | 0.020 | 0.013 | 0.035 |
| 184.6 | A | -0.3783 -0.0082 0.0930 | 0.173 | 0.000 | 0.010 | -0.001 | -0.043 | 0.004 | 0.061 |
| 185.8 | A | -0.1073 -0.2356 -0.0303 | 0.014 | 0.066 | 0.001 | 0.009 | 0.004 | 0.030 | 0.027 |
| 186.9 | A | 0.1758 0.0508 0.1360 | 0.036 | 0.003 | 0.022 | 0.008 | 0.028 | 0.011 | 0.020 |
| 188.1 | A | -0.1939 -0.1323 0.2864 | 0.044 | 0.020 | 0.096 | -0.044 | -0.065 | 0.030 | 0.053 |
| 188.8 | A | -0.2087 -0.1670 0.0272 | 0.050 | 0.032 | 0.001 | -0.005 | -0.007 | 0.040 | 0.028 |
| 189.3 | A | 0.2390 -0.3232 -0.1842 | 0.066 | 0.120 | 0.039 | 0.068 | -0.051 | -0.089 | 0.075 |
| 189.6 | A | 0.1676 -0.0420 -0.1980 | 0.032 | 0.002 | 0.045 | 0.010 | -0.038 | -0.008 | 0.026 |
| 192.0 | A | -0.2004 -0.0149 0.1571 | 0.045 | 0.000 | 0.028 | -0.003 | -0.035 | 0.003 | 0.024 |
| 194.1 | A | 0.1342 0.0830 -0.0958 | 0.020 | 0.008 | 0.010 | -0.009 | -0.014 | 0.012 | 0.012 |
| 194.9 | A | -0.2002 0.0491 0.0809 | 0.044 | 0.003 | 0.007 | 0.004 | -0.018 | -0.011 | 0.018 |
| 195.9 | A | -0.1882 0.2701 -0.1605 | 0.038 | 0.078 | 0.028 | -0.047 | 0.032 | -0.055 | 0.048 |
| 196.7 | A | -0.2151 0.0933 0.0785 | 0.049 | 0.009 | 0.007 | 0.008 | -0.018 | -0.021 | 0.022 |
| 198.0 | A | -0.3458 0.2438 -0.0672 | 0.126 | 0.063 | 0.005 | -0.017 | 0.024 | -0.089 | 0.064 |
| 198.5 | A | -0.1979 -0.0632 -0.0727 | 0.041 | 0.004 | 0.006 | 0.005 | 0.015 | 0.013 | 0.017 |
| 200.1 | A | -0.0535 -0.3135 -0.2258 | 0.003 | 0.101 | 0.053 | 0.073 | 0.012 | 0.017 | 0.052 |
| 201.7 | A | -0.3255 -0.0108 0.0482 | 0.107 | 0.000 | 0.002 | -0.001 | -0.016 | 0.004 | 0.037 |
| 202.6 | A | -0.2577 -0.2790 -0.1127 | 0.067 | 0.078 | 0.013 | 0.032 | 0.029 | 0.072 | 0.053 |
| 203.9 | A | 0.1890 0.0445 0.2827 | 0.035 | 0.002 | 0.079 | 0.012 | 0.053 | 0.008 | 0.039 |
| 205.1 | A | -0.3321 -0.0200 -0.0282 | 0.108 | 0.000 | 0.001 | 0.001 | 0.009 | 0.007 | 0.036 |
| 205.1 | A | -0.1401 -0.0421 -0.1325 | 0.019 | 0.002 | 0.017 | 0.005 | 0.018 | 0.006 | 0.013 |
| 207.1 | A | 0.1369 0.2247 -0.0841 | 0.018 | 0.049 | 0.007 | -0.018 | -0.011 | 0.030 | 0.024 |
| 209.0 | A | -0.1456 0.1438 0.0814 | 0.020 | 0.020 | 0.006 | 0.011 | -0.011 | -0.020 | 0.015 |
| 209.5 | A | 0.1133 -0.1216 -0.0541 | 0.012 | 0.014 | 0.003 | 0.006 | -0.006 | -0.013 | 0.010 |
| 210.7 | A | 0.3513 -0.0817 0.2854 | 0.115 | 0.006 | 0.076 | -0.022 | 0.093 | -0.027 | 0.065 |
| 211.8 | A | 0.2629 0.1426 -0.2946 | 0.064 | 0.019 | 0.080 | -0.039 | -0.071 | 0.034 | 0.054 |
| 212.1 | A | 0.0477 0.4041 0.1682 | 0.002 | 0.150 | 0.026 | 0.062 | 0.007 | 0.018 | 0.059 |
| 214.6 | A | -0.0218 0.1242 0.0804 | 0.000 | 0.014 | 0.006 | 0.009 | -0.002 | -0.002 | 0.007 |
| 215.9 | A | -0.1423 -0.0665 0.1242 | 0.018 | 0.004 | 0.014 | -0.007 | -0.016 | 0.008 | 0.012 |
| 217.6 | A | -0.1011 0.1755 0.0017 | 0.009 | 0.027 | 0.000 | 0.000 | 0.000 | -0.015 | 0.012 |
| 218.3 | A | -0.0272 -0.0105 0.0330 | 0.001 | 0.000 | 0.001 | 0.000 | -0.001 | 0.000 | 0.001 |
| 219.7 | A | 0.2574 -0.0004 -0.0492 | 0.057 | 0.000 | 0.002 | 0.000 | -0.011 | 0.000 | 0.020 |
| 221.6 | A | 0.0275 0.2936 -0.0949 | 0.001 | 0.072 | 0.008 | -0.023 | -0.002 | 0.007 | 0.027 |
| 222.5 | A | 0.0559 -0.0961 0.0923 | 0.003 | 0.008 | 0.007 | -0.007 | 0.004 | -0.004 | 0.006 |
| 223.4 | A | -0.1170 -0.0826 0.0973 | 0.011 | 0.006 | 0.008 | -0.007 | -0.009 | 0.008 | 0.008 |
| 225.6 | A | 0.0973 0.2108 0.0718 | 0.008 | 0.036 | 0.004 | 0.012 | 0.006 | 0.017 | 0.016 |
| 225.9 | A | 0.0417 -0.0992 0.0319 | 0.001 | 0.008 | 0.001 | -0.003 | 0.001 | -0.003 | 0.003 |
| 227.0 | A | -0.2014 0.0284 -0.2953 | 0.032 | 0.001 | 0.070 | -0.007 | 0.048 | -0.005 | 0.034 |
| 230.1 | A | 0.0307 -0.2219 0.0905 | 0.001 | 0.038 | 0.006 | -0.016 | 0.002 | -0.005 | 0.015 |
| 230.8 | A | 0.5252 -0.1749 0.2271 | 0.214 | 0.024 | 0.040 | -0.031 | 0.092 | -0.071 | 0.092 |
| 232.7 | A | -0.1356 -0.0252 -0.0639 | 0.014 | 0.000 | 0.003 | 0.001 | 0.007 | 0.003 | 0.006 |
| 233.9 | A | 0.0639 0.0948 -0.2681 | 0.003 | 0.007 | 0.054 | -0.019 | -0.013 | 0.005 | 0.021 |
| 236.0 | A | 0.0303 0.0166 0.1614 | 0.001 | 0.000 | 0.019 | 0.002 | 0.004 | 0.000 | 0.007 |
| 237.6 | A | 0.2922 0.1615 0.2553 | 0.062 | 0.019 | 0.048 | 0.030 | 0.055 | 0.034 | 0.043 |
| 239.6 | A | -0.0185 -0.1395 0.1008 | 0.000 | 0.014 | 0.007 | -0.010 | -0.001 | 0.002 | 0.007 |
| 244.1 | A | -0.0673 0.0188 0.0935 | 0.003 | 0.000 | 0.006 | 0.001 | -0.004 | -0.001 | 0.003 |
| 245.5 | A | -0.0093 0.0216 0.0391 | 0.000 | 0.000 | 0.001 | 0.001 | 0.000 | 0.000 | 0.000 |
| 247.8 | A | 0.1669 -0.1285 0.1382 | 0.019 | 0.011 | 0.013 | -0.012 | 0.016 | -0.014 | 0.014 |
| 249.4 | A | -0.1328 -0.1200 -0.1772 | 0.012 | 0.010 | 0.021 | 0.014 | 0.016 | 0.011 | 0.014 |
| 251.1 | A | -0.0231 0.3809 0.7619 | 0.000 | 0.095 | 0.380 | 0.190 | -0.012 | -0.006 | 0.158 |
| 252.5 | A | 0.1205 0.0502 -0.3064 | 0.009 | 0.002 | 0.061 | -0.010 | -0.024 | 0.004 | 0.024 |
| 255.4 | A | -0.1184 0.2850 -0.0967 | 0.009 | 0.051 | 0.006 | -0.017 | 0.007 | -0.021 | 0.022 |
| 256.9 | A | -0.1591 0.0298 -0.2294 | 0.016 | 0.001 | 0.033 | -0.004 | 0.023 | -0.003 | 0.016 |
| 259.2 | A | -0.3024 0.3979 0.0874 | 0.056 | 0.097 | 0.005 | 0.021 | -0.016 | -0.074 | 0.053 |
| 264.8 | A | -0.5039 -0.0731 0.1980 | 0.149 | 0.003 | 0.023 | -0.009 | -0.059 | 0.022 | 0.059 |
| 268.2 | A | -0.1123 -0.0646 -0.0910 | 0.007 | 0.002 | 0.005 | 0.003 | 0.006 | 0.004 | 0.005 |
| 270.8 | A | -0.1024 -0.4072 0.1599 | 0.006 | 0.093 | 0.014 | -0.037 | -0.009 | 0.023 | 0.038 |
| 272.7 | A | -0.1607 -0.1600 0.4219 | 0.014 | 0.014 | 0.099 | -0.037 | -0.038 | 0.014 | 0.042 |
| 274.9 | A | -0.0489 0.1006 0.2159 | 0.001 | 0.006 | 0.025 | 0.012 | -0.006 | -0.003 | 0.011 |
| 275.7 | A | -0.2191 0.1006 0.4094 | 0.026 | 0.005 | 0.091 | 0.022 | -0.049 | -0.012 | 0.041 |
| 284.8 | A | -0.0210 0.0337 -0.2334 | 0.000 | 0.001 | 0.028 | -0.004 | 0.002 | 0.000 | 0.010 |
| 287.2 | A | -0.2800 0.0561 0.1597 | 0.039 | 0.002 | 0.013 | 0.004 | -0.022 | -0.008 | 0.018 |
| 287.6 | A | 0.2605 0.1362 -0.0973 | 0.034 | 0.009 | 0.005 | -0.007 | -0.013 | 0.018 | 0.016 |
| 298.0 | A | -0.2158 -0.0328 0.2704 | 0.022 | 0.001 | 0.034 | -0.004 | -0.027 | 0.003 | 0.019 |
| 307.0 | A | -0.0683 -0.2698 -0.5886 | 0.002 | 0.032 | 0.152 | 0.070 | 0.018 | 0.008 | 0.062 |
| 313.3 | A | 0.1060 -0.2268 0.0634 | 0.005 | 0.022 | 0.002 | -0.006 | 0.003 | -0.010 | 0.009 |
| 318.2 | A | 0.3586 -0.0348 0.1115 | 0.052 | 0.000 | 0.005 | -0.002 | 0.016 | -0.005 | 0.019 |
| 320.9 | A | -0.0213 0.2853 -0.2521 | 0.000 | 0.033 | 0.025 | -0.029 | 0.002 | -0.002 | 0.019 |
| 326.1 | A | 0.1278 0.0449 0.0084 | 0.006 | 0.001 | 0.000 | 0.000 | 0.000 | 0.002 | 0.002 |
| 333.9 | A | -0.0725 0.0471 0.5706 | 0.002 | 0.001 | 0.120 | 0.010 | -0.015 | -0.001 | 0.041 |
| 335.2 | A | 0.0264 -0.0280 0.0175 | 0.000 | 0.000 | 0.000 | 0.000 | 0.000 | 0.000 | 0.000 |
| 342.9 | A | 0.0737 0.0494 -0.1506 | 0.002 | 0.001 | 0.008 | -0.003 | -0.004 | 0.001 | 0.004 |
| 346.3 | A | 0.1855 0.1195 -0.0599 | 0.012 | 0.005 | 0.001 | -0.002 | -0.004 | 0.008 | 0.006 |
| 351.5 | A | 0.1897 -0.2723 0.1945 | 0.012 | 0.025 | 0.013 | -0.018 | 0.012 | -0.017 | 0.016 |
| 354.8 | A | 0.1026 0.3155 -0.1954 | 0.003 | 0.033 | 0.013 | -0.020 | -0.007 | 0.011 | 0.016 |
| 360.3 | A | 0.1565 0.1768 0.1544 | 0.008 | 0.010 | 0.008 | 0.009 | 0.008 | 0.009 | 0.008 |
| 368.8 | A | 0.1639 -0.0349 -0.1162 | 0.008 | 0.000 | 0.004 | 0.001 | -0.006 | -0.002 | 0.004 |
| 379.2 | A | -0.0715 0.1365 0.2394 | 0.001 | 0.005 | 0.016 | 0.009 | -0.005 | -0.003 | 0.008 |

With ε∞, the static permittivity is:

```
14.320  -0.115   3.038
-0.115  12.419  -0.459
 3.038  -0.459  15.897
```

Its principal values are 11.90, 12.46 and 18.28, with a mean of 14.21, of which the lattice gives 79%. It is the value at fixed cell shape, harmonic and at 0 K.

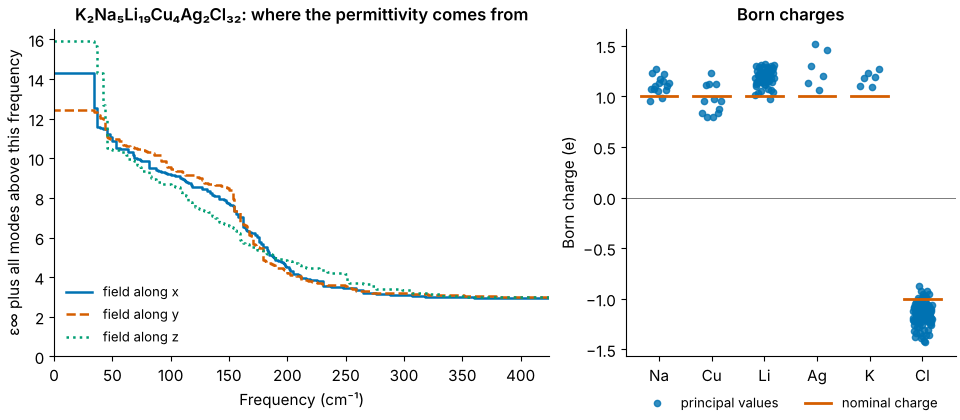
Left: the diagonal entries of the permittivity of ordering F2-210 (P1), as ε∞ plus what each real polar mode adds, summed from the highest mode down, so that they reach the static values at zero frequency. Right: the three principal values of the Born charge of each site, by element.

#### Longitudinal modes

A long longitudinal wave of polarisation carries its own field, which stiffens it. For a wave along the unit vector q, the dynamical matrix gains 4π(e²/4πε₀) (q·p)(q·p)′/(V q·ε∞·q) between any two polar modes. The table has the polar modes' frequencies in cm⁻¹, in order, without that field and for waves along each axis. A row needn't be one mode throughout, since the field mixes them.

| No field | q along x | q along y | q along z |
| --- | --- | --- | --- |
| 34.0 | 35.2 | 34.1 | 34.1 |
| 37.2 | 38.8 | 37.4 | 38.1 |
| 39.1 | 39.5 | 39.3 | 39.1 |
| 42.0 | 42.1 | 42.0 | 42.8 |
| 43.8 | 43.8 | 44.3 | 44.3 |
| 45.2 | 45.6 | 45.9 | 46.1 |
| 46.1 | 46.2 | 46.7 | 48.0 |
| 48.1 | 48.4 | 48.2 | 49.7 |
| 49.9 | 50.3 | 49.9 | 51.0 |
| 52.8 | 53.9 | 52.8 | 52.9 |
| 55.8 | 55.8 | 56.0 | 55.8 |
| 56.2 | 56.3 | 56.3 | 56.5 |
| 59.5 | 59.5 | 60.1 | 59.6 |
| 60.5 | 60.5 | 60.5 | 60.7 |
| 61.4 | 61.4 | 61.4 | 61.6 |
| 63.8 | 64.1 | 63.8 | 64.4 |
| 64.9 | 64.9 | 65.1 | 65.0 |
| 67.8 | 68.1 | 67.8 | 67.9 |
| 68.8 | 69.4 | 68.8 | 68.9 |
| 71.1 | 71.3 | 71.4 | 71.7 |
| 73.9 | 74.0 | 73.9 | 74.0 |
| 74.3 | 74.4 | 74.3 | 75.5 |
| 78.2 | 78.2 | 78.3 | 78.2 |
| 80.0 | 80.0 | 80.1 | 80.0 |
| 81.5 | 82.5 | 81.5 | 82.2 |
| 83.0 | 83.3 | 83.0 | 83.7 |
| 84.4 | 84.4 | 84.5 | 84.5 |
| 85.6 | 85.6 | 85.9 | 85.8 |
| 87.8 | 88.2 | 87.9 | 87.9 |
| 89.0 | 89.2 | 89.0 | 89.6 |
| 91.8 | 92.0 | 92.5 | 92.2 |
| 92.6 | 92.6 | 92.7 | 92.6 |
| 93.6 | 93.6 | 93.6 | 93.6 |
| 95.2 | 95.3 | 95.2 | 95.2 |
| 96.0 | 96.1 | 96.5 | 96.0 |
| 97.3 | 97.4 | 97.8 | 97.3 |
| 98.9 | 99.1 | 99.1 | 99.0 |
| 100.3 | 100.3 | 100.6 | 100.6 |
| 101.3 | 101.5 | 101.3 | 101.4 |
| 103.7 | 103.8 | 104.0 | 103.8 |
| 104.3 | 104.3 | 104.6 | 104.3 |
| 105.6 | 105.6 | 105.7 | 105.7 |
| 107.6 | 107.6 | 107.6 | 108.1 |
| 108.3 | 108.6 | 108.3 | 108.6 |
| 109.7 | 109.9 | 109.9 | 110.1 |
| 111.0 | 111.2 | 111.1 | 111.3 |
| 112.4 | 112.6 | 112.9 | 112.4 |
| 113.1 | 113.5 | 113.2 | 113.3 |
| 115.1 | 115.1 | 115.1 | 115.4 |
| 115.4 | 115.4 | 115.4 | 116.2 |
| 117.4 | 117.4 | 117.4 | 117.5 |
| 117.5 | 117.8 | 117.6 | 117.6 |
| 118.1 | 118.8 | 118.1 | 118.7 |
| 120.5 | 120.5 | 120.7 | 121.1 |
| 121.1 | 121.1 | 121.2 | 121.5 |
| 121.9 | 122.0 | 122.0 | 121.9 |
| 122.4 | 122.5 | 122.5 | 123.3 |
| 124.4 | 124.4 | 124.5 | 124.7 |
| 126.3 | 126.3 | 126.3 | 126.3 |
| 127.1 | 127.6 | 127.5 | 127.3 |
| 129.0 | 129.0 | 129.7 | 129.5 |
| 130.7 | 130.8 | 130.7 | 130.8 |
| 131.3 | 131.5 | 131.4 | 131.3 |
| 132.3 | 132.3 | 132.4 | 132.4 |
| 134.0 | 134.4 | 134.0 | 134.1 |
| 135.5 | 136.1 | 135.6 | 136.2 |
| 137.0 | 137.3 | 137.1 | 137.6 |
| 137.8 | 137.8 | 138.0 | 138.1 |
| 139.3 | 139.3 | 139.4 | 139.4 |
| 139.8 | 139.8 | 139.8 | 140.1 |
| 141.1 | 141.8 | 141.2 | 142.2 |
| 143.3 | 143.3 | 143.4 | 143.3 |
| 144.6 | 144.7 | 144.6 | 144.9 |
| 145.4 | 145.4 | 145.5 | 145.7 |
| 146.0 | 146.0 | 146.1 | 146.2 |
| 147.1 | 147.5 | 147.1 | 147.6 |
| 148.3 | 148.6 | 148.3 | 148.4 |
| 149.8 | 149.9 | 150.0 | 150.0 |
| 151.1 | 151.2 | 151.1 | 151.4 |
| 152.3 | 152.3 | 152.3 | 152.3 |
| 153.1 | 153.1 | 153.4 | 153.3 |
| 153.9 | 154.1 | 153.9 | 154.1 |
| 154.1 | 154.7 | 155.9 | 154.5 |
| 155.9 | 156.5 | 156.2 | 156.0 |
| 158.0 | 158.7 | 158.0 | 158.3 |
| 159.0 | 159.0 | 159.7 | 159.2 |
| 159.7 | 159.7 | 160.1 | 160.1 |
| 160.3 | 160.3 | 161.4 | 161.4 |
| 161.5 | 161.5 | 161.9 | 161.5 |
| 161.9 | 162.2 | 161.9 | 162.2 |
| 162.2 | 163.2 | 162.5 | 163.1 |
| 163.2 | 163.5 | 163.4 | 163.5 |
| 163.8 | 164.2 | 163.8 | 164.6 |
| 164.8 | 164.9 | 164.8 | 165.0 |
| 165.1 | 166.2 | 165.5 | 165.5 |
| 167.0 | 167.5 | 167.1 | 167.5 |
| 167.6 | 168.2 | 168.5 | 168.6 |
| 168.8 | 169.0 | 169.1 | 170.1 |
| 170.2 | 170.4 | 171.1 | 170.4 |
| 171.1 | 171.1 | 171.9 | 171.1 |
| 172.1 | 172.6 | 172.7 | 172.4 |
| 172.9 | 173.0 | 173.8 | 173.0 |
| 174.3 | 174.7 | 175.0 | 175.7 |
| 175.8 | 176.0 | 175.9 | 176.0 |
| 176.0 | 176.8 | 176.5 | 176.6 |
| 177.5 | 178.0 | 177.5 | 177.6 |
| 178.7 | 179.0 | 178.9 | 178.8 |
| 179.2 | 180.3 | 180.5 | 180.4 |
| 180.6 | 180.8 | 181.8 | 180.7 |
| 182.0 | 182.0 | 182.3 | 182.0 |
| 182.3 | 182.8 | 183.4 | 183.3 |
| 183.4 | 183.9 | 184.6 | 183.9 |
| 184.6 | 185.7 | 185.2 | 184.9 |
| 185.8 | 186.5 | 186.9 | 185.8 |
| 186.9 | 187.5 | 187.6 | 187.1 |
| 188.1 | 188.4 | 188.4 | 188.8 |
| 188.8 | 189.1 | 189.0 | 188.9 |
| 189.3 | 189.6 | 189.6 | 189.5 |
| 189.6 | 191.4 | 192.0 | 191.4 |
| 192.0 | 193.1 | 193.7 | 193.3 |
| 194.1 | 194.3 | 194.5 | 194.4 |
| 194.9 | 195.3 | 195.0 | 195.1 |
| 195.9 | 196.2 | 196.6 | 196.5 |
| 196.7 | 197.1 | 197.2 | 197.1 |
| 198.0 | 198.4 | 198.5 | 198.1 |
| 198.5 | 200.0 | 199.2 | 198.6 |
| 200.1 | 200.3 | 201.7 | 201.1 |
| 201.7 | 202.3 | 201.9 | 201.8 |
| 202.6 | 203.5 | 203.9 | 202.8 |
| 203.9 | 204.3 | 205.0 | 204.8 |
| 205.1 | 205.1 | 205.1 | 205.1 |
| 205.1 | 207.0 | 206.1 | 206.2 |
| 207.1 | 208.4 | 208.4 | 207.4 |
| 209.0 | 209.3 | 209.3 | 209.1 |
| 209.5 | 209.8 | 210.1 | 209.6 |
| 210.7 | 211.5 | 210.8 | 211.2 |
| 211.8 | 212.1 | 211.8 | 212.0 |
| 212.1 | 214.6 | 214.4 | 214.4 |
| 214.6 | 215.6 | 215.8 | 215.4 |
| 215.9 | 217.4 | 217.1 | 217.6 |
| 217.6 | 218.3 | 218.3 | 217.7 |
| 218.3 | 218.7 | 219.7 | 218.4 |
| 219.7 | 221.5 | 220.1 | 219.8 |
| 221.6 | 222.4 | 222.4 | 221.7 |
| 222.5 | 223.0 | 223.3 | 222.7 |
| 223.4 | 224.7 | 224.9 | 223.6 |
| 225.6 | 225.8 | 225.8 | 225.7 |
| 225.9 | 226.0 | 227.0 | 225.9 |
| 227.0 | 227.8 | 228.9 | 228.3 |
| 230.1 | 230.1 | 230.6 | 230.2 |
| 230.8 | 232.6 | 232.7 | 231.6 |
| 232.7 | 233.9 | 233.7 | 232.7 |
| 233.9 | 236.0 | 236.0 | 234.9 |
| 236.0 | 236.6 | 236.7 | 236.4 |
| 237.6 | 239.5 | 239.1 | 238.9 |
| 239.6 | 244.0 | 243.8 | 240.0 |
| 244.1 | 245.5 | 244.2 | 244.2 |
| 245.5 | 246.6 | 245.5 | 245.5 |
| 247.8 | 249.0 | 248.1 | 247.9 |
| 249.4 | 251.1 | 249.6 | 249.5 |
| 251.1 | 251.7 | 252.5 | 252.3 |
| 252.5 | 253.7 | 253.8 | 255.3 |
| 255.4 | 255.8 | 256.8 | 256.4 |
| 256.9 | 257.4 | 257.3 | 259.1 |
| 259.2 | 261.4 | 264.7 | 263.2 |
| 264.8 | 268.1 | 267.1 | 266.6 |
| 268.2 | 270.6 | 268.4 | 268.4 |
| 270.8 | 272.2 | 272.5 | 271.0 |
| 272.7 | 274.7 | 274.7 | 274.0 |
| 274.9 | 275.0 | 275.6 | 275.1 |
| 275.7 | 283.4 | 284.8 | 283.3 |
| 284.8 | 284.8 | 286.7 | 286.6 |
| 287.2 | 287.4 | 287.3 | 287.5 |
| 287.6 | 296.5 | 297.7 | 292.9 |
| 298.0 | 306.6 | 299.7 | 300.1 |
| 307.0 | 310.3 | 310.5 | 313.2 |
| 313.3 | 314.0 | 317.0 | 317.1 |
| 318.2 | 320.9 | 318.3 | 319.0 |
| 320.9 | 325.4 | 326.0 | 325.3 |
| 326.1 | 333.2 | 332.0 | 326.1 |
| 333.9 | 335.2 | 334.4 | 335.2 |
| 335.2 | 338.3 | 335.5 | 342.3 |
| 342.9 | 343.3 | 343.0 | 346.2 |
| 346.3 | 348.6 | 346.8 | 349.5 |
| 351.5 | 353.9 | 352.8 | 353.6 |
| 354.8 | 357.3 | 359.1 | 359.2 |
| 360.3 | 364.1 | 368.4 | 367.3 |
| 368.8 | 373.2 | 370.5 | 373.1 |
| 379.2 | 379.9 | 381.4 | 389.4 |

The Lyddane–Sachs–Teller relation checks the bookkeeping: the product of the squared frequencies with the field, over that without it, has to equal ε(0)/ε∞ along q. Along x the product is 4.834, and 14.320/2.962 = 4.834. Along y the product is 4.105, and 12.419/3.026 = 4.105. Along z the product is 5.332, and 15.897/2.982 = 5.332.

Over all directions the highest polar vibration reaches 390 cm⁻¹, against 379 without the field.

#### Error bars

The response was calculated again on the same structure in HSE06, from a mesh of 2×2×2, to see how much rests on the functional. That run printed:

```
  ε∞ (high-frequency dielectric tensor):
        2.894493     0.030077    -0.018137
        0.030077     2.941825     0.005007
       -0.018137     0.005007     2.919097
  Born effective charges Z* (e; rows j = field, columns β = displacement):
    site 0:
         1.18590   -0.04263    0.02634
        -0.08483    1.10048   -0.03081
        -0.02079   -0.06546    1.00842
    site 1:
         1.10341   -0.04878   -0.03699
        -0.05313    1.23637    0.05734
        -0.00580    0.06336    1.15743
    site 2:
         1.14492   -0.01328   -0.01655
         0.01790    1.08138    0.01148
        -0.03777    0.05657    1.17458
    site 3:
         1.08011   -0.09572   -0.01644
        -0.07365    1.17301   -0.03875
        -0.06255   -0.05093    1.14302
    site 4:
         1.11507   -0.02940    0.00891
        -0.02166    1.09747   -0.01999
         0.01584   -0.01100    1.11354
    site 5:
         1.00963    0.03232   -0.06840
         0.03875    1.11559    0.02947
        -0.04157   -0.01317    0.89632
    site 6:
         0.85925    0.03454   -0.12132
         0.00424    1.26799    0.06801
        -0.10068    0.03783    1.13452
    site 7:
         0.88137    0.08271   -0.06199
         0.08669    1.01061   -0.02319
        -0.09128    0.01912    1.11819
    site 8:
         0.88760    0.03733    0.04273
         0.03363    0.95537    0.02470
         0.00291    0.05368    0.95943
    site 9:
         1.28453   -0.00505   -0.05425
        -0.05062    1.20560    0.03642
        -0.04132   -0.00858    1.03896
    site 10:
         1.22667    0.04991   -0.01785
         0.06163    1.15504    0.01496
         0.03093    0.00392    1.12407
    site 11:
         1.21577   -0.02160   -0.01094
        -0.02093    1.15999    0.00465
         0.00411    0.00826    1.14447
    site 12:
         1.17295    0.07173   -0.01159
         0.06247    1.23948    0.05405
        -0.01274    0.08879    1.08708
    site 13:
         1.21278   -0.04691    0.00577
        -0.03541    1.20763    0.00872
        -0.02600    0.01391    1.19091
    site 14:
         1.30977   -0.04880    0.01028
        -0.01380    1.19298   -0.02019
         0.02237    0.01205    1.15020
    site 15:
         1.09959   -0.03916   -0.02008
        -0.01783    1.19768   -0.01922
        -0.02780   -0.00909    1.19045
    site 16:
         1.27919   -0.01465   -0.02178
        -0.03709    1.23957   -0.02779
        -0.00080   -0.01530    1.21644
    site 17:
         1.19290    0.04715   -0.02033
         0.03529    1.19466   -0.00193
         0.02885   -0.01376    1.23285
    site 18:
         1.14820    0.00675   -0.01236
         0.00347    1.19163    0.00959
        -0.00490    0.00287    1.31149
    site 19:
         1.18035    0.02621   -0.04745
         0.02854    1.15924    0.03977
        -0.00369    0.01495    1.22229
    site 20:
         1.16824    0.00672   -0.00335
         0.00649    1.18620   -0.00553
         0.03112   -0.00796    1.27820
    site 21:
         1.20612    0.01087    0.01714
         0.00982    1.15888    0.01775
         0.02059   -0.00468    1.24357
    site 22:
         1.11258    0.03383   -0.01537
         0.03323    1.16617   -0.00692
        -0.01602   -0.00686    1.26526
    site 23:
         1.22911   -0.02858   -0.00610
        -0.02101    1.17555    0.01686
         0.00389    0.01345    1.20327
    site 24:
         1.06595    0.11273    0.05952
         0.11831    1.18261    0.03466
         0.05787   -0.00728    1.27365
    site 25:
         1.11049   -0.04490   -0.03006
        -0.07117    1.25272    0.01056
         0.00143    0.01182    1.19278
    site 26:
         1.23602   -0.04278   -0.04635
        -0.05708    1.22563   -0.02706
        -0.02804   -0.00788    1.21340
    site 27:
         1.24657    0.09347    0.01402
         0.09847    1.13307    0.03963
         0.00253    0.05723    1.17486
    site 28:
         1.38157    0.15032    0.01253
         0.20937    1.28484   -0.01463
        -0.00250   -0.00690    1.34874
    site 29:
         1.23590    0.12109   -0.04842
         0.11649    1.18984   -0.09691
        -0.11331   -0.11548    1.36470
    site 30:
         1.14051    0.01441    0.04512
         0.01099    1.22300    0.00236
         0.01810    0.00534    1.19042
    site 31:
         1.21558   -0.02390    0.04708
        -0.00855    1.18480   -0.06391
         0.02158   -0.06812    1.17867
    site 32:
        -1.13309   -0.01994    0.02547
        -0.00167   -1.22045   -0.01237
        -0.00893    0.00690   -1.18595
    site 33:
        -1.24315    0.00292    0.04038
         0.03280   -1.09997    0.01459
         0.00092   -0.01076   -1.24290
    site 34:
        -1.17348    0.02812   -0.13532
         0.00899   -1.12078    0.03305
        -0.11090    0.01214   -1.20886
    site 35:
        -1.19760   -0.00710    0.03982
         0.00027   -1.20607    0.00269
         0.01968   -0.03550   -1.15058
    site 36:
        -1.26978    0.00061    0.15155
         0.01477   -1.15443   -0.03415
         0.15241   -0.04519   -1.17044
    site 37:
        -1.19546    0.00790   -0.03274
         0.00190   -1.17015    0.01531
        -0.04214    0.01033   -1.31105
    site 38:
        -1.11305   -0.04474    0.03187
        -0.05279   -1.21776    0.02044
         0.04167   -0.00304   -1.11364
    site 39:
        -1.17141    0.01141    0.02006
         0.00702   -1.20335    0.00843
         0.00448    0.01909   -1.26195
    site 40:
        -1.04887   -0.04810    0.00511
        -0.04078   -1.08856    0.02908
         0.05796    0.07082   -1.05606
    site 41:
        -1.08518   -0.04479    0.03142
        -0.04206   -1.24172   -0.01378
         0.02884    0.00534   -1.10290
    site 42:
        -1.08696    0.08242    0.22643
         0.02474   -1.13758   -0.00976
         0.20605    0.00358   -1.16809
    site 43:
        -1.19216   -0.01598   -0.00564
        -0.00231   -1.17335   -0.01146
        -0.01875    0.00669   -1.22589
    site 44:
        -1.20644    0.03428   -0.13537
         0.02251   -1.05401    0.03371
        -0.05869    0.03268   -1.28358
    site 45:
        -1.03478    0.00267   -0.15563
        -0.04768   -1.08391   -0.06763
        -0.10268   -0.10599   -1.15471
    site 46:
        -1.18192   -0.18704    0.04133
        -0.12300   -1.32961   -0.00413
         0.03274   -0.00607   -1.04503
    site 47:
        -1.25798    0.01549    0.12652
         0.02072   -1.13161   -0.03104
         0.11823   -0.00065   -1.22431
    site 48:
        -1.05447   -0.01424   -0.10702
        -0.00759   -1.12806    0.08587
        -0.06230    0.04528   -1.23080
    site 49:
        -1.00765   -0.00296    0.03836
        -0.01031   -1.02386    0.03549
         0.07254    0.01739   -1.09038
    site 50:
        -1.32896    0.02040    0.14950
         0.04537   -1.19896   -0.03408
         0.12547    0.00961   -1.18177
    site 51:
        -1.11835   -0.01781    0.18215
        -0.01582   -1.18717   -0.02284
         0.13689   -0.01786   -1.20640
    site 52:
        -1.15624    0.04391   -0.07565
         0.06184   -1.12782    0.02150
        -0.09223    0.03207   -1.10472
    site 53:
        -1.09419   -0.11450   -0.01349
        -0.11412   -1.38478   -0.05598
        -0.01110   -0.03983   -1.01812
    site 54:
        -1.26541    0.00319   -0.09771
         0.02090   -1.10077   -0.00825
        -0.11382    0.00874   -1.25159
    site 55:
        -1.10890   -0.12415    0.06226
        -0.12019   -1.04963   -0.02949
         0.05683   -0.03864   -1.12862
    site 56:
        -1.20320   -0.00449    0.01580
         0.01554   -1.18221   -0.03897
        -0.02261   -0.01111   -1.20426
    site 57:
        -1.10838   -0.00615   -0.08867
        -0.02516   -1.16834    0.01654
        -0.06284    0.00655   -1.28761
    site 58:
        -1.19007   -0.01696   -0.00065
        -0.01548   -1.18514    0.00029
        -0.01993   -0.01160   -1.21610
    site 59:
        -1.03714   -0.00500    0.06011
        -0.04118   -1.39439   -0.02973
         0.06815   -0.00870   -1.03126
    site 60:
        -1.19683    0.04603    0.05946
         0.02027   -1.13806   -0.03998
         0.03665   -0.00515   -1.18386
    site 61:
        -1.15067   -0.00002   -0.02367
        -0.02181   -1.20496    0.03687
        -0.03082    0.02517   -1.18803
    site 62:
        -1.13304   -0.01028   -0.05118
        -0.02227   -1.19790    0.01348
        -0.03529    0.00807   -1.23924
    site 63:
        -1.19376   -0.00106    0.01365
        -0.00246   -1.23971   -0.00785
         0.00897   -0.03107   -1.07349
  Z* charge neutrality: 4.853e-5 e pre-enforcement
```

Its mean ε∞ is 2.9185, and its Born charges differ from the first run's by at most 0.079 e.

The mean of ε∞ is 2.99 ± 0.01. Worked out again, it changes by 0.003 with ε∞ raised by the program's estimate of its error. With the field's response in HSE06 instead it is 2.92, which the error bar leaves out.

The mean static permittivity is 14.21 ± 0.07. Worked out again, it changes by 0.035 with every frequency raised by 0.08%, as the tests moved the first frozen mode, with its noise added in quadrature; by 0.056 with the Born charges raised by the program's estimate of their error; by 0.003 with ε∞ raised by the program's estimate of its error. In quadrature those give 0.066. With the field's response in HSE06 instead it is 14.38, which the error bar leaves out.

The error bars are numerical, and rounded up. They leave out the functional's own error, which is usually the larger, and all effects of temperature.

### Ordering F2-1 (P1)

#### The electrons' response

A steady field polarises the electrons while the nuclei stay where they are. Density-functional perturbation theory gives that response, local fields included, here in r²SCAN in our DFT code, starting from a mesh of 2×2×2 k-points. The cell is the one that was relaxed for the vibrations, in r²SCAN+rVV10, and the axes are its Cartesian ones. The gap in this run is 2.43 eV.

It returned the following, as our script lays it out, with the sites numbered from 0 in the order Li1, Li2, Li3, Li4, Li5, Li6, Li7, Li8, Li9, Li10, Li11, Li12, Li13, Li14, Li15, Li16, Li17, Li18, Li19, Na1, Na2, Na3, Na4, Na5, Cl1, Cl2, Cl3, Cl4, Cl5, Cl6, Cl7, Cl8, Cl9, Cl10, Cl11, Cl12, Cl13, Cl14, Cl15, Cl16, Cl17, Cl18, Cl19, Cl20, Cl21, Cl22, Cl23, Cl24, Cl25, Cl26, Cl27, Cl28, Cl29, Cl30, Cl31, Cl32, K1, K2, Cu1, Cu2, Cu3, Cu4, Ag1, Ag2.

```
  ε∞ (high-frequency dielectric tensor):
        2.935624     0.025492    -0.019695
        0.025492     3.021169     0.009170
       -0.019695     0.009170     2.960006
  Born effective charges Z* (e; rows j = field, columns β = displacement):
    site 0:
          1.197818     0.017284    -0.000135
         -0.008150     1.220663     0.009206
          0.032106    -0.004356     1.149223
    site 1:
          1.205393    -0.009746     0.021917
         -0.002069     1.173826     0.019936
          0.020644    -0.002444     1.208262
    site 2:
          1.194557    -0.021549     0.000871
         -0.020894     1.165699    -0.012586
          0.018565    -0.024822     1.172238
    site 3:
          1.189938    -0.000372    -0.017191
          0.000308     1.153056     0.000569
         -0.004936    -0.017304     1.191049
    site 4:
          1.185106     0.006089     0.011792
          0.006565     1.158552    -0.020287
          0.021183    -0.007468     1.237729
    site 5:
          1.150541    -0.044868    -0.064541
         -0.036304     1.226878    -0.045257
         -0.086363    -0.058510     1.191166
    site 6:
          1.240286    -0.027144     0.051392
         -0.033902     1.164999    -0.031628
          0.071956    -0.022857     1.287947
    site 7:
          1.125838     0.122333     0.069632
          0.125487     1.150634     0.038045
          0.050844    -0.031917     1.217737
    site 8:
          1.114672     0.019612    -0.027693
          0.020019     1.156434     0.023116
         -0.014281     0.022615     1.255527
    site 9:
          1.238982    -0.040479    -0.025591
         -0.031168     1.200426     0.011784
         -0.007242     0.019235     1.240960
    site 10:
          1.164325     0.064391    -0.014827
          0.040104     1.160306     0.053129
          0.019762     0.078884     1.259918
    site 11:
          1.187760    -0.001901    -0.017060
         -0.013518     1.255956    -0.037507
          0.010813    -0.039057     1.158202
    site 12:
          1.110254     0.003620    -0.067352
          0.007014     1.194677     0.044173
         -0.036466     0.013117     1.210909
    site 13:
          1.186198    -0.004702    -0.021872
          0.008540     1.130985     0.032168
         -0.039380     0.037545     1.149741
    site 14:
          1.109345    -0.064674    -0.040759
          0.000492     1.212641    -0.067958
         -0.015440    -0.023666     1.165125
    site 15:
          1.219190    -0.009311    -0.033850
         -0.039132     1.201118     0.079565
         -0.015114     0.066712     1.011265
    site 16:
          1.279251    -0.023684    -0.058473
         -0.002340     1.178926    -0.070367
         -0.028309    -0.062758     1.068289
    site 17:
          1.267589     0.037890    -0.008710
          0.006557     1.111857     0.055120
          0.023864     0.013706     1.097750
    site 18:
          1.197989    -0.034591    -0.004295
         -0.021041     1.137352    -0.012565
          0.010691    -0.009784     1.226828
    site 19:
          0.997516    -0.072217    -0.038346
         -0.063399     1.127303    -0.003006
         -0.026488     0.028367     1.179805
    site 20:
          1.081335     0.048600    -0.022235
          0.074638     1.022779     0.019457
         -0.057743     0.000286     1.203774
    site 21:
          1.105586    -0.000147     0.001226
         -0.044065     1.230730     0.045273
         -0.044611     0.011763     1.108051
    site 22:
          1.059016    -0.046004    -0.036612
         -0.094201     1.104790    -0.010507
         -0.023696    -0.008726     1.170280
    site 23:
          1.151605     0.084736     0.034929
          0.112341     1.175208    -0.022694
          0.018385    -0.020349     1.073254
    site 24:
         -0.848523     0.067444     0.030946
         -0.012756    -1.168396     0.058259
          0.067658    -0.013938    -0.968297
    site 25:
         -1.042743    -0.020930     0.111099
         -0.003972    -0.968565     0.103595
          0.114917     0.134655    -1.255565
    site 26:
         -1.097905    -0.057565     0.022674
         -0.026456    -1.184500    -0.030266
          0.057298    -0.029448    -1.006420
    site 27:
         -1.133581     0.007648    -0.176811
          0.020571    -1.115777     0.076402
         -0.201221     0.081705    -1.297425
    site 28:
         -1.059184    -0.028263     0.039539
         -0.070363    -1.260245    -0.051430
          0.045127    -0.026183    -0.943299
    site 29:
         -1.156225    -0.187522     0.128390
         -0.103840    -1.209491    -0.058996
          0.139218    -0.036616    -1.091538
    site 30:
         -1.189275     0.043684    -0.018458
          0.013346    -1.103327     0.028285
          0.009498     0.004785    -1.231934
    site 31:
         -1.163468     0.026102    -0.016811
          0.019719    -1.027942     0.007143
         -0.007565    -0.003242    -1.273184
    site 32:
         -1.183252     0.004222    -0.054271
         -0.014311    -1.149188     0.035948
         -0.051809     0.013929    -1.223473
    site 33:
         -0.998006    -0.079282    -0.132328
         -0.029888    -1.029070     0.071190
         -0.088551    -0.011984    -1.067135
    site 34:
         -1.150732    -0.015913    -0.096125
          0.028824    -1.131504     0.079667
         -0.095716     0.029706    -1.284183
    site 35:
         -1.030626     0.064050     0.087211
          0.019121    -1.102264     0.000313
          0.131859     0.073321    -1.093797
    site 36:
         -1.207725     0.013727     0.011257
         -0.001696    -1.172255     0.029905
         -0.016045     0.036559    -1.198264
    site 37:
         -1.071108     0.019286     0.086126
          0.050168    -1.184258    -0.066328
          0.003175    -0.004983    -0.958822
    site 38:
         -1.162874     0.030410     0.038296
          0.003678    -1.199460     0.010125
          0.017743     0.017801    -1.220697
    site 39:
         -1.198873     0.033535     0.105347
          0.000094    -1.166069    -0.003784
          0.116514    -0.011968    -1.070768
    site 40:
         -1.189749    -0.006872    -0.011183
          0.013464    -1.167066     0.005797
         -0.020615    -0.012694    -1.230038
    site 41:
         -1.200298     0.015566    -0.005753
          0.034417    -1.170619    -0.031314
         -0.036884    -0.021372    -1.170094
    site 42:
         -1.165414    -0.000845     0.070949
         -0.001995    -1.194287    -0.037297
          0.029738    -0.030954    -1.175797
    site 43:
         -1.160175    -0.040918     0.026577
         -0.007807    -1.295923     0.001585
          0.011191     0.020194    -1.094637
    site 44:
         -1.114127     0.001710     0.011357
         -0.013791    -1.200980    -0.002422
          0.015976    -0.023570    -1.178306
    site 45:
         -1.183492     0.021612     0.003068
          0.005145    -1.163121    -0.007549
         -0.008881     0.017809    -1.260388
    site 46:
         -1.120937    -0.038991     0.007223
         -0.031183    -1.225692    -0.025250
         -0.007705    -0.017971    -1.177484
    site 47:
         -1.215159     0.018213    -0.110152
         -0.010996    -1.099011    -0.042357
         -0.124288    -0.017511    -1.216710
    site 48:
         -1.088177     0.019187     0.030305
          0.004468    -1.140575    -0.024651
          0.037366    -0.021276    -1.124289
    site 49:
         -1.195893    -0.010754     0.050685
          0.014295    -1.163726    -0.027626
          0.057699     0.007919    -1.194288
    site 50:
         -1.113507     0.046213     0.097700
          0.050888    -1.053566    -0.034919
          0.072321    -0.003575    -1.299956
    site 51:
         -1.181331    -0.024018     0.032664
         -0.004828    -1.166661    -0.022053
          0.008918    -0.018966    -1.168609
    site 52:
         -0.961277    -0.017017    -0.028673
         -0.064594    -1.130559    -0.073542
         -0.040094    -0.140485    -1.068322
    site 53:
         -1.321315     0.027075     0.178574
          0.015427    -1.076776    -0.023032
          0.175541    -0.012646    -1.151380
    site 54:
         -0.948375    -0.076600    -0.099147
         -0.057306    -1.096113    -0.069739
         -0.053284    -0.073551    -1.069457
    site 55:
         -1.184856    -0.004163    -0.004129
         -0.004635    -1.160510     0.017873
         -0.012770     0.024136    -1.212000
    site 56:
          1.177569    -0.038089     0.045587
         -0.025607     1.200631     0.071494
          0.030615     0.075837     1.203288
    site 57:
          1.225718     0.045853     0.073680
          0.043771     1.170314    -0.110625
          0.033169    -0.070047     1.192462
    site 58:
          0.768327     0.040885     0.061932
          0.049323     0.970058     0.090048
         -0.001458     0.076213     1.035365
    site 59:
          0.860106     0.044139    -0.008967
          0.039795     0.861682    -0.027157
         -0.003054    -0.032585     0.938022
    site 60:
          0.877501     0.007084    -0.036621
          0.005666     1.066892     0.056280
         -0.027745    -0.000260     0.876273
    site 61:
          0.981312     0.104643    -0.102790
          0.075373     0.966387     0.002975
         -0.068538     0.066301     1.026494
    site 62:
          1.115874     0.045578    -0.077194
          0.094457     1.169944    -0.095070
         -0.146710    -0.014068     1.265294
    site 63:
          1.071684    -0.103295    -0.063984
         -0.107865     1.255793     0.021344
         -0.061351     0.010812     1.204327
  Z* charge neutrality: 0.00714221 e pre-enforcement
  ε∞ is read to err by 0.005251, Z* by 0.002913 e
```

This build chooses its own k-points for the field. Its relative estimates, times the values, put the error of ε∞ at 0.00525 and that of the charges at 0.00291 e.

The principal values of the electronic permittivity ε∞ are 2.918, 2.971 and 3.028, with a mean of 2.972. Their square roots, 1.708, 1.724 and 1.740, are the refractive indices well below the gap and above the vibrations.

#### Born charges

A Born charge Z*(αβ) is the dipole along α that appears for each Å that the atom moves along β, which is also the force along β in a field along α. The charges have to sum to zero over the cell. Our DFT code's raw ones missed that by 0.0071 e, which it took off itself. The printed tensors come to the following in e, for one atom of each site:

| Site | Atoms | Mean | Principal values of the symmetric part |
| --- | --- | --- | --- |
| Li1 | 1 | 1.189 | 1.14 1.20 1.22 |
| Li2 | 1 | 1.196 | 1.17 1.19 1.23 |
| Li3 | 1 | 1.177 | 1.15 1.17 1.21 |
| Li4 | 1 | 1.178 | 1.15 1.18 1.20 |
| Li5 | 1 | 1.194 | 1.15 1.18 1.24 |
| Li6 | 1 | 1.190 | 1.07 1.24 1.27 |
| Li7 | 1 | 1.231 | 1.15 1.20 1.34 |
| Li8 | 1 | 1.165 | 1.00 1.20 1.29 |
| Li9 | 1 | 1.176 | 1.10 1.16 1.26 |
| Li10 | 1 | 1.227 | 1.18 1.23 1.27 |
| Li11 | 1 | 1.195 | 1.10 1.19 1.30 |
| Li12 | 1 | 1.201 | 1.14 1.19 1.27 |
| Li13 | 1 | 1.172 | 1.09 1.19 1.25 |
| Li14 | 1 | 1.156 | 1.10 1.16 1.21 |
| Li15 | 1 | 1.162 | 1.08 1.17 1.24 |
| Li16 | 1 | 1.144 | 0.99 1.19 1.25 |
| Li17 | 1 | 1.175 | 1.03 1.21 1.29 |
| Li18 | 1 | 1.159 | 1.07 1.14 1.27 |
| Li19 | 1 | 1.187 | 1.13 1.21 1.23 |
| Na1 | 1 | 1.102 | 0.97 1.14 1.20 |
| Na2 | 1 | 1.103 | 0.98 1.11 1.22 |
| Na3 | 1 | 1.148 | 1.08 1.12 1.24 |
| Na4 | 1 | 1.111 | 1.00 1.15 1.18 |
| Na5 | 1 | 1.133 | 1.03 1.10 1.26 |
| Cl1 | 1 | -0.995 | -1.17 -0.99 -0.83 |
| Cl2 | 1 | -1.089 | -1.34 -1.01 -0.92 |
| Cl3 | 1 | -1.096 | -1.20 -1.10 -0.98 |
| Cl4 | 1 | -1.182 | -1.44 -1.11 -1.00 |
| Cl5 | 1 | -1.088 | -1.27 -1.07 -0.92 |
| Cl6 | 1 | -1.152 | -1.34 -1.19 -0.92 |
| Cl7 | 1 | -1.175 | -1.24 -1.20 -1.09 |
| Cl8 | 1 | -1.155 | -1.27 -1.17 -1.02 |
| Cl9 | 1 | -1.185 | -1.26 -1.16 -1.13 |
| Cl10 | 1 | -1.031 | -1.15 -1.06 -0.89 |
| Cl11 | 1 | -1.189 | -1.35 -1.13 -1.09 |
| Cl12 | 1 | -1.076 | -1.18 -1.12 -0.93 |
| Cl13 | 1 | -1.193 | -1.22 -1.21 -1.15 |
| Cl14 | 1 | -1.071 | -1.20 -1.07 -0.94 |
| Cl15 | 1 | -1.194 | -1.23 -1.21 -1.14 |
| Cl16 | 1 | -1.145 | -1.27 -1.16 -1.01 |
| Cl17 | 1 | -1.196 | -1.24 -1.19 -1.17 |
| Cl18 | 1 | -1.180 | -1.22 -1.20 -1.13 |
| Cl19 | 1 | -1.178 | -1.24 -1.19 -1.11 |
| Cl20 | 1 | -1.184 | -1.30 -1.16 -1.09 |
| Cl21 | 1 | -1.164 | -1.21 -1.18 -1.11 |
| Cl22 | 1 | -1.202 | -1.26 -1.19 -1.16 |
| Cl23 | 1 | -1.175 | -1.24 -1.17 -1.11 |
| Cl24 | 1 | -1.177 | -1.33 -1.12 -1.07 |
| Cl25 | 1 | -1.118 | -1.17 -1.12 -1.07 |
| Cl26 | 1 | -1.185 | -1.25 -1.16 -1.14 |
| Cl27 | 1 | -1.156 | -1.34 -1.11 -1.02 |
| Cl28 | 1 | -1.172 | -1.20 -1.19 -1.13 |
| Cl29 | 1 | -1.053 | -1.22 -0.99 -0.95 |
| Cl30 | 1 | -1.183 | -1.43 -1.08 -1.04 |
| Cl31 | 1 | -1.038 | -1.20 -1.01 -0.91 |
| Cl32 | 1 | -1.186 | -1.22 -1.19 -1.15 |
| K1 | 1 | 1.194 | 1.10 1.21 1.28 |
| K2 | 1 | 1.196 | 1.06 1.25 1.28 |
| Cu1 | 1 | 0.925 | 0.76 0.92 1.10 |
| Cu2 | 1 | 0.887 | 0.82 0.89 0.95 |
| Cu3 | 1 | 0.940 | 0.84 0.91 1.07 |
| Cu4 | 1 | 0.991 | 0.84 1.03 1.10 |
| Ag1 | 1 | 1.184 | 1.04 1.15 1.36 |
| Ag2 | 1 | 1.177 | 1.01 1.20 1.32 |

The mean Born charges are +1.18 on Li (nominally +1), +1.12 on Na (nominally +1), -1.14 on Cl (nominally -1), +1.19 on K (nominally +1), +0.94 on Cu (nominally +1) and +1.18 on Ag (nominally +1). A Born charge differs from the ion's own charge because electrons shift along the bonds as their lengths change. The nominal charges are only those assumed for the formula, and needn't be the ions' own.

#### The lattice's part

In a slow field the ions move too, along the modes that were calculated for the vibrations at Γ. A mode with the mass-weighted eigenvector e has the dipole p(α) = Σ Z*(αβ) e(β)/√m, summed over the atoms, and adds 4π(e²/4πε₀) p(α) p(β)/(V ω²) to the permittivity, where e²/4πε₀ = 14.400 eV Å.

For the mode that adds most, at 27 cm⁻¹ (A), |p|² is 0.03879 e²/amu, ω² is 0.00265 eV/Å²/amu and V is 1195.89 Å³. So it adds 4π × 14.400 × 0.03879/(1195.89 × 0.00265) = 2.218 to the trace, or 0.739 to the mean. All the real modes that carry a dipole follow.

| cm⁻¹ | Symmetry | Dipole p (e/√amu) | Δε xx | yy | zz | yz | xz | xy | Mean |
| --- | --- | --- | --- | --- | --- | --- | --- | --- | --- |
| 21.9 | A | -0.1276 0.0634 -0.0278 | 1.403 | 0.346 | 0.066 | -0.152 | 0.305 | -0.697 | 0.605 |
| 26.8 | A | 0.1862 -0.0431 0.0473 | 1.984 | 0.106 | 0.128 | -0.117 | 0.504 | -0.459 | 0.739 |
| 30.6 | A | -0.0518 0.0028 0.1163 | 0.118 | 0.000 | 0.594 | 0.014 | -0.264 | -0.006 | 0.237 |
| 35.9 | A | -0.0111 0.1308 0.0435 | 0.004 | 0.546 | 0.060 | 0.181 | -0.015 | -0.046 | 0.203 |
| 41.5 | A | -0.1036 -0.0110 -0.0262 | 0.257 | 0.003 | 0.016 | 0.007 | 0.065 | 0.027 | 0.092 |
| 43.1 | A | -0.1213 0.0095 -0.0265 | 0.326 | 0.002 | 0.016 | -0.006 | 0.071 | -0.026 | 0.115 |
| 47.8 | A | -0.0059 -0.0542 -0.1474 | 0.001 | 0.053 | 0.391 | 0.144 | 0.016 | 0.006 | 0.148 |
| 48.6 | A | 0.0382 0.0353 -0.0875 | 0.025 | 0.022 | 0.133 | -0.054 | -0.058 | 0.023 | 0.060 |
| 51.2 | A | 0.1180 0.0317 0.0571 | 0.218 | 0.016 | 0.051 | 0.028 | 0.106 | 0.059 | 0.095 |
| 53.3 | A | 0.1061 0.0246 -0.1736 | 0.163 | 0.009 | 0.437 | -0.062 | -0.267 | 0.038 | 0.203 |
| 55.0 | A | -0.0112 0.0252 0.0001 | 0.002 | 0.009 | 0.000 | 0.000 | 0.000 | -0.004 | 0.003 |
| 56.9 | A | 0.0607 -0.0010 0.0241 | 0.047 | 0.000 | 0.007 | 0.000 | 0.019 | -0.001 | 0.018 |
| 58.0 | A | -0.0195 0.0025 0.1459 | 0.005 | 0.000 | 0.260 | 0.004 | -0.035 | -0.001 | 0.088 |
| 60.2 | A | -0.0221 0.0563 -0.0232 | 0.006 | 0.036 | 0.006 | -0.015 | 0.006 | -0.014 | 0.016 |
| 60.9 | A | -0.0445 0.0861 0.0723 | 0.022 | 0.082 | 0.058 | 0.069 | -0.036 | -0.043 | 0.054 |
| 62.6 | A | 0.1361 -0.0822 0.1073 | 0.195 | 0.071 | 0.121 | -0.093 | 0.153 | -0.118 | 0.129 |
| 65.1 | A | -0.0526 -0.0179 -0.0612 | 0.027 | 0.003 | 0.036 | 0.011 | 0.031 | 0.009 | 0.022 |
| 66.0 | A | 0.1167 -0.0310 0.2019 | 0.129 | 0.009 | 0.385 | -0.059 | 0.223 | -0.034 | 0.174 |
| 68.2 | A | 0.0760 0.0181 0.1291 | 0.051 | 0.003 | 0.147 | 0.021 | 0.087 | 0.012 | 0.067 |
| 72.6 | A | 0.0833 -0.1286 0.1070 | 0.054 | 0.129 | 0.089 | -0.107 | 0.070 | -0.084 | 0.091 |
| 73.8 | A | -0.0539 -0.0193 -0.0584 | 0.022 | 0.003 | 0.026 | 0.009 | 0.024 | 0.008 | 0.017 |
| 76.0 | A | -0.1344 -0.0832 -0.1783 | 0.129 | 0.049 | 0.226 | 0.106 | 0.170 | 0.080 | 0.135 |
| 80.9 | A | -0.0325 -0.0363 0.0511 | 0.007 | 0.008 | 0.016 | -0.012 | -0.010 | 0.007 | 0.010 |
| 82.3 | A | -0.0532 -0.0402 0.0119 | 0.017 | 0.010 | 0.001 | -0.003 | -0.004 | 0.013 | 0.009 |
| 83.8 | A | 0.1095 -0.0328 0.0780 | 0.070 | 0.006 | 0.036 | -0.015 | 0.050 | -0.021 | 0.037 |
| 85.4 | A | 0.1068 0.0093 -0.0042 | 0.064 | 0.000 | 0.000 | 0.000 | -0.003 | 0.006 | 0.022 |
| 88.0 | A | -0.0069 0.0667 -0.0403 | 0.000 | 0.024 | 0.009 | -0.014 | 0.001 | -0.002 | 0.011 |
| 90.5 | A | 0.1098 0.0260 -0.0499 | 0.061 | 0.003 | 0.013 | -0.007 | -0.028 | 0.014 | 0.026 |
| 91.4 | A | 0.0641 -0.0906 0.0244 | 0.020 | 0.040 | 0.003 | -0.011 | 0.008 | -0.029 | 0.021 |
| 92.2 | A | -0.0906 0.0371 0.0609 | 0.040 | 0.007 | 0.018 | 0.011 | -0.027 | -0.016 | 0.021 |
| 94.8 | A | 0.0166 -0.0656 0.0076 | 0.001 | 0.020 | 0.000 | -0.002 | 0.001 | -0.005 | 0.007 |
| 95.5 | A | 0.0898 0.0795 0.0235 | 0.036 | 0.029 | 0.003 | 0.008 | 0.010 | 0.032 | 0.022 |
| 95.6 | A | 0.0361 -0.1615 0.1052 | 0.006 | 0.117 | 0.050 | -0.077 | 0.017 | -0.026 | 0.058 |
| 100.4 | A | 0.0466 0.1019 0.1187 | 0.009 | 0.042 | 0.057 | 0.049 | 0.023 | 0.019 | 0.036 |
| 101.5 | A | -0.0434 -0.0414 -0.0378 | 0.008 | 0.007 | 0.006 | 0.006 | 0.007 | 0.007 | 0.007 |
| 101.8 | A | 0.1271 -0.0325 0.0408 | 0.064 | 0.004 | 0.007 | -0.005 | 0.021 | -0.016 | 0.025 |
| 102.7 | A | -0.0355 -0.0574 -0.0137 | 0.005 | 0.013 | 0.001 | 0.003 | 0.002 | 0.008 | 0.006 |
| 103.8 | A | 0.0168 -0.0319 0.1096 | 0.001 | 0.004 | 0.046 | -0.013 | 0.007 | -0.002 | 0.017 |
| 104.7 | A | 0.1191 -0.0696 0.0690 | 0.053 | 0.018 | 0.018 | -0.018 | 0.031 | -0.031 | 0.030 |
| 107.2 | A | -0.1346 -0.0151 -0.1418 | 0.065 | 0.001 | 0.072 | 0.008 | 0.068 | 0.007 | 0.046 |
| 109.0 | A | 0.0210 -0.0061 -0.1347 | 0.002 | 0.000 | 0.063 | 0.003 | -0.010 | 0.000 | 0.021 |
| 109.7 | A | 0.0142 0.0045 0.1802 | 0.001 | 0.000 | 0.111 | 0.003 | 0.009 | 0.000 | 0.037 |
| 110.3 | A | 0.0036 0.1299 -0.0728 | 0.000 | 0.057 | 0.018 | -0.032 | -0.001 | 0.002 | 0.025 |
| 111.6 | A | -0.0377 0.0815 -0.0852 | 0.005 | 0.022 | 0.024 | -0.023 | 0.011 | -0.010 | 0.017 |
| 114.5 | A | -0.0557 0.0530 -0.0317 | 0.010 | 0.009 | 0.003 | -0.005 | 0.006 | -0.009 | 0.007 |
| 114.7 | A | 0.0017 0.0350 0.1353 | 0.000 | 0.004 | 0.057 | 0.015 | 0.001 | 0.000 | 0.020 |
| 115.5 | A | 0.0202 0.0933 -0.0372 | 0.001 | 0.027 | 0.004 | -0.011 | -0.002 | 0.006 | 0.011 |
| 117.0 | A | -0.2099 0.0772 -0.0621 | 0.132 | 0.018 | 0.012 | -0.014 | 0.039 | -0.049 | 0.054 |
| 118.1 | A | 0.0464 -0.0139 0.1137 | 0.006 | 0.001 | 0.038 | -0.005 | 0.016 | -0.002 | 0.015 |
| 118.3 | A | -0.0886 0.0648 -0.0183 | 0.023 | 0.012 | 0.001 | -0.003 | 0.005 | -0.017 | 0.012 |
| 120.3 | A | -0.1997 0.0189 -0.1809 | 0.113 | 0.001 | 0.093 | -0.010 | 0.103 | -0.011 | 0.069 |
| 120.8 | A | 0.1085 0.0260 0.1240 | 0.033 | 0.002 | 0.043 | 0.009 | 0.038 | 0.008 | 0.026 |
| 122.1 | A | -0.0998 -0.0298 -0.0241 | 0.027 | 0.002 | 0.002 | 0.002 | 0.007 | 0.008 | 0.011 |
| 123.7 | A | -0.0115 0.0132 0.2021 | 0.000 | 0.000 | 0.110 | 0.007 | -0.006 | 0.000 | 0.037 |
| 124.4 | A | -0.1111 0.0594 -0.0231 | 0.033 | 0.009 | 0.001 | -0.004 | 0.007 | -0.018 | 0.015 |
| 124.9 | A | -0.0574 -0.0004 -0.1013 | 0.009 | 0.000 | 0.027 | 0.000 | 0.015 | 0.000 | 0.012 |
| 126.8 | A | 0.0278 0.0329 -0.0677 | 0.002 | 0.003 | 0.012 | -0.006 | -0.005 | 0.002 | 0.005 |
| 127.3 | A | 0.0788 -0.0005 0.1349 | 0.016 | 0.000 | 0.046 | 0.000 | 0.027 | 0.000 | 0.021 |
| 128.5 | A | -0.1046 -0.1088 -0.1163 | 0.027 | 0.030 | 0.034 | 0.032 | 0.030 | 0.028 | 0.030 |
| 129.4 | A | -0.0338 0.1178 -0.1411 | 0.003 | 0.034 | 0.049 | -0.041 | 0.012 | -0.010 | 0.029 |
| 131.0 | A | 0.0095 -0.0768 0.0463 | 0.000 | 0.014 | 0.005 | -0.009 | 0.001 | -0.002 | 0.006 |
| 131.8 | A | -0.0785 0.1627 -0.0628 | 0.015 | 0.063 | 0.009 | -0.024 | 0.012 | -0.030 | 0.029 |
| 133.1 | A | -0.1638 0.0519 -0.0327 | 0.062 | 0.006 | 0.002 | -0.004 | 0.012 | -0.020 | 0.024 |
| 135.2 | A | -0.0109 0.1862 -0.0456 | 0.000 | 0.078 | 0.005 | -0.019 | 0.001 | -0.005 | 0.028 |
| 135.7 | A | 0.0231 -0.1102 0.1913 | 0.001 | 0.027 | 0.082 | -0.047 | 0.010 | -0.006 | 0.037 |
| 137.0 | A | 0.0406 0.2342 0.2770 | 0.004 | 0.120 | 0.168 | 0.142 | 0.025 | 0.021 | 0.097 |
| 139.1 | A | -0.1682 -0.0075 -0.1314 | 0.060 | 0.000 | 0.037 | 0.002 | 0.047 | 0.003 | 0.032 |
| 139.9 | A | -0.1479 0.3002 -0.1396 | 0.046 | 0.189 | 0.041 | -0.088 | 0.043 | -0.093 | 0.092 |
| 141.2 | A | 0.1769 -0.0602 0.0445 | 0.065 | 0.007 | 0.004 | -0.006 | 0.016 | -0.022 | 0.025 |
| 142.2 | A | 0.0121 0.2414 -0.3993 | 0.000 | 0.119 | 0.324 | -0.196 | -0.010 | 0.006 | 0.148 |
| 143.8 | A | 0.0238 0.1538 -0.0905 | 0.001 | 0.047 | 0.016 | -0.028 | -0.004 | 0.007 | 0.021 |
| 145.1 | A | -0.1819 -0.0417 0.0324 | 0.065 | 0.003 | 0.002 | -0.003 | -0.011 | 0.015 | 0.023 |
| 145.8 | A | -0.2382 0.0845 0.2581 | 0.110 | 0.014 | 0.129 | 0.042 | -0.119 | -0.039 | 0.084 |
| 147.5 | A | -0.0343 0.0691 0.1811 | 0.002 | 0.009 | 0.062 | 0.024 | -0.012 | -0.004 | 0.024 |
| 148.3 | A | -0.0943 -0.2259 -0.2263 | 0.017 | 0.095 | 0.096 | 0.096 | 0.040 | 0.040 | 0.069 |
| 148.4 | A | 0.1998 0.2062 -0.2745 | 0.075 | 0.079 | 0.141 | -0.106 | -0.102 | 0.077 | 0.098 |
| 149.0 | A | -0.0607 -0.0286 0.2043 | 0.007 | 0.002 | 0.077 | -0.011 | -0.023 | 0.003 | 0.029 |
| 151.1 | A | 0.1606 0.1699 0.0405 | 0.047 | 0.052 | 0.003 | 0.012 | 0.012 | 0.049 | 0.034 |
| 151.5 | A | -0.3044 -0.4351 -0.0546 | 0.166 | 0.340 | 0.005 | 0.043 | 0.030 | 0.238 | 0.170 |
| 153.3 | A | -0.1121 0.0122 -0.0304 | 0.022 | 0.000 | 0.002 | -0.001 | 0.006 | -0.002 | 0.008 |
| 153.8 | A | -0.0215 0.0298 0.0459 | 0.001 | 0.002 | 0.004 | 0.002 | -0.002 | -0.001 | 0.002 |
| 154.5 | A | -0.0809 -0.2590 -0.2579 | 0.011 | 0.116 | 0.115 | 0.115 | 0.036 | 0.036 | 0.081 |
| 155.9 | A | 0.0798 -0.1343 -0.0279 | 0.011 | 0.031 | 0.001 | 0.006 | -0.004 | -0.018 | 0.014 |
| 157.8 | A | 0.0309 -0.1364 0.1657 | 0.002 | 0.031 | 0.045 | -0.037 | 0.008 | -0.007 | 0.026 |
| 159.0 | A | 0.1081 0.2915 0.0174 | 0.019 | 0.138 | 0.000 | 0.008 | 0.003 | 0.051 | 0.053 |
| 160.1 | A | 0.1683 -0.0266 0.3447 | 0.045 | 0.001 | 0.191 | -0.015 | 0.093 | -0.007 | 0.079 |
| 160.9 | A | 0.1221 -0.2694 0.0796 | 0.024 | 0.115 | 0.010 | -0.034 | 0.015 | -0.052 | 0.050 |
| 162.2 | A | 0.1005 -0.1982 0.1153 | 0.016 | 0.061 | 0.021 | -0.036 | 0.018 | -0.031 | 0.033 |
| 163.4 | A | 0.0912 0.5328 -0.1325 | 0.013 | 0.437 | 0.027 | -0.109 | -0.019 | 0.075 | 0.159 |
| 163.7 | A | 0.0374 -0.1211 -0.3009 | 0.002 | 0.022 | 0.139 | 0.056 | -0.017 | -0.007 | 0.055 |
| 164.6 | A | -0.0311 -0.2008 -0.1092 | 0.001 | 0.061 | 0.018 | 0.033 | 0.005 | 0.009 | 0.027 |
| 166.1 | A | 0.2336 0.3672 -0.1267 | 0.081 | 0.201 | 0.024 | -0.069 | -0.044 | 0.128 | 0.102 |
| 167.4 | A | 0.2439 0.1086 -0.1722 | 0.087 | 0.017 | 0.044 | -0.027 | -0.062 | 0.039 | 0.049 |
| 168.0 | A | 0.0165 -0.5382 -0.0593 | 0.000 | 0.422 | 0.005 | 0.047 | -0.001 | -0.013 | 0.143 |
| 169.7 | A | -0.0147 -0.3969 -0.0159 | 0.000 | 0.225 | 0.000 | 0.009 | 0.000 | 0.008 | 0.075 |
| 171.0 | A | -0.1409 -0.3518 -0.0714 | 0.028 | 0.174 | 0.007 | 0.035 | 0.014 | 0.070 | 0.070 |
| 171.8 | A | 0.2806 0.2846 -0.0783 | 0.110 | 0.113 | 0.009 | -0.031 | -0.031 | 0.111 | 0.077 |
| 173.1 | A | 0.0089 0.1298 0.0429 | 0.000 | 0.023 | 0.003 | 0.008 | 0.001 | 0.002 | 0.009 |
| 173.5 | A | -0.1179 0.5137 -0.0452 | 0.019 | 0.361 | 0.003 | -0.032 | 0.007 | -0.083 | 0.127 |
| 174.3 | A | -0.0718 0.1000 0.0530 | 0.007 | 0.014 | 0.004 | 0.007 | -0.005 | -0.010 | 0.008 |
| 175.1 | A | 0.0246 0.1515 -0.2639 | 0.001 | 0.031 | 0.093 | -0.054 | -0.009 | 0.005 | 0.042 |
| 176.2 | A | -0.3143 -0.1914 0.0716 | 0.131 | 0.049 | 0.007 | -0.018 | -0.030 | 0.080 | 0.062 |
| 177.1 | A | -0.1612 0.1891 -0.0274 | 0.034 | 0.047 | 0.001 | -0.007 | 0.006 | -0.040 | 0.027 |
| 178.2 | A | -0.3404 0.4402 0.2180 | 0.150 | 0.251 | 0.062 | 0.124 | -0.096 | -0.194 | 0.154 |
| 178.2 | A | 0.6326 -0.1640 0.0416 | 0.518 | 0.035 | 0.002 | -0.009 | 0.034 | -0.134 | 0.185 |
| 178.7 | A | -0.0764 -0.7577 0.1068 | 0.008 | 0.739 | 0.015 | -0.104 | -0.011 | 0.075 | 0.254 |
| 179.2 | A | -0.0891 0.1333 0.1859 | 0.010 | 0.023 | 0.044 | 0.032 | -0.021 | -0.015 | 0.026 |
| 179.9 | A | 0.2006 -0.0890 -0.3228 | 0.051 | 0.010 | 0.133 | 0.037 | -0.082 | -0.023 | 0.065 |
| 182.1 | A | -0.1871 -0.3357 0.0018 | 0.043 | 0.140 | 0.000 | -0.001 | 0.000 | 0.078 | 0.061 |
| 182.8 | A | 0.0312 0.0106 0.2880 | 0.001 | 0.000 | 0.102 | 0.004 | 0.011 | 0.000 | 0.034 |
| 184.6 | A | -0.3608 -0.0736 0.2595 | 0.157 | 0.007 | 0.081 | -0.023 | -0.113 | 0.032 | 0.082 |
| 185.0 | A | 0.1760 0.2677 -0.0631 | 0.037 | 0.086 | 0.005 | -0.020 | -0.013 | 0.057 | 0.043 |
| 186.1 | A | 0.0384 -0.1984 -0.0034 | 0.002 | 0.047 | 0.000 | 0.001 | 0.000 | -0.009 | 0.016 |
| 187.4 | A | -0.3416 -0.1656 -0.1325 | 0.137 | 0.032 | 0.021 | 0.026 | 0.053 | 0.066 | 0.063 |
| 187.9 | A | -0.1412 -0.0673 0.1501 | 0.023 | 0.005 | 0.026 | -0.012 | -0.025 | 0.011 | 0.018 |
| 189.0 | A | 0.2009 -0.0419 -0.0280 | 0.046 | 0.002 | 0.001 | 0.001 | -0.006 | -0.010 | 0.016 |
| 189.7 | A | -0.0842 0.1098 -0.1059 | 0.008 | 0.014 | 0.013 | -0.013 | 0.010 | -0.011 | 0.012 |
| 190.5 | A | 0.1617 0.0864 0.1407 | 0.030 | 0.008 | 0.022 | 0.014 | 0.026 | 0.016 | 0.020 |
| 190.8 | A | 0.1119 0.1372 -0.0368 | 0.014 | 0.021 | 0.002 | -0.006 | -0.005 | 0.017 | 0.012 |
| 191.7 | A | 0.1145 -0.0744 0.1402 | 0.015 | 0.006 | 0.022 | -0.012 | 0.018 | -0.010 | 0.014 |
| 193.4 | A | -0.1687 -0.3700 -0.2607 | 0.031 | 0.151 | 0.075 | 0.106 | 0.048 | 0.069 | 0.086 |
| 194.8 | A | -0.0207 -0.1371 -0.2396 | 0.000 | 0.020 | 0.062 | 0.036 | 0.005 | 0.003 | 0.028 |
| 195.4 | A | 0.0070 0.0187 0.1615 | 0.000 | 0.000 | 0.028 | 0.003 | 0.001 | 0.000 | 0.010 |
| 196.2 | A | -0.6214 0.0926 0.0989 | 0.413 | 0.009 | 0.010 | 0.010 | -0.066 | -0.061 | 0.144 |
| 198.0 | A | 0.2529 0.0882 -0.0026 | 0.067 | 0.008 | 0.000 | 0.000 | -0.001 | 0.023 | 0.025 |
| 199.0 | A | -0.1611 0.0140 -0.0380 | 0.027 | 0.000 | 0.001 | -0.001 | 0.006 | -0.002 | 0.010 |
| 200.9 | A | -0.1561 -0.1660 -0.0924 | 0.025 | 0.028 | 0.009 | 0.016 | 0.015 | 0.026 | 0.021 |
| 203.2 | A | -0.2630 0.0923 -0.0385 | 0.069 | 0.008 | 0.001 | -0.004 | 0.010 | -0.024 | 0.026 |
| 204.2 | A | 0.2392 -0.0544 0.2574 | 0.056 | 0.003 | 0.065 | -0.014 | 0.061 | -0.013 | 0.042 |
| 204.6 | A | 0.1204 -0.1042 -0.0983 | 0.014 | 0.011 | 0.010 | 0.010 | -0.012 | -0.012 | 0.011 |
| 206.9 | A | -0.0039 0.0366 0.2321 | 0.000 | 0.001 | 0.052 | 0.008 | -0.001 | 0.000 | 0.018 |
| 207.6 | A | -0.0536 -0.1763 -0.1515 | 0.003 | 0.030 | 0.022 | 0.026 | 0.008 | 0.009 | 0.018 |
| 207.7 | A | 0.3256 -0.1787 -0.0145 | 0.101 | 0.030 | 0.000 | 0.002 | -0.005 | -0.055 | 0.044 |
| 209.4 | A | -0.2860 -0.0394 -0.0855 | 0.077 | 0.001 | 0.007 | 0.003 | 0.023 | 0.011 | 0.028 |
| 211.6 | A | 0.0575 0.0309 -0.0755 | 0.003 | 0.001 | 0.005 | -0.002 | -0.004 | 0.002 | 0.003 |
| 213.4 | A | 0.2306 -0.2461 0.0506 | 0.048 | 0.055 | 0.002 | -0.011 | 0.011 | -0.051 | 0.035 |
| 214.0 | A | -0.1863 0.1412 -0.4246 | 0.031 | 0.018 | 0.162 | -0.054 | 0.071 | -0.024 | 0.070 |
| 215.1 | A | 0.1990 0.1424 0.0482 | 0.035 | 0.018 | 0.002 | 0.006 | 0.009 | 0.025 | 0.018 |
| 216.4 | A | -0.1789 -0.1632 -0.1557 | 0.028 | 0.023 | 0.021 | 0.022 | 0.024 | 0.026 | 0.024 |
| 216.9 | A | 0.1728 0.0738 -0.0801 | 0.026 | 0.005 | 0.006 | -0.005 | -0.012 | 0.011 | 0.012 |
| 218.6 | A | -0.4907 -0.2034 0.0627 | 0.207 | 0.036 | 0.003 | -0.011 | -0.026 | 0.086 | 0.082 |
| 220.3 | A | 0.2176 -0.1990 0.1222 | 0.040 | 0.034 | 0.013 | -0.021 | 0.023 | -0.037 | 0.029 |
| 220.7 | A | -0.5178 0.1492 -0.1956 | 0.226 | 0.019 | 0.032 | -0.025 | 0.086 | -0.065 | 0.093 |
| 222.2 | A | -0.2755 -0.1295 0.1789 | 0.063 | 0.014 | 0.027 | -0.019 | -0.041 | 0.030 | 0.035 |
| 222.8 | A | 0.2351 0.0962 -0.1159 | 0.046 | 0.008 | 0.011 | -0.009 | -0.023 | 0.019 | 0.022 |
| 224.6 | A | -0.1944 -0.2746 -0.2288 | 0.031 | 0.062 | 0.043 | 0.051 | 0.036 | 0.044 | 0.045 |
| 226.0 | A | 0.0180 0.2057 -0.0372 | 0.000 | 0.034 | 0.001 | -0.006 | -0.001 | 0.003 | 0.012 |
| 227.0 | A | 0.0619 -0.0545 0.3234 | 0.003 | 0.002 | 0.083 | -0.014 | 0.016 | -0.003 | 0.030 |
| 228.5 | A | -0.3150 0.4051 -0.0060 | 0.078 | 0.129 | 0.000 | -0.002 | 0.001 | -0.101 | 0.069 |
| 229.5 | A | 0.1508 0.1199 0.0783 | 0.018 | 0.011 | 0.005 | 0.007 | 0.009 | 0.014 | 0.011 |
| 232.5 | A | 0.1783 -0.0087 -0.0929 | 0.024 | 0.000 | 0.007 | 0.001 | -0.013 | -0.001 | 0.010 |
| 234.3 | A | 0.2899 -0.1353 0.1846 | 0.063 | 0.014 | 0.026 | -0.019 | 0.040 | -0.029 | 0.034 |
| 235.9 | A | -0.1228 -0.0506 0.0550 | 0.011 | 0.002 | 0.002 | -0.002 | -0.005 | 0.005 | 0.005 |
| 238.1 | A | -0.0910 -0.0174 -0.0100 | 0.006 | 0.000 | 0.000 | 0.000 | 0.001 | 0.001 | 0.002 |
| 240.1 | A | 0.1688 0.1083 0.1981 | 0.020 | 0.008 | 0.028 | 0.015 | 0.024 | 0.013 | 0.019 |
| 242.0 | A | -0.1371 0.0869 0.2442 | 0.013 | 0.005 | 0.042 | 0.015 | -0.024 | -0.008 | 0.020 |
| 243.7 | A | 0.0638 -0.1685 0.1744 | 0.003 | 0.020 | 0.021 | -0.020 | 0.008 | -0.007 | 0.015 |
| 246.7 | A | -0.0514 -0.0229 -0.0795 | 0.002 | 0.000 | 0.004 | 0.001 | 0.003 | 0.001 | 0.002 |
| 247.4 | A | 0.2260 -0.1342 0.1570 | 0.034 | 0.012 | 0.017 | -0.014 | 0.024 | -0.020 | 0.021 |
| 250.2 | A | 0.0522 -0.1123 -0.3050 | 0.002 | 0.008 | 0.061 | 0.023 | -0.010 | -0.004 | 0.024 |
| 251.5 | A | 0.4284 -0.0816 -0.1929 | 0.119 | 0.004 | 0.024 | 0.010 | -0.054 | -0.023 | 0.049 |
| 254.9 | A | 0.0004 -0.0528 0.1524 | 0.000 | 0.002 | 0.015 | -0.005 | 0.000 | 0.000 | 0.005 |
| 256.8 | A | 0.0999 0.3488 0.0365 | 0.006 | 0.076 | 0.001 | 0.008 | 0.002 | 0.022 | 0.028 |
| 257.9 | A | -0.2997 0.2515 0.3046 | 0.056 | 0.039 | 0.057 | 0.047 | -0.056 | -0.047 | 0.051 |
| 262.9 | A | 0.0164 -0.2021 -0.4108 | 0.000 | 0.024 | 0.100 | 0.049 | -0.004 | -0.002 | 0.042 |
| 268.6 | A | 0.1770 -0.2102 0.1238 | 0.018 | 0.025 | 0.009 | -0.015 | 0.012 | -0.021 | 0.017 |
| 270.9 | A | -0.2461 0.0251 -0.1039 | 0.034 | 0.000 | 0.006 | -0.001 | 0.014 | -0.003 | 0.013 |
| 274.8 | A | -0.1725 0.1513 0.1144 | 0.016 | 0.012 | 0.007 | 0.009 | -0.011 | -0.014 | 0.012 |
| 278.4 | A | -0.3014 -0.0835 0.4326 | 0.048 | 0.004 | 0.099 | -0.019 | -0.069 | 0.013 | 0.050 |
| 280.0 | A | 0.1181 0.1615 0.2822 | 0.007 | 0.014 | 0.042 | 0.024 | 0.017 | 0.010 | 0.021 |
| 280.3 | A | -0.1973 -0.0660 0.2408 | 0.020 | 0.002 | 0.030 | -0.008 | -0.025 | 0.007 | 0.018 |
| 281.9 | A | 0.0222 -0.2030 0.0578 | 0.000 | 0.021 | 0.002 | -0.006 | 0.001 | -0.002 | 0.008 |
| 288.2 | A | -0.3460 0.0820 0.6282 | 0.059 | 0.003 | 0.195 | 0.026 | -0.108 | -0.014 | 0.086 |
| 289.4 | A | -0.1767 0.2046 -0.0783 | 0.015 | 0.021 | 0.003 | -0.008 | 0.007 | -0.018 | 0.013 |
| 300.1 | A | -0.1700 0.1675 0.1052 | 0.013 | 0.013 | 0.005 | 0.008 | -0.008 | -0.013 | 0.010 |
| 301.9 | A | 0.0932 0.3285 -0.0203 | 0.004 | 0.049 | 0.000 | -0.003 | -0.001 | 0.014 | 0.018 |
| 303.0 | A | 0.3440 0.0956 -0.0872 | 0.053 | 0.004 | 0.003 | -0.004 | -0.013 | 0.015 | 0.020 |
| 314.4 | A | 0.1056 0.0790 -0.0894 | 0.005 | 0.003 | 0.003 | -0.003 | -0.004 | 0.003 | 0.004 |
| 322.9 | A | -0.0205 0.0816 -0.6798 | 0.000 | 0.003 | 0.182 | -0.022 | 0.006 | -0.001 | 0.062 |
| 328.6 | A | -0.0101 -0.1997 0.0383 | 0.000 | 0.015 | 0.001 | -0.003 | 0.000 | 0.001 | 0.005 |
| 330.9 | A | -0.2947 0.0548 -0.1225 | 0.033 | 0.001 | 0.006 | -0.003 | 0.014 | -0.006 | 0.013 |
| 335.3 | A | -0.0233 0.0279 0.4942 | 0.000 | 0.000 | 0.089 | 0.005 | -0.004 | 0.000 | 0.030 |
| 342.5 | A | 0.0099 0.0294 -0.2479 | 0.000 | 0.000 | 0.022 | -0.003 | -0.001 | 0.000 | 0.007 |
| 345.8 | A | 0.1338 -0.1079 0.3265 | 0.006 | 0.004 | 0.037 | -0.012 | 0.015 | -0.005 | 0.016 |
| 350.8 | A | 0.0722 -0.0632 -0.0190 | 0.002 | 0.001 | 0.000 | 0.000 | 0.000 | -0.002 | 0.001 |
| 354.4 | A | 0.0348 -0.0608 -0.3095 | 0.000 | 0.001 | 0.031 | 0.006 | -0.004 | -0.001 | 0.011 |
| 362.7 | A | 0.0748 0.0046 0.3420 | 0.002 | 0.000 | 0.037 | 0.000 | 0.008 | 0.000 | 0.013 |
| 366.6 | A | -0.0311 -0.0559 -0.2174 | 0.000 | 0.001 | 0.014 | 0.004 | 0.002 | 0.001 | 0.005 |
| 381.3 | A | -0.0363 -0.0899 -0.1417 | 0.000 | 0.002 | 0.006 | 0.004 | 0.001 | 0.001 | 0.003 |

With ε∞, the static permittivity is:

```
14.217  -1.009   1.421
-1.009  11.673  -0.323
 1.421  -0.323  11.844
```

Its principal values are 11.11, 11.43 and 15.20, with a mean of 12.58, of which the lattice gives 76%. It is the value at fixed cell shape, harmonic and at 0 K.

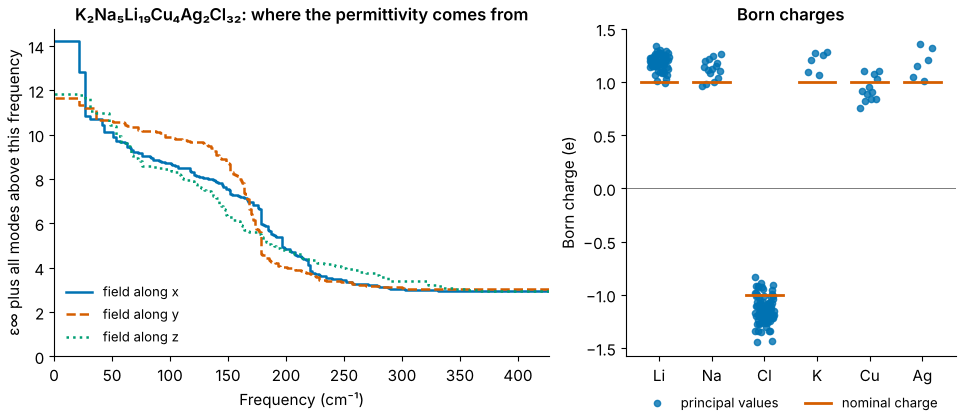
Left: the diagonal entries of the permittivity of ordering F2-1 (P1), as ε∞ plus what each real polar mode adds, summed from the highest mode down, so that they reach the static values at zero frequency. Right: the three principal values of the Born charge of each site, by element.

#### Longitudinal modes

A long longitudinal wave of polarisation carries its own field, which stiffens it. For a wave along the unit vector q, the dynamical matrix gains 4π(e²/4πε₀) (q·p)(q·p)′/(V q·ε∞·q) between any two polar modes. The table has the polar modes' frequencies in cm⁻¹, in order, without that field and for waves along each axis. A row needn't be one mode throughout, since the field mixes them.

| No field | q along x | q along y | q along z |
| --- | --- | --- | --- |
| 21.9 | 22.7 | 22.2 | 21.9 |
| 26.8 | 29.1 | 26.9 | 26.9 |
| 30.6 | 31.0 | 30.6 | 31.3 |
| 35.9 | 35.9 | 36.8 | 36.0 |
| 41.5 | 41.8 | 41.5 | 41.5 |
| 43.1 | 43.9 | 43.1 | 43.1 |
| 47.8 | 47.8 | 47.9 | 48.2 |
| 48.6 | 48.6 | 48.6 | 49.0 |
| 51.2 | 51.7 | 51.3 | 51.3 |
| 53.3 | 53.8 | 53.3 | 54.2 |
| 55.0 | 55.0 | 55.0 | 55.0 |
| 56.9 | 57.1 | 56.9 | 56.9 |
| 58.0 | 58.0 | 58.0 | 58.7 |
| 60.2 | 60.2 | 60.2 | 60.2 |
| 60.9 | 60.9 | 61.1 | 61.0 |
| 62.6 | 63.1 | 62.8 | 62.9 |
| 65.1 | 65.2 | 65.1 | 65.2 |
| 66.0 | 66.5 | 66.0 | 67.1 |
| 68.2 | 68.5 | 68.2 | 69.1 |
| 72.6 | 72.8 | 73.0 | 72.9 |
| 73.8 | 73.9 | 73.8 | 74.0 |
| 76.0 | 76.6 | 76.2 | 77.3 |
| 80.9 | 80.9 | 81.0 | 81.0 |
| 82.3 | 82.4 | 82.4 | 82.3 |
| 83.8 | 84.1 | 83.9 | 84.0 |
| 85.4 | 85.7 | 85.4 | 85.4 |
| 88.0 | 88.0 | 88.0 | 88.0 |
| 90.5 | 90.7 | 90.5 | 90.5 |
| 91.4 | 91.5 | 91.6 | 91.5 |
| 92.2 | 92.4 | 92.2 | 92.2 |
| 94.8 | 94.8 | 94.8 | 94.8 |
| 95.5 | 95.6 | 95.5 | 95.5 |
| 95.6 | 95.7 | 96.1 | 95.8 |
| 100.4 | 100.5 | 100.6 | 100.7 |
| 101.5 | 101.5 | 101.5 | 101.5 |
| 101.8 | 102.1 | 101.8 | 101.8 |
| 102.7 | 102.7 | 102.7 | 102.7 |
| 103.8 | 103.8 | 103.8 | 104.0 |
| 104.7 | 105.0 | 104.8 | 104.8 |
| 107.2 | 107.6 | 107.2 | 107.5 |
| 109.0 | 109.1 | 109.0 | 109.2 |
| 109.7 | 109.7 | 109.7 | 110.2 |
| 110.3 | 110.3 | 110.5 | 110.6 |
| 111.6 | 111.7 | 111.7 | 111.8 |
| 114.5 | 114.6 | 114.5 | 114.5 |
| 114.7 | 114.7 | 114.7 | 115.0 |
| 115.5 | 115.5 | 115.6 | 115.6 |
| 117.0 | 117.5 | 117.1 | 117.0 |
| 118.1 | 118.1 | 118.1 | 118.2 |
| 118.3 | 118.4 | 118.3 | 118.3 |
| 120.3 | 120.6 | 120.3 | 120.6 |
| 120.8 | 121.2 | 120.8 | 121.2 |
| 122.1 | 122.3 | 122.1 | 122.1 |
| 123.7 | 123.7 | 123.7 | 124.2 |
| 124.4 | 124.6 | 124.4 | 124.4 |
| 124.9 | 125.0 | 124.9 | 125.1 |
| 126.8 | 126.8 | 126.8 | 126.8 |
| 127.3 | 127.4 | 127.3 | 127.6 |
| 128.5 | 128.7 | 128.6 | 128.7 |
| 129.4 | 129.4 | 129.5 | 129.7 |
| 131.0 | 131.0 | 131.0 | 131.0 |
| 131.8 | 131.9 | 132.0 | 131.9 |
| 133.1 | 133.4 | 133.1 | 133.1 |
| 135.2 | 135.2 | 135.4 | 135.2 |
| 135.7 | 135.7 | 135.8 | 135.9 |
| 137.0 | 137.0 | 137.4 | 137.7 |
| 139.1 | 139.3 | 139.1 | 139.2 |
| 139.9 | 140.1 | 140.5 | 140.1 |
| 141.2 | 141.6 | 141.3 | 141.3 |
| 142.2 | 142.2 | 142.6 | 143.5 |
| 143.8 | 143.8 | 144.0 | 144.1 |
| 145.1 | 145.3 | 145.1 | 145.1 |
| 145.8 | 146.4 | 145.9 | 146.4 |
| 147.5 | 147.5 | 147.5 | 147.6 |
| 148.3 | 148.4 | 148.4 | 148.4 |
| 148.4 | 148.8 | 148.8 | 148.9 |
| 149.0 | 149.1 | 149.1 | 151.0 |
| 151.1 | 151.1 | 151.1 | 151.3 |
| 151.5 | 152.6 | 152.6 | 151.9 |
| 153.3 | 153.6 | 153.3 | 153.3 |
| 153.8 | 153.9 | 153.8 | 153.9 |
| 154.5 | 154.6 | 154.9 | 155.6 |
| 155.9 | 156.0 | 156.1 | 156.0 |
| 157.8 | 157.8 | 157.9 | 158.1 |
| 159.0 | 159.1 | 159.4 | 159.0 |
| 160.1 | 160.4 | 160.1 | 160.8 |
| 160.9 | 161.1 | 161.1 | 161.5 |
| 162.2 | 162.3 | 162.3 | 162.4 |
| 163.4 | 163.5 | 163.7 | 163.5 |
| 163.7 | 163.7 | 164.3 | 164.5 |
| 164.6 | 164.6 | 164.9 | 165.6 |
| 166.1 | 166.4 | 166.5 | 166.7 |
| 167.4 | 167.9 | 167.4 | 167.9 |
| 168.0 | 168.0 | 168.9 | 169.0 |
| 169.7 | 169.7 | 170.3 | 169.7 |
| 171.0 | 171.0 | 171.4 | 171.1 |
| 171.8 | 172.3 | 172.4 | 171.9 |
| 173.1 | 173.1 | 173.1 | 173.1 |
| 173.5 | 173.6 | 174.2 | 173.5 |
| 174.3 | 174.3 | 174.9 | 174.3 |
| 175.1 | 175.1 | 175.5 | 175.8 |
| 176.2 | 176.5 | 176.4 | 176.3 |
| 177.1 | 177.1 | 177.2 | 177.1 |
| 178.2 | 178.2 | 178.2 | 178.2 |
| 178.2 | 178.7 | 178.3 | 178.4 |
| 178.7 | 179.1 | 179.2 | 178.8 |
| 179.2 | 179.7 | 179.9 | 179.4 |
| 179.9 | 181.5 | 181.8 | 181.4 |
| 182.1 | 182.7 | 182.8 | 182.1 |
| 182.8 | 182.9 | 184.5 | 183.8 |
| 184.6 | 184.9 | 184.7 | 184.9 |
| 185.0 | 186.0 | 185.9 | 186.1 |
| 186.1 | 186.2 | 187.3 | 186.5 |
| 187.4 | 187.9 | 187.9 | 187.6 |
| 187.9 | 188.6 | 189.0 | 188.8 |
| 189.0 | 189.6 | 189.6 | 189.1 |
| 189.7 | 190.0 | 190.4 | 190.0 |
| 190.5 | 190.7 | 190.7 | 190.8 |
| 190.8 | 191.3 | 191.6 | 191.0 |
| 191.7 | 192.0 | 192.4 | 192.1 |
| 193.4 | 193.6 | 194.7 | 194.1 |
| 194.8 | 194.8 | 195.4 | 195.2 |
| 195.4 | 195.4 | 196.1 | 196.1 |
| 196.2 | 197.7 | 197.9 | 198.0 |
| 198.0 | 198.8 | 198.9 | 198.7 |
| 199.0 | 200.5 | 200.6 | 199.2 |
| 200.9 | 201.8 | 203.1 | 201.2 |
| 203.2 | 203.7 | 204.1 | 203.2 |
| 204.2 | 204.5 | 204.4 | 204.5 |
| 204.6 | 205.8 | 206.5 | 205.3 |
| 206.9 | 206.9 | 207.0 | 207.4 |
| 207.6 | 207.6 | 207.6 | 207.7 |
| 207.7 | 208.6 | 209.4 | 208.8 |
| 209.4 | 211.1 | 211.5 | 209.7 |
| 211.6 | 211.7 | 211.8 | 211.7 |
| 213.4 | 213.7 | 213.8 | 213.4 |
| 214.0 | 214.4 | 214.8 | 215.0 |
| 215.1 | 215.4 | 215.9 | 216.0 |
| 216.4 | 216.6 | 216.8 | 216.8 |
| 216.9 | 217.1 | 217.8 | 218.1 |
| 218.6 | 219.5 | 219.6 | 218.8 |
| 220.3 | 220.4 | 220.6 | 220.4 |
| 220.7 | 221.9 | 221.9 | 221.4 |
| 222.2 | 222.7 | 222.6 | 222.6 |
| 222.8 | 224.4 | 223.4 | 223.4 |
| 224.6 | 226.0 | 225.6 | 225.5 |
| 226.0 | 227.0 | 226.9 | 226.1 |
| 227.0 | 227.7 | 227.3 | 228.5 |
| 228.5 | 229.4 | 229.5 | 229.4 |
| 229.5 | 232.1 | 232.5 | 231.3 |
| 232.5 | 233.6 | 234.1 | 232.9 |
| 234.3 | 235.8 | 235.9 | 235.5 |
| 235.9 | 238.0 | 238.1 | 236.2 |
| 238.1 | 239.6 | 239.8 | 238.1 |
| 240.1 | 241.7 | 241.7 | 240.6 |
| 242.0 | 243.6 | 243.1 | 242.9 |
| 243.7 | 245.8 | 246.7 | 244.8 |
| 246.7 | 246.8 | 246.9 | 246.8 |
| 247.4 | 249.1 | 249.7 | 247.9 |
| 250.2 | 250.3 | 251.3 | 251.1 |
| 251.5 | 254.9 | 253.0 | 253.2 |
| 254.9 | 256.3 | 254.9 | 255.4 |
| 256.8 | 257.0 | 257.5 | 256.8 |
| 257.9 | 262.9 | 262.2 | 259.5 |
| 262.9 | 267.0 | 267.6 | 267.0 |
| 268.6 | 269.7 | 270.9 | 269.2 |
| 270.9 | 273.8 | 274.0 | 271.2 |
| 274.8 | 276.3 | 277.8 | 275.0 |
| 278.4 | 279.7 | 279.0 | 279.3 |
| 280.0 | 280.1 | 280.3 | 280.2 |
| 280.3 | 281.9 | 281.1 | 281.8 |
| 281.9 | 285.4 | 287.3 | 283.4 |
| 288.2 | 289.2 | 288.5 | 289.4 |
| 289.4 | 298.2 | 296.3 | 299.5 |
| 300.1 | 301.0 | 300.6 | 301.9 |
| 301.9 | 302.1 | 303.0 | 302.4 |
| 303.0 | 314.0 | 314.0 | 305.1 |
| 314.4 | 322.8 | 321.8 | 314.5 |
| 322.9 | 325.9 | 325.2 | 328.6 |
| 328.6 | 328.6 | 330.8 | 329.7 |
| 330.9 | 335.2 | 335.2 | 331.5 |
| 335.3 | 342.4 | 340.9 | 340.7 |
| 342.5 | 344.0 | 342.8 | 344.2 |
| 345.8 | 350.2 | 348.6 | 350.8 |
| 350.8 | 354.2 | 352.0 | 351.7 |
| 354.4 | 358.9 | 355.4 | 359.5 |
| 362.7 | 364.6 | 362.7 | 365.8 |
| 366.6 | 367.0 | 367.0 | 380.0 |
| 381.3 | 381.5 | 381.9 | 395.1 |

The Lyddane–Sachs–Teller relation checks the bookkeeping: the product of the squared frequencies with the field, over that without it, has to equal ε(0)/ε∞ along q. Along x the product is 4.843, and 14.217/2.936 = 4.843. Along y the product is 3.864, and 11.673/3.021 = 3.864. Along z the product is 4.001, and 11.844/2.960 = 4.001.

Over all directions the highest polar vibration reaches 395 cm⁻¹, against 381 without the field.

#### Error bars

The response was calculated again on the same structure in HSE06, from a mesh of 2×2×2, to see how much rests on the functional. That run printed:

```
  ε∞ (high-frequency dielectric tensor):
        2.872823     0.017736    -0.017463
        0.017736     2.940299     0.008024
       -0.017463     0.008024     2.901780
  Born effective charges Z* (e; rows j = field, columns β = displacement):
    site 0:
         1.20178    0.01958    0.00809
        -0.00238    1.23635    0.00499
         0.03648   -0.00672    1.14865
    site 1:
         1.21765   -0.00921    0.02054
        -0.00311    1.18909    0.01743
         0.01860   -0.00248    1.20361
    site 2:
         1.20812   -0.02270    0.00312
        -0.02242    1.17888   -0.01611
         0.01965   -0.02648    1.17178
    site 3:
         1.21145   -0.00054   -0.01747
         0.00000    1.16844   -0.00116
        -0.00566   -0.01698    1.18884
    site 4:
         1.20477    0.00265    0.01740
         0.00330    1.17478   -0.01930
         0.02803   -0.00981    1.23125
    site 5:
         1.16396   -0.04142   -0.06612
        -0.03184    1.23624   -0.03947
        -0.08687   -0.05137    1.19577
    site 6:
         1.25079   -0.02586    0.04970
        -0.03016    1.17788   -0.02787
         0.06696   -0.02073    1.27878
    site 7:
         1.13123    0.11664    0.06845
         0.11895    1.16824    0.03446
         0.05235   -0.02792    1.22542
    site 8:
         1.13838    0.01902   -0.02047
         0.01849    1.17411    0.02455
        -0.00863    0.02256    1.24577
    site 9:
         1.24769   -0.04001   -0.02279
        -0.03194    1.21593    0.01159
        -0.00487    0.01800    1.23637
    site 10:
         1.17642    0.06235   -0.01585
         0.03969    1.17987    0.04912
         0.01753    0.07287    1.26265
    site 11:
         1.20224   -0.00265   -0.01960
        -0.01449    1.26434   -0.03510
         0.00629   -0.03691    1.16034
    site 12:
         1.13495    0.00339   -0.06078
         0.00553    1.21155    0.03846
        -0.03257    0.01191    1.20532
    site 13:
         1.20776   -0.00621   -0.02069
         0.00613    1.14770    0.03222
        -0.03979    0.03793    1.15453
    site 14:
         1.13012   -0.06134   -0.03340
        -0.00356    1.22030   -0.06278
        -0.01036   -0.02394    1.17418
    site 15:
         1.22968   -0.00862   -0.03923
        -0.03763    1.21837    0.07747
        -0.02134    0.06614    1.02789
    site 16:
         1.28141   -0.02009   -0.06139
         0.00156    1.19186   -0.06424
        -0.03610   -0.05904    1.08637
    site 17:
         1.27746    0.03409   -0.00699
         0.00664    1.13067    0.05021
         0.02496    0.01197    1.10716
    site 18:
         1.21214   -0.03387   -0.00324
        -0.02194    1.14982   -0.01065
         0.01075   -0.00901    1.22719
    site 19:
         1.01663   -0.06590   -0.03908
        -0.05868    1.14455   -0.00369
        -0.02778    0.02499    1.19295
    site 20:
         1.09617    0.04731   -0.02339
         0.07108    1.04485    0.01656
        -0.05734   -0.00139    1.21936
    site 21:
         1.11620    0.00326   -0.00438
        -0.03466    1.23668    0.04202
        -0.04497    0.01362    1.14307
    site 22:
         1.06899   -0.04096   -0.03774
        -0.08256    1.12133   -0.01091
        -0.02582   -0.00726    1.18828
    site 23:
         1.15232    0.08442    0.02992
         0.11013    1.18846   -0.02012
         0.01357   -0.02009    1.10772
    site 24:
        -0.87587    0.07173    0.03715
         0.00346   -1.19940    0.04468
         0.07427   -0.01271   -1.01639
    site 25:
        -1.06243   -0.03595    0.11702
        -0.01919   -1.01891    0.10876
         0.12954    0.15729   -1.28846
    site 26:
        -1.10454   -0.06088    0.03576
        -0.02988   -1.21462   -0.03323
         0.06519   -0.03004   -1.02369
    site 27:
        -1.15477    0.00603   -0.17109
         0.01671   -1.13772    0.07066
        -0.19069    0.07885   -1.29603
    site 28:
        -1.07581   -0.03365    0.03069
        -0.06743   -1.31951   -0.04614
         0.03504   -0.02589   -0.97416
    site 29:
        -1.18036   -0.17622    0.13696
        -0.11446   -1.21467   -0.04717
         0.14434   -0.04353   -1.13639
    site 30:
        -1.19518    0.03680   -0.01609
         0.01054   -1.12404    0.02404
         0.00695    0.00745   -1.25979
    site 31:
        -1.17111    0.02463   -0.01055
         0.01915   -1.04742    0.00714
        -0.00100   -0.00290   -1.27818
    site 32:
        -1.18466   -0.00018   -0.06882
        -0.01267   -1.16857    0.03553
        -0.06395    0.01656   -1.23037
    site 33:
        -1.04146   -0.08453   -0.13337
        -0.04152   -1.04871    0.05437
        -0.09697   -0.01833   -1.11396
    site 34:
        -1.16830   -0.01137   -0.08607
         0.02435   -1.14546    0.06866
        -0.08713    0.03048   -1.28583
    site 35:
        -1.05174    0.06168    0.11059
         0.01518   -1.14100    0.00848
         0.14711    0.07075   -1.12133
    site 36:
        -1.21877    0.00981    0.00738
        -0.00456   -1.18167    0.03037
        -0.01566    0.03724   -1.19771
    site 37:
        -1.09381    0.02290    0.07174
         0.04573   -1.19628   -0.05775
        -0.00157   -0.00402   -0.98567
    site 38:
        -1.18336    0.03088    0.03413
         0.00700   -1.21238    0.01110
         0.01510    0.01881   -1.21481
    site 39:
        -1.19871    0.01839    0.09961
        -0.00635   -1.18534   -0.00228
         0.10917   -0.01115   -1.09510
    site 40:
        -1.20059   -0.00441   -0.00757
         0.01336   -1.17862    0.00541
        -0.01556   -0.01032   -1.22484
    site 41:
        -1.20761    0.01751   -0.00863
         0.03437   -1.18656   -0.03067
        -0.03628   -0.02189   -1.17294
    site 42:
        -1.18276   -0.00108    0.06330
        -0.00150   -1.21088   -0.03282
         0.02766   -0.02792   -1.17094
    site 43:
        -1.16521   -0.04110    0.02881
        -0.01188   -1.30523    0.00140
         0.01395    0.01870   -1.11319
    site 44:
        -1.13111   -0.00075    0.01263
        -0.01396   -1.21727   -0.00150
         0.01538   -0.02036   -1.17533
    site 45:
        -1.19646    0.01937    0.00281
         0.00459   -1.17742   -0.00839
        -0.00623    0.01403   -1.25295
    site 46:
        -1.13245   -0.03764    0.00607
        -0.03113   -1.23923   -0.02260
        -0.00748   -0.01803   -1.18147
    site 47:
        -1.23555    0.01560   -0.10578
        -0.00785   -1.12286   -0.03957
        -0.11524   -0.01999   -1.21863
    site 48:
        -1.09733    0.01787    0.03664
         0.00372   -1.15469   -0.02400
         0.04215   -0.02281   -1.12024
    site 49:
        -1.20800   -0.00662    0.05392
         0.01463   -1.17841   -0.02807
         0.05755    0.00394   -1.18890
    site 50:
        -1.11620    0.03997    0.08326
         0.04242   -1.06966   -0.02714
         0.06473   -0.00343   -1.30737
    site 51:
        -1.20003   -0.02238    0.03046
        -0.00502   -1.18490   -0.02186
         0.00840   -0.01989   -1.16707
    site 52:
        -0.98262   -0.02017   -0.03266
        -0.05972   -1.15885   -0.08232
        -0.04012   -0.14271   -1.10193
    site 53:
        -1.32951    0.02346    0.16911
         0.01736   -1.09616   -0.02084
         0.16545   -0.00798   -1.16243
    site 54:
        -0.96921   -0.07612   -0.08134
        -0.05972   -1.12026   -0.08078
        -0.04901   -0.08346   -1.09385
    site 55:
        -1.20225   -0.00265   -0.01011
        -0.00350   -1.17470    0.01585
        -0.01495    0.02200   -1.20706
    site 56:
         1.18159   -0.03686    0.03802
        -0.02618    1.20242    0.06670
         0.02280    0.07259    1.23046
    site 57:
         1.22361    0.04408    0.05869
         0.04174    1.17686   -0.10514
         0.02483   -0.07102    1.22501
    site 58:
         0.79452    0.04802    0.07573
         0.06344    1.01891    0.08814
         0.01516    0.07801    1.06295
    site 59:
         0.90482    0.05860   -0.00569
         0.04787    0.93993   -0.01807
        -0.00825   -0.04657    0.95876
    site 60:
         0.92861    0.00098   -0.04567
        -0.00460    1.07773    0.06222
        -0.04127    0.00731    0.92002
    site 61:
         1.01060    0.10822   -0.10159
         0.09028    1.03478    0.00399
        -0.06658    0.06971    1.05257
    site 62:
         1.11867    0.04686   -0.08580
         0.09388    1.21694   -0.08826
        -0.14754   -0.01466    1.30619
    site 63:
         1.07707   -0.08419   -0.07424
        -0.09480    1.29358    0.02343
        -0.07234    0.01603    1.23776
  Z* charge neutrality: 3.162e-5 e pre-enforcement
```

Its mean ε∞ is 2.9050, and its Born charges differ from the first run's by at most 0.079 e.

The mean of ε∞ is 2.97 ± 0.01. Worked out again, it changes by 0.005 with ε∞ raised by the program's estimate of its error. With the field's response in HSE06 instead it is 2.90, which the error bar leaves out.

The mean static permittivity is 12.58 ± 0.06. Worked out again, it changes by 0.034 with every frequency raised by 0.07%, as the tests moved the first frozen mode, with its noise added in quadrature; by 0.042 with the Born charges raised by the program's estimate of their error; by 0.005 with ε∞ raised by the program's estimate of its error. In quadrature those give 0.055. With the field's response in HSE06 instead it is 12.69, which the error bar leaves out.

The error bars are numerical, and rounded up. They leave out the functional's own error, which is usually the larger, and all effects of temperature.

Weighted over these orderings, which stand for 100% of the polymorph, the mean of ε∞ is 2.99 ± 0.01, with a spread among them of 0.01, and that of the static permittivity is 13.8 ± 0.1, with a spread among them of 0.7.

```
Our DFT code, r²SCAN, ε∞ and the Born charges: 64 atoms (P1 at rest), 2×2×2 k-points, 500 eV, 6 s on one NVIDIA H100 GPU
Our DFT code, HSE06, ε∞ and the Born charges: 64 atoms (P1 at rest), 2×2×2 k-points, 500 eV, 4.1 min on one NVIDIA H100 GPU
Our DFT code, r²SCAN, ε∞ and the Born charges: 64 atoms (P1 at rest), 2×2×2 k-points, 500 eV, 6 s on one NVIDIA H100 GPU
Our DFT code, HSE06, ε∞ and the Born charges: 64 atoms (P1 at rest), 2×2×2 k-points, 500 eV, 4.2 min on one NVIDIA H100 GPU
```

### Limits

The static value is harmonic, at 0 K and fixed cell shape, and leaves out any conduction by ions or electrons.

## Piezoelectricity, polarisation and second harmonics: polymorph F2 of K2Na5Li19Cu4Ag2Cl32

Polymorph F2 of K2Na5Li19Cu4Ag2Cl32 has several orderings, and each that is calculated stands for those nearest to it. At 300 K, ordering F2-210 (P1) stands for 75% and ordering F2-1 (P1) stands for 25% of the polymorph.

### Ordering F2-210 (P1)

#### Strained cells

The point group 1 has no inversion centre, so a strain can polarise the crystal. The relaxed cell was strained in each of the six ways, in both senses, with the atoms held at their fractional places. Each cell gave its polarisation as a Berry phase, its stress and its forces, in r²SCAN+rVV10 in our DFT code, on a mesh of 3×3×3 k-points. Shears are engineering strains, and a positive stress is a tension. The phases are along the cell's three vectors, in cycles, and only their changes mean anything. For each cell our DFT code printed the axis, the mesh, and the electronic, ionic and total phases, and returned the stress in GPa, as xx, yy, zz, yz, xz and xy, and the forces in eV/Å:

```
strain xx +1%
b1 3×3×3 0.53790428 235.15191855 235.68982283
b2 3×3×3 0.37407586 243.72748487 244.10156074
b3 3×3×3 -0.49299503 224.46292875 223.96993372
stress 0.5877 0.2310 0.2358 0.0037 -0.0283 0.0143
Na1 0.00481 0.00410 -0.00044
Na2 0.00626 -0.00293 0.00331
Na3 0.00224 0.00484 0.00507
Na4 0.00216 -0.00048 0.00365
Na5 0.00071 0.00209 -0.00157
Cu1 0.00376 -0.00381 -0.01223
Cu2 -0.00752 0.01460 0.00621
Cu3 0.01072 0.01852 0.00399
Cu4 -0.00415 0.00852 0.01001
Li1 -0.00910 0.00352 -0.00192
Li2 -0.00113 0.00188 -0.00079
Li3 -0.00486 0.00006 0.00446
Li4 -0.00790 0.00450 -0.00305
Li5 -0.00519 0.00282 0.00690
Li6 -0.00926 0.00265 0.00578
Li7 -0.00273 -0.00004 0.00526
Li8 0.00280 -0.00013 -0.00545
Li9 0.00841 -0.00141 -0.00618
Li10 -0.00169 -0.00078 -0.00066
Li11 0.01093 -0.00377 -0.00579
Li12 0.00123 0.00058 0.00059
Li13 0.00048 -0.00112 -0.00436
Li14 -0.00342 0.00134 0.00040
Li15 -0.00111 -0.00041 -0.00582
Li16 -0.01835 0.00532 0.01449
Li17 -0.00084 0.00023 0.00195
Li18 0.00369 -0.00048 0.00134
Li19 0.00114 -0.00070 -0.00353
Ag1 0.00547 -0.00276 -0.00863
Ag2 0.00320 0.00274 0.00251
K1 0.00211 0.00765 -0.00347
K2 0.00391 0.00036 0.01039
Cl1 0.01025 0.00212 0.00145
Cl2 0.00446 0.00285 0.00165
Cl3 -0.00224 0.00230 -0.01458
Cl4 0.00128 0.00033 -0.00102
Cl5 0.02420 -0.00129 -0.01157
Cl6 0.00945 0.00255 -0.00729
Cl7 0.00850 0.01448 -0.00985
Cl8 -0.00056 0.00005 0.00292
Cl9 0.00041 -0.02032 0.00383
Cl10 0.00571 -0.00648 0.00387
Cl11 0.00299 0.00188 -0.00811
Cl12 -0.00441 0.00176 0.00338
Cl13 -0.00807 0.00298 0.01016
Cl14 -0.00858 0.00012 -0.01451
Cl15 -0.00670 -0.01538 -0.00189
Cl16 -0.00198 0.00095 -0.00746
Cl17 -0.00062 0.00131 0.01560
Cl18 0.02870 -0.01130 -0.02610
Cl19 -0.01346 0.00200 0.01484
Cl20 -0.00434 -0.00919 -0.00484
Cl21 -0.04583 0.01578 0.04232
Cl22 -0.00209 -0.01999 0.00077
Cl23 0.01558 -0.00396 0.02371
Cl24 -0.00843 -0.02331 -0.01941
Cl25 -0.00165 0.00335 0.00008
Cl26 -0.00172 0.00022 0.00726
Cl27 -0.00925 0.00185 0.00514
Cl28 -0.01778 0.00716 0.00274
Cl29 0.00924 -0.00512 -0.00908
Cl30 0.00617 -0.00566 -0.01058
Cl31 -0.00120 -0.00384 -0.01392
Cl32 0.01519 -0.00575 -0.00191

strain xx -1%
b1 3×3×3 0.53789732 235.15191855 235.68981587
b2 3×3×3 0.37427186 243.72748487 244.10175673
b3 3×3×3 -0.49199163 224.46292875 223.97093712
stress -0.6230 -0.2340 -0.2490 -0.0035 0.0376 -0.0059
Na1 -0.00407 -0.00463 0.00073
Na2 -0.00609 0.00319 -0.00223
Na3 -0.00249 -0.00437 -0.00606
Na4 -0.00288 0.00052 -0.00203
Na5 -0.00088 -0.00208 0.00135
Cu1 -0.00693 0.00544 0.01242
Cu2 0.00681 -0.01601 -0.00831
Cu3 -0.01083 -0.01912 -0.00534
Cu4 0.00533 -0.00891 -0.01097
Li1 0.00908 -0.00369 0.00013
Li2 0.00191 -0.00155 -0.00196
Li3 0.00549 -0.00030 -0.00683
Li4 0.00768 -0.00403 0.00116
Li5 0.00577 -0.00261 -0.00950
Li6 0.00995 -0.00270 -0.00831
Li7 0.00231 0.00011 -0.00848
Li8 -0.00281 0.00045 0.00390
Li9 -0.00914 0.00176 0.00510
Li10 0.00196 0.00048 -0.00035
Li11 -0.01181 0.00424 0.00587
Li12 -0.00086 -0.00065 -0.00129
Li13 -0.00104 0.00109 0.00498
Li14 0.00372 -0.00163 -0.00009
Li15 0.00164 0.00074 0.00632
Li16 0.01954 -0.00599 -0.01367
Li17 0.00122 -0.00049 -0.00158
Li18 -0.00378 0.00081 -0.00082
Li19 -0.00150 0.00086 0.00639
Ag1 -0.00615 0.00341 0.00884
Ag2 -0.00417 -0.00400 0.00024
K1 -0.00297 -0.00819 0.00425
K2 -0.00352 -0.00010 -0.00961
Cl1 -0.01119 -0.00204 -0.00205
Cl2 -0.00400 -0.00353 -0.00156
Cl3 0.00237 -0.00212 0.01478
Cl4 -0.00184 -0.00047 0.00211
Cl5 -0.02507 0.00103 0.01079
Cl6 -0.01062 -0.00218 0.00716
Cl7 -0.00866 -0.01473 0.00925
Cl8 0.00013 -0.00044 -0.00283
Cl9 -0.00206 0.01900 -0.00384
Cl10 -0.00492 0.00686 -0.00529
Cl11 -0.00264 -0.00151 0.00614
Cl12 0.00461 -0.00165 -0.00383
Cl13 0.00857 -0.00382 -0.01061
Cl14 0.01090 0.00313 0.01588
Cl15 0.00668 0.01614 0.00482
Cl16 0.00304 -0.00094 0.00549
Cl17 0.00170 -0.00247 -0.01260
Cl18 -0.02905 0.01190 0.02702
Cl19 0.01356 -0.00290 -0.01473
Cl20 0.00397 0.00985 0.00479
Cl21 0.04968 -0.01787 -0.04453
Cl22 0.00133 0.02017 0.00102
Cl23 -0.01467 0.00464 -0.02139
Cl24 0.00618 0.02260 0.01925
Cl25 0.00159 -0.00360 0.00120
Cl26 0.00148 -0.00063 -0.00405
Cl27 0.00977 -0.00205 -0.00454
Cl28 0.01871 -0.00614 -0.00277
Cl29 -0.01004 0.00561 0.01017
Cl30 -0.00588 0.00603 0.01275
Cl31 0.00126 0.00377 0.01423
Cl32 -0.01536 0.00631 0.00359

strain yy +1%
b1 3×3×3 0.53639885 235.15191855 235.68831740
b2 3×3×3 0.37461216 243.72748487 244.10209703
b3 3×3×3 -0.49229656 224.46292875 223.97063219
stress 0.2285 0.7140 0.2355 0.0099 -0.0165 0.0270
Na1 0.01027 -0.00311 -0.00177
Na2 -0.00079 -0.00270 0.00307
Na3 0.01557 -0.01465 -0.00472
Na4 0.00094 0.00214 0.00303
Na5 -0.00046 -0.00056 -0.00176
Cu1 0.01167 0.00737 -0.00004
Cu2 -0.00850 -0.01889 -0.01078
Cu3 0.00209 -0.01402 0.01230
Cu4 0.00487 0.00547 -0.00148
Li1 -0.00010 0.00947 -0.00009
Li2 0.00179 0.01047 0.00108
Li3 0.00118 -0.00121 0.00031
Li4 0.00368 0.00021 0.00231
Li5 -0.00086 -0.00535 0.00081
Li6 -0.00628 -0.01485 -0.00008
Li7 0.00039 -0.00835 0.00156
Li8 0.00093 0.00307 -0.00144
Li9 0.00181 0.00082 -0.00226
Li10 0.00021 0.00103 0.00047
Li11 -0.00104 -0.00882 -0.00175
Li12 -0.00060 -0.00005 -0.00143
Li13 -0.00028 0.00025 0.00053
Li14 0.00159 0.00288 -0.00097
Li15 -0.00282 -0.00367 0.00048
Li16 -0.00293 -0.00977 -0.00138
Li17 0.00484 0.01150 0.00177
Li18 0.00146 0.00901 -0.00200
Li19 0.00232 0.00183 -0.00198
Ag1 -0.00322 -0.00471 0.00023
Ag2 -0.00069 0.00142 0.00854
K1 -0.00186 -0.00418 0.00020
K2 0.00674 -0.00947 0.00290
Cl1 0.00861 -0.00348 -0.00107
Cl2 -0.00471 -0.00835 -0.00012
Cl3 -0.02057 -0.00358 -0.02648
Cl4 0.00234 0.00348 0.00621
Cl5 0.01782 -0.00164 -0.00170
Cl6 -0.00275 -0.00522 -0.01210
Cl7 0.00513 0.01700 -0.00249
Cl8 -0.00284 0.00407 0.00216
Cl9 -0.02270 -0.06081 0.01676
Cl10 -0.00627 0.00016 0.00525
Cl11 -0.00108 0.04110 -0.02005
Cl12 -0.00057 -0.00098 0.00042
Cl13 0.01100 -0.00477 0.01063
Cl14 0.00965 0.06246 0.02110
Cl15 -0.01674 -0.01631 -0.00103
Cl16 0.02204 0.00073 -0.00760
Cl17 0.00091 -0.02513 0.01496
Cl18 0.00419 0.01119 -0.01334
Cl19 -0.00800 0.00493 0.00087
Cl20 0.01044 -0.01594 -0.01481
Cl21 -0.02224 0.01977 0.02175
Cl22 -0.00987 -0.00020 -0.00605
Cl23 -0.00282 -0.00092 -0.00132
Cl24 -0.01779 -0.02547 -0.01312
Cl25 0.00085 -0.00373 -0.00157
Cl26 0.00942 -0.00807 0.02525
Cl27 0.00044 -0.00381 0.00306
Cl28 -0.00189 0.05535 -0.00295
Cl29 0.00741 0.00672 -0.00216
Cl30 0.00002 0.00673 -0.00434
Cl31 -0.00112 0.00553 -0.00451
Cl32 -0.01020 0.00657 0.00276

strain yy -1%
b1 3×3×3 0.53934840 235.15191855 235.69126696
b2 3×3×3 0.37377218 243.72748487 244.10125706
b3 3×3×3 -0.49264294 224.46292875 223.97028581
stress -0.2367 -0.7902 -0.2405 -0.0112 0.0186 -0.0408
Na1 -0.00980 0.00402 0.00241
Na2 0.00171 0.00263 -0.00222
Na3 -0.01769 0.01782 0.00508
Na4 -0.00157 -0.00246 -0.00179
Na5 0.00020 0.00094 0.00192
Cu1 -0.01415 -0.01075 -0.00184
Cu2 0.00538 0.02443 0.01063
Cu3 -0.00448 0.02158 -0.01495
Cu4 -0.00706 -0.00605 0.00767
Li1 -0.00046 -0.01017 -0.00174
Li2 -0.00144 -0.01136 -0.00348
Li3 -0.00102 0.00103 -0.00220
Li4 -0.00490 0.00060 -0.00408
Li5 0.00123 0.00599 -0.00279
Li6 0.00667 0.01671 -0.00158
Li7 -0.00052 0.00901 -0.00460
Li8 -0.00092 -0.00303 -0.00038
Li9 -0.00163 -0.00117 0.00039
Li10 0.00005 -0.00135 -0.00161
Li11 0.00116 0.01004 0.00160
Li12 0.00110 -0.00009 0.00056
Li13 -0.00028 -0.00011 -0.00036
Li14 -0.00164 -0.00327 0.00164
Li15 0.00357 0.00437 -0.00032
Li16 0.00318 0.01081 0.00333
Li17 -0.00520 -0.01321 -0.00132
Li18 -0.00189 -0.00938 0.00266
Li19 -0.00261 -0.00207 0.00420
Ag1 0.00364 0.00587 -0.00006
Ag2 0.00056 -0.00263 -0.00731
K1 0.00093 0.00494 -0.00032
K2 -0.00604 0.01081 -0.00252
Cl1 -0.00934 0.00360 0.00067
Cl2 0.00585 0.00860 0.00034
Cl3 0.02082 0.00493 0.02604
Cl4 -0.00291 -0.00431 -0.00527
Cl5 -0.01661 0.00053 -0.00059
Cl6 0.00252 0.00598 0.01183
Cl7 -0.00650 -0.01928 0.00227
Cl8 0.00244 -0.00476 -0.00199
Cl9 0.02467 0.06698 -0.01837
Cl10 0.00648 0.00007 -0.00630
Cl11 0.00126 -0.04928 0.01985
Cl12 0.00042 0.00132 -0.00045
Cl13 -0.01121 0.00407 -0.01123
Cl14 -0.00956 -0.06859 -0.02488
Cl15 0.01912 0.01818 0.00256
Cl16 -0.02249 -0.00114 0.00604
Cl17 0.00157 0.02630 -0.01167
Cl18 -0.00203 -0.01335 0.01252
Cl19 0.00774 -0.00618 0.00022
Cl20 -0.01026 0.01923 0.01528
Cl21 0.02230 -0.02042 -0.02159
Cl22 0.01015 0.00068 0.00816
Cl23 0.00466 0.00221 0.00475
Cl24 0.01783 0.02458 0.01424
Cl25 -0.00104 0.00414 0.00288
Cl26 -0.00974 0.00834 -0.02305
Cl27 -0.00029 0.00410 -0.00208
Cl28 0.00305 -0.06316 0.00253
Cl29 -0.00783 -0.00763 0.00277
Cl30 0.00028 -0.00704 0.00574
Cl31 0.00085 -0.00624 0.00402
Cl32 0.01173 -0.00703 -0.00185

strain zz +1%
b1 3×3×3 0.53990881 235.15191855 235.69182736
b2 3×3×3 0.37357027 243.72748487 244.10105514
b3 3×3×3 -0.49213269 224.46292875 223.97079606
stress 0.2345 0.2381 0.6142 -0.0002 0.0011 0.0067
Na1 -0.00185 0.00129 -0.00718
Na2 -0.00555 0.00049 -0.00082
Na3 -0.01391 0.00277 -0.01645
Na4 0.00607 -0.00112 0.01119
Na5 0.00009 0.00206 0.00057
Cu1 -0.03206 0.00327 0.00774
Cu2 -0.00862 0.00950 -0.00904
Cu3 -0.00031 -0.00510 -0.02521
Cu4 0.00726 -0.01088 0.01552
Li1 -0.00465 0.00269 -0.01304
Li2 -0.00171 0.00175 -0.00167
Li3 -0.00118 -0.00027 0.00277
Li4 -0.01224 0.00557 -0.01756
Li5 0.00230 -0.00029 0.00534
Li6 -0.00235 -0.00025 -0.00461
Li7 0.00156 -0.00308 0.00130
Li8 0.00127 -0.00055 -0.00270
Li9 0.00385 -0.00076 -0.00489
Li10 -0.00543 0.00069 -0.00840
Li11 0.00673 -0.00300 0.01116
Li12 0.00741 -0.00135 0.00394
Li13 -0.00223 0.00014 -0.00276
Li14 -0.00268 0.00047 0.00337
Li15 -0.00267 0.00163 -0.00354
Li16 -0.00760 0.00319 0.01638
Li17 0.00103 -0.00375 0.01925
Li18 0.00360 0.00000 0.00625
Li19 0.00049 -0.00012 0.00182
Ag1 -0.00776 0.00012 -0.00687
Ag2 0.00234 0.00336 0.00509
K1 0.00689 0.00690 -0.00055
K2 -0.02202 -0.00210 -0.01209
Cl1 -0.00531 0.00058 -0.00195
Cl2 -0.00012 0.00442 0.00158
Cl3 -0.00591 0.00561 0.00183
Cl4 -0.00823 0.00164 -0.00577
Cl5 -0.00074 -0.00211 -0.00930
Cl6 -0.00534 0.00102 0.00928
Cl7 0.00832 0.01893 0.00076
Cl8 0.00075 -0.00178 -0.00307
Cl9 -0.00346 -0.02715 0.02000
Cl10 0.01562 0.00345 0.01288
Cl11 0.00924 0.02377 -0.03445
Cl12 -0.00071 0.00036 -0.00237
Cl13 0.00460 -0.00452 0.00307
Cl14 0.00769 0.02784 0.00029
Cl15 0.00382 -0.00709 0.00964
Cl16 -0.00165 -0.00297 0.00421
Cl17 0.01658 -0.00520 0.03864
Cl18 0.05017 -0.00328 -0.03483
Cl19 -0.01181 0.00386 0.00773
Cl20 -0.01609 -0.01824 -0.01273
Cl21 0.00165 -0.00068 0.01953
Cl22 0.01148 -0.01584 -0.00509
Cl23 0.01889 -0.00068 0.02439
Cl24 -0.00172 -0.02327 -0.01015
Cl25 -0.00205 -0.00036 0.00456
Cl26 0.01377 -0.00382 0.01149
Cl27 0.00025 0.00107 -0.00418
Cl28 -0.01203 0.01475 -0.01608
Cl29 -0.00859 -0.00129 -0.00009
Cl30 -0.00048 0.00036 0.00555
Cl31 -0.00221 0.00110 0.00628
Cl32 0.00753 -0.00375 -0.01597

strain zz -1%
b1 3×3×3 0.53593121 235.15191855 235.68784976
b2 3×3×3 0.37477486 243.72748487 244.10225974
b3 3×3×3 -0.49280121 224.46292875 223.97012754
stress -0.2503 -0.2378 -0.6595 0.0025 -0.0086 -0.0028
Na1 0.00355 -0.00183 0.00748
Na2 0.00651 -0.00083 0.00333
Na3 0.01506 -0.00259 0.01752
Na4 -0.00712 0.00094 -0.00979
Na5 -0.00037 -0.00213 -0.00072
Cu1 0.03592 -0.00379 -0.00944
Cu2 0.01134 -0.01154 0.00918
Cu3 0.00328 0.00519 0.02969
Cu4 -0.00940 0.01170 -0.01586
Li1 0.00545 -0.00298 0.01214
Li2 0.00231 -0.00128 -0.00076
Li3 0.00113 0.00020 -0.00481
Li4 0.01295 -0.00528 0.01728
Li5 -0.00253 0.00069 -0.00725
Li6 0.00235 0.00029 0.00270
Li7 -0.00231 0.00320 -0.00410
Li8 -0.00103 0.00082 0.00125
Li9 -0.00397 0.00093 0.00283
Li10 0.00612 -0.00114 0.00793
Li11 -0.00746 0.00341 -0.01232
Li12 -0.00711 0.00136 -0.00462
Li13 0.00214 -0.00024 0.00319
Li14 0.00280 -0.00066 -0.00306
Li15 0.00347 -0.00144 0.00385
Li16 0.00779 -0.00317 -0.01363
Li17 -0.00184 0.00379 -0.01948
Li18 -0.00384 0.00029 -0.00609
Li19 -0.00050 0.00027 0.00067
Ag1 0.00865 -0.00022 0.00535
Ag2 -0.00221 -0.00467 -0.00257
K1 -0.00812 -0.00750 0.00020
K2 0.02530 0.00262 0.01504
Cl1 0.00552 -0.00058 0.00151
Cl2 0.00075 -0.00506 -0.00163
Cl3 0.00574 -0.00531 -0.00412
Cl4 0.00835 -0.00196 0.00710
Cl5 0.00327 0.00116 0.00803
Cl6 0.00536 -0.00086 -0.01083
Cl7 -0.00875 -0.01961 -0.00287
Cl8 -0.00128 0.00158 0.00349
Cl9 0.00213 0.02670 -0.02136
Cl10 -0.01717 -0.00343 -0.01567
Cl11 -0.01158 -0.02344 0.03512
Cl12 0.00052 -0.00015 0.00281
Cl13 -0.00562 0.00470 -0.00292
Cl14 -0.00651 -0.02602 0.00015
Cl15 -0.00507 0.00671 -0.00874
Cl16 0.00256 0.00288 -0.00677
Cl17 -0.01787 0.00452 -0.03979
Cl18 -0.05326 0.00404 0.03493
Cl19 0.01159 -0.00460 -0.00635
Cl20 0.01617 0.01967 0.01430
Cl21 -0.00382 0.00131 -0.01844
Cl22 -0.01346 0.01679 0.00709
Cl23 -0.01923 0.00134 -0.02272
Cl24 -0.00164 0.02213 0.00847
Cl25 0.00191 0.00017 -0.00342
Cl26 -0.01569 0.00399 -0.01071
Cl27 -0.00029 -0.00119 0.00565
Cl28 0.01270 -0.01352 0.01833
Cl29 0.00970 0.00102 0.00016
Cl30 0.00156 -0.00010 -0.00506
Cl31 0.00233 -0.00135 -0.00809
Cl32 -0.00718 0.00403 0.01727

strain yz +2%
b1 3×3×3 0.53812800 235.15191855 235.69004655
b2 3×3×3 0.37431067 243.72748487 244.10179554
b3 3×3×3 -0.49283846 224.46292875 223.97009029
stress 0.0036 0.0137 0.0002 0.4102 -0.0150 -0.0122
Na1 0.00221 -0.00508 0.00472
Na2 -0.00431 0.00151 0.00444
Na3 -0.00750 -0.00844 0.00644
Na4 -0.00536 0.00535 -0.00267
Na5 -0.00188 -0.00354 0.00472
Cu1 0.01347 -0.00511 -0.00441
Cu2 -0.00064 0.00082 0.01844
Cu3 0.02024 0.04365 0.01653
Cu4 -0.03075 -0.08694 -0.01436
Li1 0.00348 -0.00211 0.00636
Li2 -0.00315 -0.00403 -0.00097
Li3 -0.00209 -0.00211 0.00018
Li4 -0.00197 0.00144 0.00365
Li5 -0.00627 0.00352 -0.00445
Li6 -0.00417 0.00275 -0.00290
Li7 -0.00269 -0.00256 -0.00680
Li8 -0.00131 -0.00298 -0.00395
Li9 0.00487 -0.00399 -0.00258
Li10 0.00016 -0.00282 0.00176
Li11 0.00129 0.00156 -0.00332
Li12 0.00122 -0.00141 -0.00270
Li13 0.00287 -0.00177 0.00220
Li14 -0.00044 -0.00093 0.00179
Li15 0.00244 0.00091 0.00184
Li16 0.00346 -0.00679 0.00519
Li17 -0.01301 0.00269 -0.00603
Li18 0.00065 0.00363 -0.00243
Li19 0.00467 0.00136 0.00328
Ag1 0.00760 0.00999 0.00241
Ag2 0.00771 0.01884 0.00043
K1 0.00728 0.00595 0.01452
K2 0.00255 0.01126 0.00184
Cl1 0.00204 -0.00112 -0.00221
Cl2 -0.00067 -0.00265 0.01032
Cl3 -0.00083 -0.01340 0.00527
Cl4 0.00433 0.01215 0.00489
Cl5 0.00941 0.02586 -0.00278
Cl6 -0.00150 0.01070 0.00104
Cl7 -0.00270 -0.01095 -0.00271
Cl8 -0.00143 0.00296 -0.00345
Cl9 0.01422 0.06013 -0.03091
Cl10 0.00637 0.02325 0.00361
Cl11 0.00825 -0.03518 0.01163
Cl12 0.00202 -0.00074 -0.00221
Cl13 -0.00319 -0.01303 -0.00731
Cl14 0.01164 0.07243 0.02694
Cl15 0.00513 -0.02346 -0.00331
Cl16 0.00414 0.01321 -0.00491
Cl17 -0.01384 0.00498 -0.02475
Cl18 -0.00553 -0.00138 -0.00648
Cl19 -0.01246 -0.01494 0.00710
Cl20 0.00200 -0.00343 0.00413
Cl21 -0.02240 0.00845 -0.00044
Cl22 -0.00570 -0.02567 -0.00845
Cl23 0.00013 -0.01245 0.00549
Cl24 -0.02453 -0.01819 -0.03325
Cl25 -0.00348 -0.00154 0.00347
Cl26 0.00098 0.00633 -0.00435
Cl27 0.00005 0.00640 0.00339
Cl28 -0.00368 -0.01505 0.01536
Cl29 0.00742 -0.00282 -0.00366
Cl30 0.01178 -0.00880 -0.00102
Cl31 0.00499 -0.00619 0.00756
Cl32 0.00638 -0.01052 -0.01115

strain yz -2%
b1 3×3×3 0.53768309 235.15191855 235.68960164
b2 3×3×3 0.37405869 243.72748487 244.10154356
b3 3×3×3 -0.49208194 224.46292875 223.97084681
stress -0.0110 -0.0282 0.0055 -0.4039 0.0081 0.0167
Na1 -0.00083 0.00447 -0.00519
Na2 0.00496 -0.00172 -0.00254
Na3 0.00755 0.00897 -0.00707
Na4 0.00480 -0.00572 0.00503
Na5 0.00192 0.00359 -0.00437
Cu1 -0.01559 0.00463 0.00389
Cu2 0.00087 -0.00051 -0.02164
Cu3 -0.02190 -0.04413 -0.01609
Cu4 0.03023 0.09109 0.01454
Li1 -0.00332 0.00217 -0.00857
Li2 0.00389 0.00439 -0.00146
Li3 0.00222 0.00173 -0.00200
Li4 0.00177 -0.00081 -0.00527
Li5 0.00630 -0.00316 0.00247
Li6 0.00408 -0.00265 0.00074
Li7 0.00198 0.00262 0.00362
Li8 0.00168 0.00354 0.00241
Li9 -0.00483 0.00409 0.00059
Li10 0.00014 0.00252 -0.00297
Li11 -0.00172 -0.00156 0.00305
Li12 -0.00064 0.00121 0.00183
Li13 -0.00323 0.00170 -0.00174
Li14 0.00046 0.00084 -0.00112
Li15 -0.00200 -0.00051 -0.00146
Li16 -0.00349 0.00671 -0.00260
Li17 0.01242 -0.00271 0.00699
Li18 -0.00063 -0.00313 0.00285
Li19 -0.00486 -0.00122 -0.00085
Ag1 -0.00708 -0.00927 -0.00301
Ag2 -0.00722 -0.01888 0.00270
K1 -0.00733 -0.00606 -0.01346
K2 -0.00182 -0.01114 -0.00149
Cl1 -0.00271 0.00137 0.00132
Cl2 0.00109 0.00117 -0.01020
Cl3 0.00025 0.01195 -0.00484
Cl4 -0.00531 -0.01171 -0.00400
Cl5 -0.00901 -0.02526 0.00114
Cl6 0.00069 -0.00973 -0.00236
Cl7 0.00217 0.01041 0.00127
Cl8 0.00127 -0.00333 0.00392
Cl9 -0.01554 -0.06021 0.03041
Cl10 -0.00683 -0.02359 -0.00246
Cl11 -0.00977 0.03406 -0.01159
Cl12 -0.00237 0.00101 0.00213
Cl13 0.00299 0.01294 0.00746
Cl14 -0.01259 -0.07581 -0.02833
Cl15 -0.00312 0.02287 0.00544
Cl16 -0.00362 -0.01134 0.00229
Cl17 0.01526 -0.00624 0.02776
Cl18 0.00614 0.00177 0.00384
Cl19 0.01172 0.01446 -0.00530
Cl20 -0.00209 0.00470 -0.00400
Cl21 0.02287 -0.00931 0.00314
Cl22 0.00541 0.02432 0.00958
Cl23 0.00259 0.01205 -0.00083
Cl24 0.02396 0.02009 0.03058
Cl25 0.00345 0.00178 -0.00223
Cl26 -0.00102 -0.00726 0.00652
Cl27 -0.00016 -0.00635 -0.00262
Cl28 0.00393 0.01594 -0.01557
Cl29 -0.00727 0.00431 0.00392
Cl30 -0.01128 0.00825 0.00289
Cl31 -0.00515 0.00597 -0.00855
Cl32 -0.00470 0.00961 0.01147

strain xz +2%
b1 3×3×3 0.53608040 235.15191855 235.68799895
b2 3×3×3 0.37277101 243.72748487 244.10025588
b3 3×3×3 -0.49012209 224.46292875 223.97280666
stress -0.0908 -0.0412 -0.0138 -0.0147 0.4487 0.0057
Na1 -0.00190 -0.00193 -0.00398
Na2 0.00547 0.00012 -0.00730
Na3 0.01394 -0.00239 -0.02726
Na4 0.00374 0.00268 0.00608
Na5 -0.00010 -0.00016 0.00007
Cu1 0.02071 -0.00731 -0.03716
Cu2 0.01344 -0.01256 -0.04483
Cu3 -0.00726 0.02049 -0.03138
Cu4 0.01966 -0.03019 0.00378
Li1 -0.00050 0.00371 -0.02018
Li2 -0.00176 -0.00246 -0.00300
Li3 0.01256 -0.00506 0.00407
Li4 -0.00664 -0.00028 -0.02622
Li5 0.01684 -0.00369 0.00391
Li6 0.01116 -0.00660 -0.00538
Li7 0.01010 -0.00162 0.00583
Li8 -0.00096 0.00069 -0.00210
Li9 -0.01943 0.00421 0.00877
Li10 -0.00594 0.00055 -0.00340
Li11 -0.01141 0.00138 0.01594
Li12 0.00177 -0.00075 0.00720
Li13 -0.00304 0.00073 -0.00219
Li14 0.00786 -0.00192 -0.00342
Li15 -0.00934 0.00282 -0.00349
Li16 0.04009 -0.00357 -0.01666
Li17 0.00661 -0.00854 0.00631
Li18 0.00335 0.00224 0.00534
Li19 -0.01003 -0.00069 0.00274
Ag1 -0.01545 0.00633 -0.01166
Ag2 -0.00370 0.00004 -0.00393
K1 -0.01281 0.00684 0.01193
K2 0.02321 0.00103 -0.05113
Cl1 0.00443 0.00213 -0.00899
Cl2 0.00206 -0.00059 -0.00026
Cl3 -0.01704 0.00295 -0.00337
Cl4 -0.00347 0.00661 -0.01561
Cl5 -0.01526 0.00448 -0.00638
Cl6 0.00238 -0.00220 -0.00213
Cl7 -0.01455 -0.00289 0.00610
Cl8 0.00443 -0.00454 -0.00060
Cl9 0.01303 0.01186 0.00900
Cl10 0.01354 0.01029 0.02859
Cl11 -0.01613 -0.00145 0.03415
Cl12 0.00548 0.00383 -0.00549
Cl13 0.00575 -0.00143 0.00835
Cl14 -0.00480 0.01301 0.05210
Cl15 -0.01562 0.00816 0.02623
Cl16 -0.00421 0.00557 -0.01114
Cl17 0.02073 -0.02763 0.03350
Cl18 -0.05619 -0.00138 0.08140
Cl19 0.00010 -0.00667 0.01220
Cl20 0.00659 0.00298 -0.02070
Cl21 0.03829 -0.01418 -0.01877
Cl22 0.00274 0.01782 0.02879
Cl23 0.00632 -0.00248 0.01131
Cl24 0.00523 -0.01096 -0.01607
Cl25 -0.00210 -0.00455 -0.00106
Cl26 0.00228 0.00043 0.02680
Cl27 0.01076 0.00338 -0.00316
Cl28 0.00190 -0.00642 -0.01946
Cl29 -0.02406 0.00633 -0.01724
Cl30 -0.02648 0.01307 -0.00296
Cl31 -0.03320 0.00456 -0.00443
Cl32 -0.01316 0.00573 0.02200

strain xz -2%
b1 3×3×3 0.53988896 235.15191855 235.69180751
b2 3×3×3 0.37548845 243.72748487 244.10297332
b3 3×3×3 -0.49475498 224.46292875 223.96817377
stress 0.0414 0.0291 -0.0334 0.0087 -0.4449 -0.0022
Na1 0.00377 0.00120 0.00465
Na2 -0.00508 0.00013 0.00653
Na3 -0.01275 0.00262 0.02570
Na4 -0.00561 -0.00237 -0.00587
Na5 -0.00074 -0.00006 -0.00004
Cu1 -0.01513 0.00730 0.03384
Cu2 -0.01033 0.00905 0.04138
Cu3 0.00903 -0.02177 0.03277
Cu4 -0.02014 0.03121 -0.00815
Li1 0.00268 -0.00450 0.01985
Li2 0.00231 0.00282 0.00046
Li3 -0.01231 0.00495 -0.00690
Li4 0.00871 0.00022 0.02656
Li5 -0.01699 0.00411 -0.00741
Li6 -0.01017 0.00622 0.00283
Li7 -0.01096 0.00201 -0.00991
Li8 0.00102 -0.00030 0.00118
Li9 0.01769 -0.00370 -0.00905
Li10 0.00697 -0.00102 0.00341
Li11 0.00952 -0.00065 -0.01733
Li12 -0.00180 0.00085 -0.00838
Li13 0.00319 -0.00069 0.00340
Li14 -0.00721 0.00143 0.00369
Li15 0.01040 -0.00264 0.00511
Li16 -0.03768 0.00276 0.01591
Li17 -0.00703 0.00867 -0.00706
Li18 -0.00353 -0.00191 -0.00547
Li19 0.00949 0.00100 0.00055
Ag1 0.01667 -0.00612 0.01247
Ag2 0.00348 -0.00182 0.00572
K1 0.01133 -0.00824 -0.00950
K2 -0.02147 0.00002 0.04872
Cl1 -0.00459 -0.00243 0.00860
Cl2 -0.00166 -0.00042 -0.00007
Cl3 0.01630 -0.00309 0.00454
Cl4 0.00383 -0.00748 0.01841
Cl5 0.01327 -0.00510 0.00631
Cl6 -0.00387 0.00272 0.00093
Cl7 0.01125 0.00116 -0.00615
Cl8 -0.00443 0.00448 0.00057
Cl9 -0.01583 -0.01205 -0.00957
Cl10 -0.01756 -0.00976 -0.02842
Cl11 0.01263 0.00145 -0.03189
Cl12 -0.00557 -0.00390 0.00484
Cl13 -0.00463 0.00074 -0.00901
Cl14 0.00273 -0.01112 -0.05160
Cl15 0.01607 -0.00733 -0.02352
Cl16 0.00461 -0.00547 0.00953
Cl17 -0.01888 0.02667 -0.03405
Cl18 0.04768 0.00285 -0.07475
Cl19 -0.00006 0.00629 -0.01272
Cl20 -0.00539 0.00027 0.02223
Cl21 -0.03472 0.01269 0.01548
Cl22 -0.00357 -0.01635 -0.02798
Cl23 -0.00692 0.00305 -0.01029
Cl24 -0.00600 0.01111 0.01725
Cl25 0.00228 0.00439 0.00226
Cl26 -0.00260 -0.00029 -0.02493
Cl27 -0.01007 -0.00407 0.00376
Cl28 0.00207 0.00760 0.01876
Cl29 0.02393 -0.00605 0.01983
Cl30 0.02596 -0.01233 0.00567
Cl31 0.03242 -0.00425 0.00553
Cl32 0.01404 -0.00479 -0.01916

strain xy +2%
b1 3×3×3 0.53756737 235.15191855 235.68948592
b2 3×3×3 0.37208859 243.72748487 244.09957346
b3 3×3×3 -0.49217498 224.46292875 223.97075377
stress 0.0148 0.0572 0.0064 -0.0176 0.0070 0.4092
Na1 0.00694 0.01396 0.00290
Na2 -0.00433 -0.00495 0.00040
Na3 0.01250 0.02338 -0.00736
Na4 0.00018 0.00187 -0.00164
Na5 0.00364 -0.00279 -0.00038
Cu1 -0.02553 0.01270 0.02965
Cu2 0.00751 0.02792 -0.00929
Cu3 0.02926 0.05627 0.01973
Cu4 0.01052 0.02163 -0.00678
Li1 0.00915 0.00636 0.00329
Li2 0.00459 0.00912 -0.00158
Li3 0.00371 -0.00181 -0.00161
Li4 0.00963 0.00120 -0.00195
Li5 0.00582 -0.00060 -0.00727
Li6 -0.00048 -0.00706 -0.00733
Li7 -0.00079 -0.00276 -0.00339
Li8 -0.00073 0.00125 -0.00073
Li9 -0.00390 0.00616 0.00297
Li10 -0.00010 -0.00135 0.00018
Li11 -0.00491 -0.00259 -0.00014
Li12 -0.00087 0.00152 -0.00226
Li13 -0.00005 0.00054 0.00594
Li14 0.00019 0.00087 0.00064
Li15 -0.00091 -0.00099 0.00198
Li16 0.00353 -0.00624 0.00100
Li17 0.00631 0.00967 -0.00967
Li18 -0.00194 0.00172 -0.00096
Li19 -0.00143 0.00155 0.00335
Ag1 -0.00187 -0.00967 0.00880
Ag2 -0.00066 -0.00223 0.00618
K1 0.01545 -0.00157 0.00512
K2 -0.00012 0.01583 0.00099
Cl1 0.00509 0.02050 0.00364
Cl2 0.00559 -0.01103 -0.00092
Cl3 -0.00278 -0.01415 -0.00737
Cl4 0.00128 0.00710 0.00551
Cl5 0.00512 0.00268 0.00101
Cl6 -0.00495 0.01351 -0.01035
Cl7 -0.00253 0.00502 -0.00018
Cl8 0.00209 -0.00258 -0.00318
Cl9 -0.01700 -0.03784 0.00650
Cl10 -0.01416 -0.01295 0.00435
Cl11 -0.00654 -0.01511 0.00432
Cl12 0.00413 -0.00287 0.00357
Cl13 0.01452 0.00336 0.00571
Cl14 -0.02123 0.02178 0.00182
Cl15 -0.03463 -0.02248 0.01495
Cl16 0.00970 0.01337 -0.00128
Cl17 -0.01654 -0.01435 -0.01123
Cl18 -0.01360 -0.01084 -0.01457
Cl19 -0.00073 0.00234 -0.00938
Cl20 0.02358 0.00216 -0.00909
Cl21 0.03163 -0.02710 -0.02110
Cl22 -0.00291 -0.00654 -0.00347
Cl23 -0.01086 -0.01116 -0.00842
Cl24 -0.02706 -0.05917 -0.01928
Cl25 0.00382 -0.00088 -0.00429
Cl26 0.00584 -0.00056 0.01175
Cl27 0.00183 -0.00201 0.00295
Cl28 0.01951 -0.01945 -0.00042
Cl29 -0.01123 0.01648 0.00588
Cl30 -0.00748 0.00085 0.01082
Cl31 -0.00551 -0.00591 0.00274
Cl32 -0.01433 -0.00109 0.00823

strain xy -2%
b1 3×3×3 0.53818909 235.15191855 235.69010765
b2 3×3×3 0.37628805 243.72748487 244.10377292
b3 3×3×3 -0.49280880 224.46292875 223.97011995
stress -0.0264 -0.0773 -0.0130 0.0114 -0.0006 -0.4229
Na1 -0.00696 -0.01684 -0.00287
Na2 0.00446 0.00586 0.00118
Na3 -0.01358 -0.02545 0.00708
Na4 -0.00097 -0.00187 0.00347
Na5 -0.00360 0.00248 0.00037
Cu1 0.02195 -0.01434 -0.02972
Cu2 -0.00949 -0.03369 0.00721
Cu3 -0.03367 -0.06457 -0.02315
Cu4 -0.01149 -0.02420 0.00875
Li1 -0.00941 -0.00683 -0.00534
Li2 -0.00375 -0.00908 -0.00082
Li3 -0.00350 0.00179 -0.00042
Li4 -0.01063 -0.00162 0.00029
Li5 -0.00560 0.00112 0.00510
Li6 0.00020 0.00734 0.00577
Li7 0.00015 0.00347 0.00036
Li8 0.00097 -0.00086 -0.00091
Li9 0.00412 -0.00570 -0.00470
Li10 0.00028 0.00111 -0.00110
Li11 0.00437 0.00302 -0.00009
Li12 0.00139 -0.00159 0.00135
Li13 -0.00071 -0.00070 -0.00553
Li14 0.00006 -0.00124 -0.00024
Li15 0.00145 0.00146 -0.00162
Li16 -0.00271 0.00629 0.00022
Li17 -0.00620 -0.00994 0.01045
Li18 0.00190 -0.00191 0.00147
Li19 0.00120 -0.00138 -0.00112
Ag1 0.00147 0.00943 -0.00850
Ag2 0.00114 0.00255 -0.00428
K1 -0.01543 0.00027 -0.00485
K2 0.00014 -0.01766 -0.00024
Cl1 -0.00633 -0.02049 -0.00363
Cl2 -0.00581 0.01042 0.00106
Cl3 0.00147 0.01372 0.00624
Cl4 -0.00212 -0.00725 -0.00475
Cl5 -0.00373 -0.00351 -0.00339
Cl6 0.00422 -0.01389 0.00981
Cl7 0.00183 -0.00715 -0.00163
Cl8 -0.00222 0.00203 0.00314
Cl9 0.01786 0.03890 -0.00760
Cl10 0.01531 0.01230 -0.00687
Cl11 0.00451 0.01546 -0.00559
Cl12 -0.00404 0.00315 -0.00348
Cl13 -0.01456 -0.00181 -0.00518
Cl14 0.02076 -0.01871 -0.00292
Cl15 0.03862 0.02779 -0.01183
Cl16 -0.00824 -0.01294 -0.00102
Cl17 0.01844 0.01506 0.01485
Cl18 0.01562 0.01427 0.01381
Cl19 -0.00041 -0.00240 0.01118
Cl20 -0.02405 0.00045 0.00966
Cl21 -0.03000 0.02712 0.02046
Cl22 0.00236 0.00792 0.00466
Cl23 0.01229 0.01171 0.01194
Cl24 0.03297 0.06591 0.02158
Cl25 -0.00437 0.00087 0.00576
Cl26 -0.00620 0.00072 -0.00938
Cl27 -0.00181 0.00219 -0.00242
Cl28 -0.02100 0.02188 0.00209
Cl29 0.01198 -0.01604 -0.00451
Cl30 0.00779 -0.00088 -0.00937
Cl31 0.00541 0.00576 -0.00289
Cl32 0.01594 0.00070 -0.00732
```

A change of one cycle is a polarisation of one electron's charge times that vector over the volume. For the strain zz the phases change by 0.00398, -0.00120, 0.00067 over 2%. Multiplying by the unstrained vectors, dividing by 1193.00 Å³ and by the strain, and taking 1 e/Å² as 16.022 C/m² gives 0.025, -0.006, 0.005 C/m² along x, y and z. Here and below a 3×6 matrix has the polarisation along x, y and z as rows and the strains xx, yy, zz, yz, xz and xy as columns. With the atoms held, and averaged over the symmetry, the piezoelectric tensor e in C/m² is:

```
-0.002  -0.017   0.025   0.001  -0.011  -0.005
-0.004   0.007  -0.006   0.000  -0.002  -0.013
-0.008   0.003   0.005  -0.003   0.019   0.003
```

Real atoms don't stay put. The strain's forces on them, Λ, shift them by Φ⁻¹Λ, where Φ is the force constants, and the Born charges turn those shifts into a polarisation. The shifts, in Å for a strain of 1, are the following for one atom of each site, along x, y and z:

| Site | xx | yy | zz | yz | xz | xy |
| --- | --- | --- | --- | --- | --- | --- |
| Na1 | -0.04 0.64 -0.24 | -0.04 -0.03 -0.33 | -0.04 0.68 -1.00 | -0.26 -0.81 0.40 | -0.77 0.03 0.52 | -0.38 0.40 0.12 |
| Na2 | 1.62 -0.24 0.29 | -0.16 -0.13 -0.18 | 0.43 -0.29 0.64 | -0.46 0.37 -0.33 | 0.87 -0.16 0.51 | -0.33 0.20 -0.60 |
| Na3 | 0.52 -0.03 -0.07 | 1.53 -0.30 -0.10 | -3.45 -0.12 -1.40 | -0.49 -0.53 -0.08 | 1.47 -0.59 -0.96 | 1.17 0.72 0.14 |
| Na4 | 0.19 0.08 -0.44 | 0.12 0.20 -0.17 | 0.40 -0.32 -0.35 | 0.10 0.57 0.18 | 0.33 -0.08 0.37 | -0.03 0.20 -0.16 |
| Na5 | -0.01 -0.16 -0.59 | 0.13 0.05 -0.28 | -0.12 -0.04 0.43 | 0.15 -0.14 -0.17 | 0.17 0.19 -0.34 | 0.08 0.16 0.08 |
| Cu1 | -0.66 -0.23 0.28 | -0.13 2.02 0.45 | 0.58 0.04 -0.45 | -0.11 -0.78 0.11 | -0.41 -1.26 0.05 | -0.16 0.39 0.26 |
| Cu2 | -2.13 0.94 1.08 | -0.23 -0.15 -0.20 | -2.37 1.17 -1.94 | 0.12 -0.54 1.54 | -0.53 -0.25 -0.30 | 0.59 -0.32 -0.01 |
| Cu3 | -0.61 0.31 0.88 | -0.82 -0.84 1.22 | 0.24 0.83 -2.26 | 0.40 0.08 -0.17 | -0.80 -0.01 -0.32 | -0.14 0.11 -0.16 |
| Cu4 | -0.08 -0.09 0.26 | 0.10 0.34 -0.32 | 0.38 -0.83 2.34 | -0.16 0.71 -0.07 | 1.33 -0.52 -0.05 | 0.45 0.56 -0.25 |
| Li1 | -1.86 0.97 -1.20 | -0.07 0.85 0.40 | -1.96 0.63 -3.50 | 0.46 -0.60 0.91 | -1.26 0.28 -1.43 | 1.28 0.00 1.03 |
| Li2 | -0.89 0.49 0.42 | 0.09 1.03 0.36 | -0.09 0.44 0.13 | -0.20 -0.46 -0.03 | -0.54 -0.36 -0.05 | 0.68 0.09 0.03 |
| Li3 | -0.37 -0.46 0.08 | 0.12 0.45 -0.31 | 0.71 -0.42 0.42 | -0.17 -0.69 -0.28 | -0.16 -0.55 0.53 | 0.27 0.08 0.16 |
| Li4 | -3.04 0.49 -0.40 | 0.09 0.27 1.01 | -2.14 0.45 -0.05 | -0.49 -0.65 -0.69 | -0.70 -0.23 -2.54 | 0.80 -0.27 0.31 |
| Li5 | -0.96 0.71 1.01 | -0.44 -0.44 -0.27 | 0.45 0.32 -0.39 | -0.49 -0.15 0.22 | 0.48 0.21 -0.14 | 0.49 -0.18 -0.28 |
| Li6 | -1.17 -0.13 0.09 | -0.66 -1.72 -0.13 | 0.02 -0.15 -0.37 | -0.45 -0.36 -0.36 | -0.32 0.20 0.00 | -0.18 -0.25 -0.09 |
| Li7 | -0.67 0.08 1.02 | -0.46 -0.82 0.38 | 0.41 0.00 0.20 | -0.13 -0.65 0.03 | 0.14 0.09 0.31 | -0.29 -0.26 -0.05 |
| Li8 | 0.00 0.11 -0.47 | 0.34 0.18 0.74 | 0.03 0.26 -0.05 | -0.12 -0.50 -0.28 | -0.75 0.30 -0.68 | 0.00 -0.26 0.17 |
| Li9 | 1.86 -0.36 -1.66 | 0.87 -0.11 -0.32 | 0.23 -0.32 0.04 | 0.06 -0.27 -0.20 | -1.68 0.20 0.53 | -0.27 0.35 0.34 |
| Li10 | 0.04 -0.07 0.46 | 0.01 0.03 0.78 | -0.54 -0.16 0.30 | 0.20 -0.21 -0.08 | -0.22 -0.05 -0.51 | -0.02 -0.18 -0.02 |
| Li11 | 0.80 -0.97 0.54 | 0.15 -0.96 0.36 | 0.89 -0.64 2.69 | 0.26 0.52 -0.24 | 0.68 0.38 0.72 | -0.35 -0.04 0.18 |
| Li12 | 0.18 0.07 0.39 | -0.07 0.43 -0.21 | 0.52 0.25 0.38 | 0.23 -0.09 -0.02 | 0.37 0.22 -0.37 | -0.06 0.11 -0.07 |
| Li13 | 0.70 0.10 -1.02 | 0.23 0.02 0.45 | -0.40 0.09 -0.94 | 0.32 0.05 0.32 | -0.22 0.00 -0.86 | -0.21 0.10 0.56 |
| Li14 | 0.03 0.18 0.08 | 0.14 0.28 -0.08 | -0.33 -0.30 0.64 | 0.18 0.47 0.00 | 0.30 0.27 -0.47 | -0.04 0.02 0.12 |
| Li15 | 0.41 -0.48 -0.18 | 0.01 -0.44 0.22 | 0.46 -0.03 -0.29 | 0.24 0.02 0.23 | -0.04 0.28 -0.35 | -0.07 -0.04 0.17 |
| Li16 | -0.70 -0.46 0.92 | -0.31 -1.30 -0.42 | -0.82 -0.47 1.78 | 0.43 0.23 -0.07 | 2.33 0.65 -1.24 | -0.13 -0.39 0.09 |
| Li17 | 0.15 -0.28 -0.73 | 0.75 -0.04 0.67 | 0.90 -1.30 4.35 | -0.76 1.29 -1.53 | -0.05 0.64 -1.62 | 0.11 0.20 -0.33 |
| Li18 | 1.23 0.00 0.02 | 0.64 0.37 -0.15 | -0.01 0.03 0.58 | 0.07 0.48 -0.24 | 0.21 0.31 0.06 | -0.03 0.15 -0.10 |
| Li19 | 0.78 -0.22 -1.66 | 0.73 -0.18 -0.38 | 0.82 -0.04 -0.33 | -0.01 0.52 0.03 | -0.48 0.22 0.05 | 0.07 0.13 0.22 |
| Ag1 | 0.42 -0.68 -0.35 | -0.44 -1.85 -0.02 | -0.21 0.34 0.16 | 0.05 0.80 -0.15 | -0.61 0.85 0.09 | -0.21 -0.87 -0.23 |
| Ag2 | 0.19 0.38 -0.21 | 0.28 -0.11 0.88 | 0.69 -0.11 -0.49 | -0.22 0.51 0.13 | 0.23 -0.12 -0.65 | 0.09 0.14 0.41 |
| K1 | 0.16 -0.42 -0.37 | 0.59 -0.93 -0.06 | 0.67 0.19 -0.12 | -0.08 0.50 0.48 | -0.32 0.46 0.66 | 1.14 -0.50 0.34 |
| K2 | -0.75 0.36 0.16 | 0.60 -0.57 0.08 | -2.38 0.26 -0.39 | 0.70 0.98 -0.06 | 0.32 -0.77 -0.95 | 0.10 0.53 0.16 |
| Cl1 | 0.82 0.62 0.45 | 0.43 -0.19 -0.24 | -0.54 -0.28 0.63 | 0.29 0.48 -0.44 | 0.74 -0.02 -0.42 | 0.04 0.51 -0.22 |
| Cl2 | 0.72 0.09 -0.44 | 0.05 -0.25 -0.43 | 0.05 0.24 0.39 | 0.03 -0.02 0.17 | -0.13 0.27 0.63 | 0.00 -0.11 -0.18 |
| Cl3 | 0.95 -0.13 -1.02 | -0.10 -0.21 -0.52 | 0.25 -0.15 0.99 | 0.00 0.44 0.04 | 0.02 0.00 0.49 | 0.04 -0.13 -0.16 |
| Cl4 | -0.49 0.60 -0.35 | -0.10 0.43 0.23 | -0.21 0.38 -0.21 | -0.01 -0.10 -0.15 | -0.51 0.09 -0.54 | 0.08 -0.28 0.16 |
| Cl5 | 1.20 0.13 -0.40 | 0.34 0.41 0.39 | -0.50 -0.27 0.53 | 0.41 1.30 0.02 | 0.23 0.74 -0.03 | 0.22 0.44 0.43 |
| Cl6 | 0.83 -0.31 -0.04 | 0.22 -0.15 -0.27 | -0.25 0.01 1.17 | 0.14 0.63 -0.06 | 0.13 0.56 0.32 | -0.26 0.40 -0.16 |
| Cl7 | 1.13 0.33 -0.45 | 0.26 -0.12 -0.73 | 0.82 0.57 0.74 | -0.11 0.13 0.00 | 0.17 0.08 1.06 | -0.05 0.01 -0.63 |
| Cl8 | 0.32 0.14 0.42 | 0.05 0.49 0.30 | -0.03 -0.10 0.07 | 0.08 -0.10 -0.20 | -0.18 0.06 0.23 | -0.01 -0.14 -0.11 |
| Cl9 | 1.09 -0.43 -0.18 | -0.27 -0.56 0.36 | -0.52 -0.63 2.10 | 0.52 0.95 -0.59 | 1.54 -0.73 -0.38 | -0.12 0.26 -0.12 |
| Cl10 | 0.32 -0.29 0.82 | 0.11 -0.41 0.00 | -0.21 -0.54 1.37 | 0.64 1.24 -0.03 | 0.96 0.74 0.26 | -0.39 -0.19 0.03 |
| Cl11 | 0.80 -0.10 2.24 | -1.28 0.19 -1.01 | -0.11 0.98 -2.60 | 0.70 -0.11 1.87 | 2.19 -0.43 2.87 | -0.82 -0.20 -0.52 |
| Cl12 | 0.17 -0.14 0.43 | 0.29 0.19 0.36 | -0.21 -0.34 0.97 | 0.17 0.39 -0.36 | 0.06 0.33 -0.50 | 0.19 0.00 0.09 |
| Cl13 | -1.25 0.70 0.38 | 0.03 0.05 0.49 | -1.13 -0.22 -0.29 | 0.20 -0.92 -0.08 | 0.55 -0.29 -0.23 | 0.29 0.46 0.14 |
| Cl14 | 0.04 0.27 -1.22 | -0.54 1.42 -0.18 | 0.75 0.78 -0.84 | 0.00 1.06 0.57 | -0.79 -0.67 2.36 | -0.95 0.79 0.10 |
| Cl15 | -0.51 -0.98 -0.21 | -0.46 -1.29 0.09 | 0.73 -0.05 -0.84 | -0.08 -1.11 0.19 | -0.51 0.23 0.03 | -0.62 -0.70 0.38 |
| Cl16 | 0.11 -0.08 -0.56 | 1.07 -0.04 -0.27 | -0.69 -0.02 -0.16 | 0.34 0.53 0.12 | 0.10 0.19 -0.38 | 0.16 0.29 -0.02 |
| Cl17 | -0.62 -1.31 1.22 | -0.26 -0.71 0.26 | -0.05 -0.40 -0.43 | -0.39 -0.70 -0.03 | -0.03 -0.87 0.73 | -0.53 -0.01 -0.35 |
| Cl18 | 1.53 -0.30 0.65 | -0.93 0.30 -0.71 | 4.17 -0.35 1.07 | -1.08 -0.48 -0.70 | 0.21 -0.69 1.69 | -1.54 0.39 -0.92 |
| Cl19 | -0.69 0.48 -0.10 | -0.74 0.85 0.19 | -0.16 0.99 -0.12 | -0.72 -0.99 0.47 | -0.60 -0.18 0.70 | -0.25 -0.30 -0.21 |
| Cl20 | 0.01 0.07 -0.35 | -0.17 -0.07 -0.77 | -0.93 -0.55 -1.80 | 0.13 0.36 0.07 | 0.28 -0.03 -0.56 | 0.05 0.31 -0.28 |
| Cl21 | -1.74 0.20 2.39 | -0.91 1.23 1.72 | 0.53 -0.25 0.46 | -0.54 -0.58 -0.39 | 0.04 -0.24 -1.10 | 0.02 -0.64 -0.21 |
| Cl22 | -0.45 0.75 0.33 | -0.50 0.85 0.23 | 1.18 0.29 -0.71 | -0.16 -1.01 -0.10 | -0.44 -0.28 0.69 | 0.29 -0.62 0.35 |
| Cl23 | -0.26 -0.28 0.57 | -0.41 0.16 -0.28 | 0.61 -0.09 0.80 | -0.26 -0.72 -0.10 | -0.23 0.08 0.85 | -0.02 -0.31 -0.32 |
| Cl24 | 0.81 -1.08 0.17 | -0.63 -0.98 -0.61 | 1.24 -1.43 0.99 | -0.22 0.36 -1.28 | 0.37 -0.13 -0.92 | -0.47 -0.53 -0.53 |
| Cl25 | -0.28 0.25 -0.43 | 0.23 0.06 -0.34 | -0.18 0.02 -0.78 | -0.11 -0.31 0.47 | -0.32 0.10 -0.23 | 0.35 -0.02 0.03 |
| Cl26 | -0.46 0.22 -0.17 | -0.16 0.08 -0.54 | 0.91 0.25 -1.23 | -0.22 -0.34 0.54 | -0.52 -0.16 0.78 | -0.04 -0.23 0.02 |
| Cl27 | -0.34 -0.13 0.62 | 0.06 -0.25 0.18 | 0.08 0.06 0.25 | 0.07 0.11 -0.03 | -0.13 0.28 0.29 | -0.04 -0.13 0.11 |
| Cl28 | -0.91 1.15 -0.57 | -0.07 1.99 -0.54 | 0.00 1.01 -1.48 | -0.12 -0.39 0.60 | -0.83 -0.73 -0.32 | 0.57 -0.34 -0.11 |
| Cl29 | 0.90 -0.47 -1.00 | 0.59 0.23 -0.44 | -0.32 -0.23 -0.27 | 0.38 -0.04 -0.14 | -0.46 0.19 0.19 | -0.35 0.46 0.23 |
| Cl30 | 0.19 -0.25 -0.45 | -0.01 0.51 -0.08 | 0.15 0.15 0.08 | 0.16 -0.32 -0.01 | -0.50 0.16 -0.10 | -0.17 -0.24 0.25 |
| Cl31 | 0.21 -0.01 -0.61 | 0.04 0.08 -0.41 | 0.14 0.07 0.00 | 0.27 0.27 0.40 | -0.15 0.43 0.44 | -0.24 -0.24 -0.09 |
| Cl32 | 0.49 -0.35 -0.53 | 0.12 0.13 -0.48 | 0.49 -0.34 -1.63 | 0.11 -0.67 -0.38 | -0.64 0.10 0.51 | 0.18 -0.04 0.29 |

They add this to e, in C/m²:

```
-0.128   0.103  -0.172  -0.014  -0.021   0.127
 0.013  -0.147   0.007   0.029   0.029   0.033
-0.038   0.126   0.033  -0.019  -0.284   0.074
```

So the whole tensor is:

```
-0.131   0.086  -0.147  -0.013  -0.032   0.122
 0.009  -0.140   0.001   0.029   0.027   0.020
-0.047   0.129   0.038  -0.022  -0.265   0.077
```

Its largest entry has a size of 0.27 ± 0.01 C/m². Worked out again, it changes by 0.001 with every frequency raised by 0.08%, as the tests moved the first frozen mode, with its noise added in quadrature; by 0.001 with the Born charges raised by the program's estimate of their error. In quadrature those give 0.001. With the field's response in HSE06 instead it is 0.27 C/m², which the error bar leaves out.

The same shifts lower the elastic constants by ΛᵀΦ⁻¹Λ/V, from a mean of 66.5 GPa for C₁₁, C₂₂ and C₃₃ with the atoms held to 54.6. At zero field, in GPa, they are:

```
51.0  20.1  20.5   0.1  -1.5   1.9
20.1  64.6  22.8   1.4  -0.4   2.1
20.5  22.8  48.1   1.8   0.4   2.2
 0.1   1.4   1.8  16.5  -0.9  -1.3
-1.5  -0.4   0.4  -0.9  15.2   0.1
 1.9   2.1   2.2  -1.3   0.1  17.7
```

The response to a stress is d = e C⁻¹, in pC/N:

```
 -2.66    3.24   -3.77   -0.21   -2.28    7.28
  0.98   -2.83    0.78    2.10    1.89    1.41
 -2.91    2.37    0.96   -2.31  -17.92    4.21
```

Over all directions, the largest longitudinal coefficient, the charge on two faces for a force across them, is 10.5 ± 0.1 pC/N, along (-0.69, 0.13, -0.71). Worked out again, it changes by 0.06 with every frequency raised by 0.08%, as the tests moved the first frozen mode, with its noise added in quadrature; by 0.03 with the Born charges raised by the program's estimate of their error. In quadrature those give 0.07. With the field's response in HSE06 instead it is 10.7 pC/N, which the error bar leaves out. The strained cells' mesh, cutoff and step weren't tested, and aren't in these error bars. In Kelvin's form, which doubles the shear constants, the lowest eigenvalue of the elastic constants is 26.3 GPa.

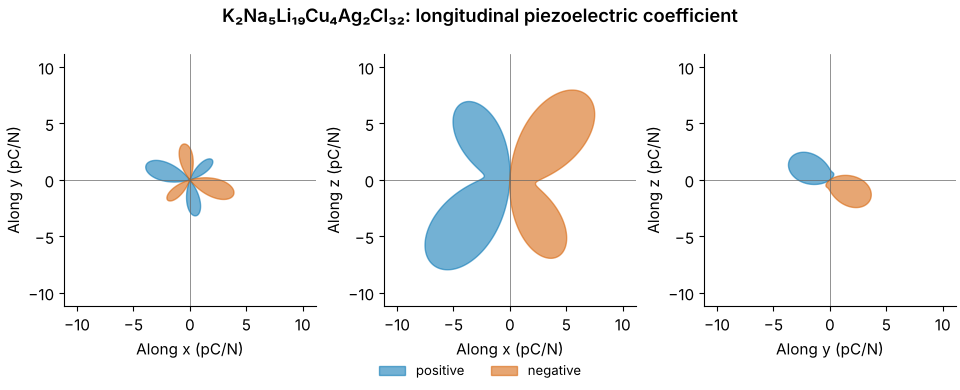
The longitudinal piezoelectric coefficient of ordering F2-210 (P1) in the three Cartesian planes. The distance from the centre is its size along that direction, and the colour its sign. A plane that looks empty has almost none.

#### Polarisation

The point group 1 is polar. A polarisation has a meaning only against a non-polar reference, and the nearest centrosymmetric arrangement that was found in this cell needs an atom to move by 2.07 Å, so none is given.

#### Second harmonics

Third-order perturbation theory in r²SCAN gives the electrons' static second-order susceptibility, half of which is the second-harmonic tensor. In pm/V, with the harmonic's polarisation as rows and the pump's pairs xx, yy, zz, yz, xz and xy as columns, it returned the susceptibility:

```
 0.7286  -1.1846   1.7816   0.2585  -1.0453  -1.0419
-1.0419   1.3596  -0.0106   0.0050   0.2585  -1.1846
-1.0453   0.0050  -0.1401  -0.0106   1.7816   0.2585
```

Halved and averaged over the symmetry, that is:

```
 0.364  -0.592   0.891   0.129  -0.523  -0.521
-0.521   0.680  -0.005   0.002   0.129  -0.592
-0.523   0.002  -0.070  -0.005   0.891   0.129
```

The largest static second-harmonic coefficient is d₁₃ = 0.8908 ± 0.0011 pm/V, and the root mean square for a powder is 0.858. That error bar is the program's own estimate, and leaves out the cutoff and the relaxation's tolerance, which can matter more. These are the limits at long wavelength. The indices' dispersion, which decides whether the phases can be matched, isn't included.

### Ordering F2-1 (P1)

#### Strained cells

The point group 1 has no inversion centre, so a strain can polarise the crystal. The relaxed cell was strained in each of the six ways, in both senses, with the atoms held at their fractional places. Each cell gave its polarisation as a Berry phase, its stress and its forces, in r²SCAN+rVV10 in our DFT code, on a mesh of 3×3×3 k-points. Shears are engineering strains, and a positive stress is a tension. The phases are along the cell's three vectors, in cycles, and only their changes mean anything. For each cell our DFT code printed the axis, the mesh, and the electronic, ionic and total phases, and returned the stress in GPa, as xx, yy, zz, yz, xz and xy, and the forces in eV/Å:

```
strain xx +1%
b1 3×3×3 0.00401173 225.69087573 225.69488746
b2 3×3×3 -0.19982245 228.34577569 228.14595323
b3 3×3×3 0.31808360 263.56024045 263.87832406
stress 0.5739 0.2293 0.2278 0.0046 -0.0314 0.0061
Li1 0.01158 -0.00318 -0.01135
Li2 0.00257 -0.00194 -0.00462
Li3 -0.00036 -0.00018 -0.00557
Li4 0.01004 -0.00190 -0.00688
Li5 -0.00101 0.00113 0.00614
Li6 0.00646 0.00021 -0.00323
Li7 0.00030 0.00035 -0.00165
Li8 -0.01201 0.00496 0.00879
Li9 0.00191 -0.00098 -0.00119
Li10 -0.00275 0.00046 -0.00192
Li11 0.00853 -0.00275 -0.00537
Li12 -0.00247 -0.00005 -0.00069
Li13 -0.00153 -0.00046 0.00272
Li14 -0.00084 0.00003 0.00472
Li15 -0.00159 0.00012 0.00460
Li16 -0.00753 0.00211 -0.00213
Li17 -0.00595 0.00108 0.00113
Li18 -0.00478 0.00442 0.00247
Li19 -0.00977 0.00353 0.00699
Na1 -0.00576 0.00049 0.00266
Na2 0.00068 -0.00215 -0.00130
Na3 -0.00426 0.00157 0.00037
Na4 0.00684 -0.00306 0.00181
Na5 0.00573 -0.00117 -0.00217
Cl1 0.03450 -0.00682 -0.02882
Cl2 -0.00084 -0.01165 -0.00175
Cl3 -0.01270 0.01103 -0.00095
Cl4 -0.00705 0.00132 -0.01252
Cl5 0.00249 -0.00082 -0.00310
Cl6 -0.00980 -0.00941 -0.00487
Cl7 0.00353 -0.00257 0.00759
Cl8 0.00173 -0.00289 -0.00366
Cl9 0.01133 -0.00473 -0.00185
Cl10 -0.01255 -0.02546 0.01917
Cl11 -0.01245 0.00136 0.00817
Cl12 0.00084 -0.00040 -0.00554
Cl13 0.00408 -0.00261 0.00147
Cl14 -0.07480 0.02824 0.03985
Cl15 -0.00276 0.00027 0.00137
Cl16 -0.00323 -0.01882 -0.00422
Cl17 -0.00506 0.00268 0.00128
Cl18 0.00463 0.00062 -0.00174
Cl19 0.00160 0.00179 0.00136
Cl20 -0.00173 -0.00048 0.00433
Cl21 0.00647 -0.00051 -0.00839
Cl22 -0.00115 0.00036 -0.00289
Cl23 0.00633 0.00309 -0.00434
Cl24 0.00956 -0.00451 0.02209
Cl25 0.01092 -0.00339 0.00590
Cl26 0.00907 -0.00137 -0.00497
Cl27 -0.01139 0.00960 0.00073
Cl28 -0.00612 0.00140 0.00724
Cl29 0.00380 -0.00163 -0.00049
Cl30 0.02426 -0.00416 -0.01288
Cl31 -0.00400 -0.01464 -0.01768
Cl32 0.00842 -0.00303 -0.00800
K1 0.01204 0.00027 0.00941
K2 0.00076 0.00641 0.00063
Cu1 -0.00015 0.00818 -0.00119
Cu2 -0.00349 0.00984 0.00749
Cu3 0.01663 -0.00859 -0.01629
Cu4 0.00018 0.01835 0.00481
Ag1 0.00222 0.00842 0.00960
Ag2 -0.00018 0.01261 -0.00067

strain xx -1%
b1 3×3×3 0.00381518 225.69087573 225.69469092
b2 3×3×3 -0.19949521 228.34577569 228.14628047
b3 3×3×3 0.31856549 263.56024045 263.87880594
stress -0.6076 -0.2300 -0.2432 -0.0038 0.0388 0.0032
Li1 -0.01280 0.00343 0.01393
Li2 -0.00322 0.00191 0.00601
Li3 0.00051 0.00054 0.00754
Li4 -0.01109 0.00251 0.00814
Li5 0.00081 -0.00095 -0.00623
Li6 -0.00679 -0.00015 0.00260
Li7 -0.00043 -0.00026 0.00323
Li8 0.01263 -0.00450 -0.01078
Li9 -0.00223 0.00090 0.00285
Li10 0.00294 -0.00049 0.00175
Li11 -0.00881 0.00305 0.00481
Li12 0.00220 -0.00022 0.00322
Li13 0.00176 0.00014 -0.00004
Li14 0.00163 -0.00038 -0.00259
Li15 0.00200 0.00069 -0.00347
Li16 0.00753 -0.00196 0.00519
Li17 0.00578 -0.00104 0.00068
Li18 0.00435 -0.00500 -0.00096
Li19 0.00980 -0.00335 -0.00608
Na1 0.00597 -0.00005 -0.00483
Na2 0.00004 0.00161 -0.00005
Na3 0.00516 -0.00240 -0.00127
Na4 -0.00740 0.00326 -0.00429
Na5 -0.00651 0.00180 0.00211
Cl1 -0.03372 0.00590 0.03024
Cl2 -0.00180 0.00924 0.00720
Cl3 0.01312 -0.01352 -0.00014
Cl4 0.00749 -0.00063 0.01292
Cl5 -0.00236 0.00211 0.00295
Cl6 0.00907 0.00836 0.00674
Cl7 -0.00466 0.00285 -0.01086
Cl8 -0.00066 0.00319 0.00514
Cl9 -0.01332 0.00514 0.00141
Cl10 0.01206 0.02421 -0.01971
Cl11 0.01271 -0.00207 -0.01009
Cl12 -0.00151 0.00218 0.00872
Cl13 -0.00453 0.00325 -0.00357
Cl14 0.07886 -0.03083 -0.04324
Cl15 0.00262 -0.00021 -0.00314
Cl16 0.00338 0.01890 0.00417
Cl17 0.00535 -0.00268 -0.00269
Cl18 -0.00515 -0.00078 -0.00113
Cl19 -0.00101 -0.00201 -0.00330
Cl20 0.00207 0.00061 -0.00701
Cl21 -0.00655 0.00065 0.00800
Cl22 0.00116 -0.00077 0.00265
Cl23 -0.00687 -0.00327 0.00508
Cl24 -0.01060 0.00510 -0.02602
Cl25 -0.00987 0.00309 -0.00595
Cl26 -0.00940 0.00139 0.00483
Cl27 0.01222 -0.01019 0.00007
Cl28 0.00616 -0.00133 -0.00906
Cl29 -0.00348 0.00407 0.00380
Cl30 -0.02709 0.00491 0.01608
Cl31 0.00457 0.01410 0.01927
Cl32 -0.00892 0.00292 0.00813
K1 -0.01101 -0.00062 -0.01042
K2 -0.00203 -0.00639 -0.00222
Cu1 -0.00358 -0.00920 -0.00175
Cu2 0.00769 -0.01047 -0.01180
Cu3 -0.01873 0.01114 0.01938
Cu4 0.00343 -0.01939 -0.00485
Ag1 -0.00039 -0.00564 -0.01044
Ag2 0.00145 -0.01241 -0.00082

strain yy +1%
b1 3×3×3 0.00205210 225.69087573 225.69292784
b2 3×3×3 -0.19916797 228.34577569 228.14660772
b3 3×3×3 0.31841599 263.56024045 263.87865644
stress 0.2264 0.7317 0.2394 0.0159 -0.0170 0.0390
Li1 0.00042 -0.00136 0.00203
Li2 0.00010 0.00149 0.00079
Li3 -0.00033 0.00161 0.00037
Li4 0.00201 -0.00074 -0.00096
Li5 -0.00141 -0.00248 -0.00006
Li6 0.00169 0.00439 -0.00098
Li7 -0.00027 -0.00057 0.00064
Li8 -0.00132 -0.01392 -0.00402
Li9 0.00025 -0.00154 -0.00043
Li10 -0.00036 0.00007 0.00074
Li11 0.00025 -0.00135 -0.00127
Li12 -0.00208 0.00008 0.00207
Li13 -0.00004 0.00371 0.00371
Li14 0.00485 0.00102 0.00327
Li15 -0.00189 -0.01489 0.00275
Li16 -0.00038 0.00147 0.00393
Li17 -0.00221 -0.00189 0.00357
Li18 0.00330 0.01258 0.00209
Li19 -0.00054 0.00017 -0.00046
Na1 0.00143 0.00749 0.00226
Na2 0.00072 0.00918 0.00700
Na3 0.00674 -0.00153 -0.00350
Na4 -0.00314 -0.00453 0.00612
Na5 0.00053 0.00136 -0.00591
Cl1 -0.00232 0.02795 -0.00833
Cl2 -0.01700 -0.05481 0.00772
Cl3 0.00258 0.03036 0.00340
Cl4 -0.00852 0.00384 -0.01958
Cl5 -0.00932 0.07383 0.00490
Cl6 0.01090 -0.01885 -0.01963
Cl7 -0.00822 0.00245 0.01905
Cl8 -0.00289 0.00261 -0.00361
Cl9 -0.00101 0.00001 0.02016
Cl10 -0.01449 -0.05330 0.01228
Cl11 0.00837 0.00054 0.01982
Cl12 0.02161 0.05163 -0.03580
Cl13 0.00154 0.00474 -0.00792
Cl14 -0.02409 0.01479 0.00956
Cl15 -0.00103 0.00243 0.00216
Cl16 -0.01631 -0.00818 0.00687
Cl17 0.00103 -0.00155 0.00002
Cl18 -0.00113 -0.00483 -0.00480
Cl19 0.00371 -0.00784 0.00222
Cl20 -0.00138 0.00166 -0.00917
Cl21 -0.00066 -0.00368 0.00124
Cl22 0.00079 -0.00020 -0.00259
Cl23 0.00278 -0.01020 0.00599
Cl24 -0.00623 0.00263 -0.00420
Cl25 -0.00736 -0.00010 0.00002
Cl26 0.00606 -0.00080 -0.00246
Cl27 0.00503 -0.00563 -0.00592
Cl28 -0.00144 -0.00243 0.00195
Cl29 0.01051 0.07087 0.03228
Cl30 0.02300 0.00524 -0.00254
Cl31 -0.03086 -0.05429 -0.01718
Cl32 0.00095 0.00467 -0.01039
K1 0.00844 -0.00164 -0.00031
K2 0.00124 -0.00802 0.00048
Cu1 0.01353 0.00117 0.02217
Cu2 0.00311 -0.01289 -0.01289
Cu3 0.00851 -0.00276 0.00063
Cu4 -0.00320 -0.02076 -0.00174
Ag1 0.01610 -0.01115 -0.01025
Ag2 -0.00066 -0.01732 -0.01735

strain yy -1%
b1 3×3×3 0.00569931 225.69087573 225.69657505
b2 3×3×3 -0.20012112 228.34577569 228.14565457
b3 3×3×3 0.31827043 263.56024045 263.87851088
stress -0.2332 -0.8071 -0.2476 -0.0170 0.0173 -0.0530
Li1 -0.00045 0.00109 -0.00061
Li2 -0.00051 -0.00170 0.00017
Li3 0.00045 -0.00121 0.00127
Li4 -0.00194 0.00124 0.00142
Li5 0.00130 0.00288 0.00012
Li6 -0.00194 -0.00501 0.00003
Li7 0.00030 0.00077 0.00087
Li8 0.00134 0.01615 0.00282
Li9 -0.00045 0.00167 0.00218
Li10 0.00026 0.00001 -0.00098
Li11 0.00007 0.00122 0.00005
Li12 0.00199 -0.00030 0.00026
Li13 0.00015 -0.00427 -0.00118
Li14 -0.00420 -0.00194 -0.00086
Li15 0.00300 0.01722 -0.00134
Li16 0.00026 -0.00109 -0.00110
Li17 0.00165 0.00253 -0.00172
Li18 -0.00473 -0.01471 -0.00012
Li19 -0.00004 0.00010 0.00184
Na1 -0.00201 -0.00776 -0.00463
Na2 0.00071 -0.01079 -0.00981
Na3 -0.00667 0.00178 0.00334
Na4 0.00357 0.00413 -0.00977
Na5 -0.00102 -0.00088 0.00711
Cl1 0.00665 -0.03439 0.00768
Cl2 0.01802 0.05910 -0.00417
Cl3 -0.00279 -0.03720 -0.00578
Cl4 0.00796 -0.00297 0.01936
Cl5 0.00973 -0.08293 -0.00622
Cl6 -0.01153 0.01925 0.02172
Cl7 0.00811 -0.00241 -0.02294
Cl8 0.00336 -0.00261 0.00583
Cl9 0.00009 -0.00003 -0.02198
Cl10 0.01826 0.05744 -0.01150
Cl11 -0.00917 -0.00121 -0.02206
Cl12 -0.02471 -0.05829 0.04312
Cl13 -0.00224 -0.00481 0.00624
Cl14 0.02314 -0.01467 -0.00988
Cl15 0.00054 -0.00264 -0.00401
Cl16 0.01766 0.00908 -0.00889
Cl17 -0.00113 0.00163 -0.00127
Cl18 0.00112 0.00557 0.00196
Cl19 -0.00299 0.00818 -0.00382
Cl20 0.00190 -0.00210 0.00737
Cl21 0.00094 0.00388 -0.00221
Cl22 -0.00093 0.00008 0.00247
Cl23 -0.00320 0.01116 -0.00579
Cl24 0.00572 -0.00191 0.00158
Cl25 0.00784 -0.00010 0.00091
Cl26 -0.00638 0.00059 0.00224
Cl27 -0.00540 0.00670 0.00794
Cl28 0.00125 0.00293 -0.00319
Cl29 -0.01120 -0.07797 -0.03406
Cl30 -0.02368 -0.00623 0.00398
Cl31 0.03528 0.05734 0.02183
Cl32 -0.00102 -0.00549 0.01028
K1 -0.00739 0.00203 -0.00112
K2 -0.00273 0.00927 -0.00315
Cu1 -0.01932 0.00151 -0.03121
Cu2 -0.00282 0.01425 0.01713
Cu3 -0.00820 0.00204 0.00009
Cu4 0.00373 0.02593 0.00293
Ag1 -0.01770 0.01731 0.01124
Ag2 0.00214 0.02153 0.01801

strain zz +1%
b1 3×3×3 0.00631839 225.69087573 225.69719412
b2 3×3×3 -0.20018869 228.34577569 228.14558699
b3 3×3×3 0.31882703 263.56024045 263.87906748
stress 0.2286 0.2444 0.6091 0.0027 -0.0055 0.0035
Li1 0.00210 -0.00114 -0.01155
Li2 -0.00130 -0.00029 -0.00412
Li3 -0.00499 0.00152 -0.00511
Li4 -0.00105 0.00091 0.00189
Li5 0.00361 0.00045 0.00356
Li6 0.01095 -0.00351 0.01390
Li7 0.00109 0.00041 0.00208
Li8 -0.00265 0.00323 0.01730
Li9 0.00295 -0.00045 0.00504
Li10 -0.00344 0.00052 0.00086
Li11 0.00867 -0.00278 0.00864
Li12 -0.00511 -0.00073 -0.00867
Li13 -0.00414 -0.00021 -0.00642
Li14 -0.00062 0.00189 0.00188
Li15 0.00130 -0.00308 -0.00256
Li16 -0.00587 0.00402 -0.01471
Li17 -0.00843 0.00042 -0.01528
Li18 -0.00361 0.00354 -0.00382
Li19 -0.00194 0.00119 0.00403
Na1 0.00053 0.00147 0.00621
Na2 -0.00149 0.00239 0.00490
Na3 -0.00020 -0.00061 -0.00314
Na4 -0.00366 -0.00035 0.00369
Na5 -0.00382 -0.00165 -0.00442
Cl1 0.05077 0.00800 -0.05298
Cl2 0.00372 -0.02288 -0.00548
Cl3 0.00069 0.01978 -0.01705
Cl4 -0.01715 0.00629 -0.00343
Cl5 0.00970 0.00604 -0.00496
Cl6 0.00280 -0.02192 0.00327
Cl7 0.00866 -0.00456 0.01484
Cl8 0.00753 -0.00248 0.01634
Cl9 0.00777 -0.00184 -0.01207
Cl10 0.01001 -0.01992 0.03770
Cl11 0.00880 -0.00287 0.00606
Cl12 0.01791 0.02010 -0.00197
Cl13 -0.00021 0.00296 0.00301
Cl14 -0.01753 0.00637 0.01561
Cl15 0.00376 -0.00108 0.00064
Cl16 0.00070 -0.02138 0.00957
Cl17 -0.00073 0.00024 -0.00152
Cl18 0.00024 -0.00290 0.00358
Cl19 -0.00719 0.00285 -0.00679
Cl20 0.00133 -0.00012 -0.00750
Cl21 -0.00044 -0.00112 0.00775
Cl22 -0.00290 0.00090 -0.00195
Cl23 -0.00547 0.00092 0.00681
Cl24 0.01806 -0.00292 0.01886
Cl25 0.01465 0.00137 0.01261
Cl26 -0.00098 0.00123 0.00705
Cl27 -0.01177 0.00267 0.01866
Cl28 0.00432 0.00032 0.00213
Cl29 0.00581 0.03140 -0.00520
Cl30 0.00165 -0.00578 -0.00495
Cl31 -0.00910 -0.02983 -0.00870
Cl32 -0.00549 0.00131 0.01351
K1 -0.01704 0.00318 -0.00379
K2 -0.00489 0.00852 -0.00637
Cu1 -0.00921 -0.00766 -0.02294
Cu2 0.00741 -0.00672 0.01241
Cu3 -0.03409 0.00728 0.01185
Cu4 0.00174 0.00172 -0.00954
Ag1 -0.01916 0.00722 -0.02162
Ag2 -0.00361 0.00816 -0.01758

strain zz -1%
b1 3×3×3 0.00153765 225.69087573 225.69241338
b2 3×3×3 -0.19913511 228.34577569 228.14664057
b3 3×3×3 0.31788466 263.56024045 263.87812511
stress -0.2425 -0.2423 -0.6573 0.0005 -0.0029 0.0012
Li1 -0.00227 0.00103 0.01322
Li2 0.00135 0.00004 0.00542
Li3 0.00551 -0.00132 0.00693
Li4 0.00151 -0.00065 -0.00130
Li5 -0.00416 -0.00014 -0.00305
Li6 -0.01215 0.00376 -0.01574
Li7 -0.00106 -0.00036 -0.00069
Li8 0.00265 -0.00226 -0.01795
Li9 -0.00323 0.00041 -0.00375
Li10 0.00377 -0.00061 -0.00070
Li11 -0.00906 0.00312 -0.01035
Li12 0.00552 0.00032 0.01181
Li13 0.00458 -0.00019 0.00923
Li14 0.00111 -0.00227 0.00052
Li15 -0.00075 0.00369 0.00412
Li16 0.00701 -0.00401 0.01891
Li17 0.00882 -0.00055 0.01820
Li18 0.00302 -0.00387 0.00581
Li19 0.00143 -0.00083 -0.00230
Na1 -0.00109 -0.00147 -0.00764
Na2 0.00313 -0.00290 -0.00663
Na3 0.00089 -0.00002 0.00213
Na4 0.00358 0.00001 -0.00526
Na5 0.00383 0.00172 0.00379
Cl1 -0.05271 -0.00902 0.05476
Cl2 -0.00706 0.02138 0.01219
Cl3 -0.00054 -0.02214 0.01822
Cl4 0.01811 -0.00594 0.00220
Cl5 -0.01063 -0.00376 0.00431
Cl6 -0.00610 0.02190 -0.00138
Cl7 -0.01047 0.00541 -0.02111
Cl8 -0.00773 0.00272 -0.01717
Cl9 -0.00967 0.00214 0.01098
Cl10 -0.01270 0.01816 -0.04040
Cl11 -0.01074 0.00310 -0.00908
Cl12 -0.02174 -0.01848 0.00397
Cl13 -0.00015 -0.00239 -0.00549
Cl14 0.01551 -0.00580 -0.01481
Cl15 -0.00453 0.00147 -0.00226
Cl16 -0.00191 0.02181 -0.01167
Cl17 0.00071 -0.00006 0.00039
Cl18 -0.00062 0.00283 -0.00687
Cl19 0.00859 -0.00323 0.00597
Cl20 -0.00145 0.00026 0.00591
Cl21 0.00080 0.00101 -0.00953
Cl22 0.00307 -0.00132 0.00157
Cl23 0.00579 -0.00117 -0.00706
Cl24 -0.02080 0.00361 -0.02277
Cl25 -0.01608 -0.00162 -0.01384
Cl26 0.00134 -0.00134 -0.00831
Cl27 0.01261 -0.00281 -0.01812
Cl28 -0.00522 -0.00033 -0.00332
Cl29 -0.00532 -0.03125 0.00859
Cl30 -0.00075 0.00563 0.00686
Cl31 0.00998 0.03039 0.00885
Cl32 0.00584 -0.00178 -0.01575
K1 0.02055 -0.00413 0.00410
K2 0.00418 -0.00903 0.00489
Cu1 0.00797 0.00706 0.02350
Cu2 -0.00714 0.00755 -0.01591
Cu3 0.04020 -0.00730 -0.01209
Cu4 0.00376 -0.00284 0.01243
Ag1 0.02406 -0.00493 0.02500
Ag2 0.00705 -0.00838 0.01757

strain yz +2%
b1 3×3×3 0.00416568 225.69087573 225.69504141
b2 3×3×3 -0.19993069 228.34577569 228.14584499
b3 3×3×3 0.31817773 263.56024045 263.87841818
stress 0.0050 0.0262 0.0032 0.4224 -0.0139 -0.0112
Li1 0.00606 0.00001 0.00011
Li2 0.00302 -0.00190 0.00126
Li3 0.00318 0.00041 0.00341
Li4 0.00396 -0.00557 0.00146
Li5 -0.00164 -0.00077 -0.00179
Li6 -0.00671 -0.00119 -0.01301
Li7 0.00028 -0.00060 0.00191
Li8 0.00498 -0.00435 0.00283
Li9 -0.00045 -0.00108 0.00185
Li10 -0.00173 -0.00026 0.00287
Li11 0.00705 -0.00140 0.00283
Li12 0.00373 -0.00282 0.00618
Li13 0.00074 0.00020 0.00304
Li14 -0.00157 -0.00256 -0.00018
Li15 -0.00310 -0.00305 -0.00077
Li16 0.00256 -0.00095 0.00639
Li17 0.00189 -0.00238 0.00762
Li18 -0.00211 -0.00651 0.00365
Li19 -0.00432 -0.00090 0.00059
Na1 -0.00641 0.00718 0.00504
Na2 0.01003 0.01583 0.00384
Na3 0.00398 0.00099 0.00085
Na4 -0.00300 0.01751 -0.00346
Na5 -0.00664 -0.00577 -0.00371
Cl1 -0.00197 -0.00343 -0.01202
Cl2 0.00863 0.06640 -0.03130
Cl3 0.00045 0.00436 0.00262
Cl4 0.00739 0.00058 0.00916
Cl5 -0.00689 -0.01137 -0.01056
Cl6 -0.00079 -0.00698 -0.00568
Cl7 0.00021 -0.01962 -0.01288
Cl8 -0.00189 0.00616 -0.00516
Cl9 0.00158 -0.01071 -0.00263
Cl10 -0.01167 -0.00074 -0.02684
Cl11 -0.00247 0.00482 -0.00138
Cl12 -0.00533 -0.04303 0.01937
Cl13 0.00325 -0.01217 0.00045
Cl14 -0.02600 0.01036 0.00592
Cl15 -0.00302 0.00621 -0.00821
Cl16 0.00003 -0.00204 -0.00621
Cl17 -0.00414 0.00210 -0.00256
Cl18 -0.00596 -0.00382 -0.00493
Cl19 0.00610 0.00696 -0.00087
Cl20 -0.01039 -0.01762 -0.00120
Cl21 0.00264 0.00800 -0.00065
Cl22 0.00298 -0.00620 0.00384
Cl23 0.00635 0.01604 -0.00129
Cl24 -0.00288 -0.01109 0.00069
Cl25 0.00505 0.00790 0.00208
Cl26 0.00403 -0.00179 0.00009
Cl27 0.00101 -0.00022 0.00521
Cl28 -0.00142 0.00946 0.00426
Cl29 0.01537 0.07533 0.04555
Cl30 0.01066 0.01542 -0.00732
Cl31 -0.02794 -0.05094 -0.05644
Cl32 -0.00185 -0.01673 0.00847
K1 -0.00227 0.00494 0.01219
K2 0.01072 0.01264 0.01270
Cu1 0.03281 0.09798 0.01711
Cu2 -0.03392 -0.10234 -0.01468
Cu3 0.01414 -0.00689 0.00140
Cu4 0.00373 0.00346 0.00446
Ag1 0.00164 -0.00573 0.01002
Ag2 -0.00174 -0.02569 0.01442

strain yz -2%
b1 3×3×3 0.00365039 225.69087573 225.69452613
b2 3×3×3 -0.19939135 228.34577569 228.14638433
b3 3×3×3 0.31854002 263.56024045 263.87878047
stress -0.0120 -0.0394 -0.0014 -0.4155 0.0058 0.0152
Li1 -0.00645 0.00000 0.00134
Li2 -0.00328 0.00179 -0.00018
Li3 -0.00293 0.00007 -0.00153
Li4 -0.00375 0.00589 -0.00064
Li5 0.00133 0.00080 0.00184
Li6 0.00616 0.00115 0.01210
Li7 -0.00018 0.00059 -0.00037
Li8 -0.00520 0.00518 -0.00330
Li9 0.00028 0.00084 -0.00004
Li10 0.00173 0.00030 -0.00276
Li11 -0.00704 0.00148 -0.00371
Li12 -0.00354 0.00264 -0.00355
Li13 -0.00054 -0.00038 -0.00069
Li14 0.00243 0.00209 0.00267
Li15 0.00372 0.00356 0.00207
Li16 -0.00222 0.00138 -0.00353
Li17 -0.00221 0.00232 -0.00556
Li18 0.00140 0.00624 -0.00211
Li19 0.00377 0.00121 0.00087
Na1 0.00566 -0.00666 -0.00511
Na2 -0.00870 -0.01619 -0.00512
Na3 -0.00373 -0.00139 -0.00201
Na4 0.00274 -0.01765 0.00174
Na5 0.00668 0.00656 0.00334
Cl1 0.00386 0.00176 0.01021
Cl2 -0.00968 -0.06560 0.03541
Cl3 -0.00035 -0.00630 -0.00414
Cl4 -0.00789 0.00023 -0.00786
Cl5 0.00823 0.01171 0.00913
Cl6 -0.00111 0.00584 0.00794
Cl7 -0.00053 0.01894 0.00986
Cl8 0.00165 -0.00610 0.00610
Cl9 -0.00167 0.00991 0.00051
Cl10 0.01095 -0.00137 0.02526
Cl11 0.00236 -0.00540 -0.00063
Cl12 0.00224 0.04072 -0.01512
Cl13 -0.00365 0.01250 -0.00194
Cl14 0.02534 -0.01029 -0.00459
Cl15 0.00256 -0.00626 0.00652
Cl16 0.00112 0.00090 0.00512
Cl17 0.00399 -0.00168 0.00094
Cl18 0.00588 0.00372 0.00229
Cl19 -0.00600 -0.00678 -0.00119
Cl20 0.01094 0.01767 -0.00029
Cl21 -0.00270 -0.00763 -0.00039
Cl22 -0.00309 0.00577 -0.00430
Cl23 -0.00735 -0.01542 0.00131
Cl24 0.00330 0.01062 -0.00212
Cl25 -0.00554 -0.00931 0.00107
Cl26 -0.00460 0.00187 -0.00064
Cl27 -0.00098 0.00052 -0.00424
Cl28 0.00117 -0.00906 -0.00581
Cl29 -0.01656 -0.08009 -0.04375
Cl30 -0.01152 -0.01307 0.00921
Cl31 0.03142 0.05650 0.05684
Cl32 0.00226 0.01640 -0.00930
K1 0.00436 -0.00504 -0.01329
K2 -0.01135 -0.01252 -0.01398
Cu1 -0.03881 -0.10037 -0.02119
Cu2 0.03588 0.10585 0.01223
Cu3 -0.01430 0.00739 0.00025
Cu4 -0.00062 -0.00346 -0.00308
Ag1 0.00033 0.00899 -0.01033
Ag2 0.00433 0.02610 -0.01777

strain xz +2%
b1 3×3×3 0.00296483 225.69087573 225.69384056
b2 3×3×3 -0.20121745 228.34577569 228.14455824
b3 3×3×3 0.32146546 263.56024045 263.88170591
stress -0.0943 -0.0393 -0.0272 -0.0130 0.4581 0.0099
Li1 -0.02361 0.00667 0.00829
Li2 -0.01006 0.00204 -0.00015
Li3 -0.00784 0.00343 -0.00669
Li4 -0.01968 0.00402 -0.00039
Li5 0.01056 -0.00219 0.00787
Li6 -0.00205 -0.00087 0.01498
Li7 -0.00326 0.00122 -0.00043
Li8 0.02680 0.00052 -0.01253
Li9 0.00375 -0.00115 0.00564
Li10 -0.00117 -0.00002 -0.00737
Li11 -0.00649 0.00144 0.01754
Li12 -0.00624 0.00214 -0.00615
Li13 -0.00648 0.00111 0.00049
Li14 0.00507 -0.00233 0.00665
Li15 0.00049 -0.00168 0.00476
Li16 -0.00601 0.00023 -0.02057
Li17 -0.00151 0.00149 -0.01767
Li18 0.00078 -0.00049 -0.00645
Li19 0.01239 -0.00322 -0.00409
Na1 0.01032 -0.00200 -0.00234
Na2 0.00063 0.00457 -0.00621
Na3 0.00168 0.00250 -0.00476
Na4 0.00552 0.00075 -0.00554
Na5 -0.00624 -0.00234 -0.00485
Cl1 -0.06344 -0.00109 0.08603
Cl2 0.00430 0.00539 0.02350
Cl3 -0.00801 -0.00662 -0.00334
Cl4 -0.01572 0.01076 -0.02434
Cl5 -0.00977 0.00423 0.02656
Cl6 -0.00343 0.00072 0.02628
Cl7 -0.01103 -0.00104 0.02865
Cl8 0.00370 0.00080 0.01894
Cl9 -0.01740 0.00116 0.01872
Cl10 0.03810 -0.00982 0.03415
Cl11 0.00790 -0.00544 0.01133
Cl12 0.00107 -0.00398 0.03525
Cl13 0.00196 0.00655 -0.00005
Cl14 0.06380 -0.02471 -0.03010
Cl15 0.00662 -0.00540 0.00269
Cl16 -0.01633 0.01686 0.02623
Cl17 0.00403 -0.00430 -0.00339
Cl18 -0.00398 -0.00846 0.00353
Cl19 0.00302 0.00664 -0.01697
Cl20 0.00533 -0.00912 0.00341
Cl21 -0.01350 0.00294 -0.00293
Cl22 -0.00732 0.00305 -0.00617
Cl23 -0.01030 0.00548 -0.00550
Cl24 0.01384 -0.00201 0.00278
Cl25 0.01323 0.00648 0.02933
Cl26 -0.00992 0.00436 -0.00167
Cl27 0.01527 -0.00390 -0.02378
Cl28 0.02047 0.00113 0.00390
Cl29 -0.01631 0.01683 0.01838
Cl30 -0.02480 0.00838 0.00116
Cl31 -0.01573 -0.01630 -0.00635
Cl32 -0.02430 -0.00319 -0.00922
K1 0.02479 -0.00380 -0.03956
K2 -0.00325 0.00860 -0.01177
Cu1 -0.00841 0.02236 -0.02811
Cu2 0.02487 -0.03130 0.00294
Cu3 0.01149 -0.00360 -0.03191
Cu4 0.01062 0.00673 -0.02701
Ag1 0.02757 0.00513 -0.05935
Ag2 0.00366 -0.01637 -0.03225

strain xz -2%
b1 3×3×3 0.00500740 225.69087573 225.69588314
b2 3×3×3 -0.19820297 228.34577569 228.14757271
b3 3×3×3 0.31533646 263.56024045 263.87557691
stress 0.0467 0.0294 -0.0221 0.0070 -0.4547 -0.0049
Li1 0.02147 -0.00630 -0.00421
Li2 0.01001 -0.00205 0.00215
Li3 0.00884 -0.00338 0.00991
Li4 0.01959 -0.00364 0.00149
Li5 -0.01133 0.00251 -0.00847
Li6 -0.00031 0.00156 -0.01640
Li7 0.00311 -0.00129 0.00217
Li8 -0.02556 -0.00011 0.00894
Li9 -0.00425 0.00114 -0.00434
Li10 0.00221 -0.00021 0.00769
Li11 0.00467 -0.00060 -0.01885
Li12 0.00708 -0.00262 0.00975
Li13 0.00751 -0.00160 0.00325
Li14 -0.00449 0.00190 -0.00503
Li15 -0.00018 0.00258 -0.00410
Li16 0.00852 -0.00077 0.02553
Li17 0.00266 -0.00182 0.02129
Li18 -0.00075 -0.00028 0.00838
Li19 -0.01222 0.00345 0.00490
Na1 -0.01070 0.00240 -0.00093
Na2 0.00085 -0.00533 0.00392
Na3 0.00024 -0.00355 0.00422
Na4 -0.00596 -0.00053 0.00096
Na5 0.00676 0.00265 0.00410
Cl1 0.05519 0.00054 -0.07664
Cl2 -0.00924 -0.00710 -0.01472
Cl3 0.01014 0.00255 0.00223
Cl4 0.01632 -0.01066 0.02725
Cl5 0.00892 -0.00323 -0.02703
Cl6 0.00130 0.00001 -0.02411
Cl7 0.01060 0.00186 -0.03173
Cl8 -0.00596 -0.00013 -0.01877
Cl9 0.01602 -0.00055 -0.01795
Cl10 -0.03810 0.00916 -0.04017
Cl11 -0.00751 0.00519 -0.01480
Cl12 -0.00443 0.00524 -0.03184
Cl13 -0.00242 -0.00592 -0.00198
Cl14 -0.05904 0.02238 0.02493
Cl15 -0.00685 0.00566 -0.00516
Cl16 0.01659 -0.01428 -0.02566
Cl17 -0.00357 0.00438 0.00175
Cl18 0.00328 0.00849 -0.00662
Cl19 -0.00208 -0.00757 0.01590
Cl20 -0.00447 0.00907 -0.00612
Cl21 0.01166 -0.00234 0.00257
Cl22 0.00721 -0.00352 0.00617
Cl23 0.00886 -0.00568 0.00714
Cl24 -0.01593 0.00282 -0.00761
Cl25 -0.01794 -0.00575 -0.02773
Cl26 0.00842 -0.00427 0.00115
Cl27 -0.01357 0.00322 0.02225
Cl28 -0.02064 -0.00122 -0.00639
Cl29 0.01371 -0.01599 -0.01295
Cl30 0.02113 -0.00755 0.00209
Cl31 0.01774 0.01765 0.00994
Cl32 0.02428 0.00318 0.00926
K1 -0.02291 0.00353 0.03393
K2 0.00210 -0.00907 0.01030
Cu1 0.00663 -0.02369 0.03027
Cu2 -0.02265 0.03168 -0.01004
Cu3 -0.00510 0.00415 0.02969
Cu4 -0.00375 -0.00857 0.02763
Ag1 -0.02183 -0.00247 0.05638
Ag2 0.00013 0.01474 0.03092

strain xy +2%
b1 3×3×3 0.00376692 225.69087573 225.69464266
b2 3×3×3 -0.20241957 228.34577569 228.14335611
b3 3×3×3 0.31855561 263.56024045 263.87879606
stress -0.0019 0.0822 -0.0025 -0.0159 0.0098 0.4159
Li1 -0.00643 0.00404 0.00877
Li2 -0.00257 -0.00033 0.00393
Li3 0.00083 -0.00351 0.00411
Li4 -0.00472 0.00099 0.00368
Li5 -0.00091 0.00039 -0.00270
Li6 -0.00413 0.00598 -0.00196
Li7 -0.00103 -0.00128 0.00230
Li8 0.00234 -0.00583 0.00191
Li9 -0.00246 -0.00081 0.00243
Li10 0.00341 -0.00027 0.00029
Li11 -0.00346 0.00422 0.00436
Li12 0.00163 -0.00197 0.00491
Li13 0.00119 0.00036 0.00110
Li14 0.00265 0.00149 -0.00070
Li15 0.00241 -0.00315 0.00046
Li16 0.00126 -0.00097 0.00496
Li17 0.00291 -0.00429 0.00345
Li18 0.00668 0.01128 0.00109
Li19 0.00619 -0.00067 -0.00317
Na1 0.00371 0.00673 -0.00165
Na2 -0.00368 0.00195 0.00694
Na3 0.00428 0.00683 -0.00047
Na4 -0.00690 -0.00755 -0.00021
Na5 0.00147 -0.00111 -0.00720
Cl1 -0.01721 -0.02977 -0.00754
Cl2 -0.00514 -0.05134 0.00498
Cl3 0.00404 -0.01373 -0.00113
Cl4 -0.00430 0.00438 -0.00033
Cl5 -0.00169 -0.00866 -0.00470
Cl6 0.00836 -0.01896 -0.00841
Cl7 -0.00608 0.00410 0.00340
Cl8 -0.00795 -0.00014 -0.00072
Cl9 -0.01136 0.00233 0.01114
Cl10 -0.03383 -0.05128 -0.00595
Cl11 0.01241 -0.00531 0.00414
Cl12 -0.00956 0.01286 -0.00300
Cl13 -0.00448 0.00471 0.00089
Cl14 0.05237 -0.02666 -0.03107
Cl15 0.00127 -0.00108 -0.00560
Cl16 -0.01440 -0.00576 0.00495
Cl17 0.00384 -0.00027 -0.00494
Cl18 -0.00061 -0.00173 -0.00931
Cl19 0.00309 0.00507 0.00531
Cl20 -0.00443 -0.00430 -0.01166
Cl21 -0.00374 -0.00363 0.00012
Cl22 0.00289 0.00271 0.00266
Cl23 0.00495 0.00679 0.00604
Cl24 -0.01294 -0.01361 -0.01269
Cl25 -0.00623 -0.01379 0.00371
Cl26 0.00076 0.01469 0.00388
Cl27 0.02204 0.00055 -0.00191
Cl28 0.00127 -0.00328 0.00004
Cl29 -0.02015 0.01681 0.01040
Cl30 -0.00298 0.01854 0.00418
Cl31 -0.01714 -0.06654 -0.01882
Cl32 -0.00437 0.00262 -0.00631
K1 0.00269 0.01254 -0.00413
K2 0.00935 0.00565 0.00673
Cu1 0.02504 0.04148 0.01386
Cu2 0.01520 0.02013 -0.01109
Cu3 -0.02934 0.00697 0.03038
Cu4 0.02011 0.04811 0.00300
Ag1 0.01243 0.06030 -0.00178
Ag2 0.01118 0.01598 -0.00536

strain xy -2%
b1 3×3×3 0.00397917 225.69087573 225.69485490
b2 3×3×3 -0.19686871 228.34577569 228.14890698
b3 3×3×3 0.31809495 263.56024045 263.87833541
stress -0.0085 -0.1005 -0.0076 0.0107 -0.0046 -0.4289
Li1 0.00619 -0.00376 -0.00704
Li2 0.00196 0.00012 -0.00275
Li3 -0.00067 0.00376 -0.00227
Li4 0.00456 -0.00069 -0.00298
Li5 0.00084 -0.00010 0.00269
Li6 0.00408 -0.00605 0.00135
Li7 0.00112 0.00132 -0.00075
Li8 -0.00206 0.00672 -0.00376
Li9 0.00226 0.00059 -0.00090
Li10 -0.00360 0.00033 -0.00030
Li11 0.00344 -0.00402 -0.00546
Li12 -0.00184 0.00195 -0.00251
Li13 -0.00106 -0.00069 0.00158
Li14 -0.00180 -0.00172 0.00330
Li15 -0.00225 0.00416 0.00125
Li16 -0.00139 0.00127 -0.00201
Li17 -0.00367 0.00425 -0.00149
Li18 -0.00742 -0.01225 0.00062
Li19 -0.00664 0.00107 0.00438
Na1 -0.00436 -0.00562 0.00055
Na2 0.00566 -0.00176 -0.00921
Na3 -0.00449 -0.00885 -0.00004
Na4 0.00632 0.00908 -0.00200
Na5 -0.00223 0.00025 0.00817
Cl1 0.01929 0.02884 0.00714
Cl2 0.00574 0.05243 -0.00087
Cl3 -0.00380 0.01469 0.00131
Cl4 0.00377 -0.00450 -0.00071
Cl5 0.00186 0.01126 0.00331
Cl6 -0.00813 0.02260 0.01106
Cl7 0.00566 -0.00356 -0.00650
Cl8 0.00810 -0.00097 0.00090
Cl9 0.01031 -0.00214 -0.01193
Cl10 0.03805 0.05674 0.00676
Cl11 -0.01321 0.00584 -0.00630
Cl12 0.00675 -0.01112 0.00622
Cl13 0.00392 -0.00416 -0.00289
Cl14 -0.05154 0.02746 0.02905
Cl15 -0.00141 0.00104 0.00376
Cl16 0.01434 0.00768 -0.00520
Cl17 -0.00383 0.00044 0.00378
Cl18 0.00015 0.00133 0.00675
Cl19 -0.00226 -0.00532 -0.00699
Cl20 0.00443 0.00471 0.00972
Cl21 0.00394 0.00342 -0.00098
Cl22 -0.00302 -0.00290 -0.00278
Cl23 -0.00553 -0.00696 -0.00572
Cl24 0.01200 0.01418 0.00999
Cl25 0.00619 0.01209 -0.00445
Cl26 -0.00121 -0.01455 -0.00388
Cl27 -0.02175 -0.00136 0.00309
Cl28 -0.00136 0.00344 -0.00184
Cl29 0.01924 -0.01405 -0.00855
Cl30 0.00327 -0.01814 -0.00266
Cl31 0.02307 0.07229 0.02333
Cl32 0.00427 -0.00296 0.00695
K1 -0.00174 -0.01500 0.00297
K2 -0.01059 -0.00662 -0.00852
Cu1 -0.03079 -0.04907 -0.02045
Cu2 -0.01354 -0.02344 0.01031
Cu3 0.02723 -0.00637 -0.02778
Cu4 -0.01958 -0.05632 -0.00274
Ag1 -0.01185 -0.06156 0.00166
Ag2 -0.00940 -0.01881 0.00328
```

A change of one cycle is a polarisation of one electron's charge times that vector over the volume. For the strain zz the phases change by 0.00478, -0.00105, 0.00094 over 2%. Multiplying by the unstrained vectors, dividing by 1195.89 Å³ and by the strain, and taking 1 e/Å² as 16.022 C/m² gives 0.031, -0.004, 0.008 C/m² along x, y and z. Here and below a 3×6 matrix has the polarisation along x, y and z as rows and the strains xx, yy, zz, yz, xz and xy as columns. With the atoms held, and averaged over the symmetry, the piezoelectric tensor e in C/m² is:

```
 0.000  -0.022   0.031   0.001  -0.004  -0.005
-0.004   0.007  -0.004  -0.002  -0.001  -0.018
-0.004   0.001   0.008  -0.001   0.025   0.002
```

Real atoms don't stay put. The strain's forces on them, Λ, shift them by Φ⁻¹Λ, where Φ is the force constants, and the Born charges turn those shifts into a polarisation. The shifts, in Å for a strain of 1, are the following for one atom of each site, along x, y and z:

| Site | xx | yy | zz | yz | xz | xy |
| --- | --- | --- | --- | --- | --- | --- |
| Li1 | 1.68 -0.49 -2.03 | 0.65 -0.26 -0.49 | -0.20 0.12 -1.31 | 0.41 -0.41 0.04 | -1.52 0.36 0.53 | -0.26 0.16 0.55 |
| Li2 | 0.60 0.13 -0.66 | 0.07 0.03 0.16 | 0.11 -0.19 -0.46 | 0.20 0.09 0.33 | -0.48 0.08 -0.36 | -0.08 -0.07 0.37 |
| Li3 | 0.79 -0.31 -0.22 | 0.23 -0.06 0.09 | -0.15 -0.44 -0.09 | 0.22 0.29 0.19 | -0.33 0.42 -0.13 | -0.09 -0.12 0.27 |
| Li4 | 0.85 -0.57 0.13 | 0.16 -0.11 0.29 | -0.01 -0.28 0.13 | 0.16 0.46 0.07 | -0.46 0.58 -0.96 | -0.26 0.26 0.02 |
| Li5 | -0.83 0.34 1.40 | -0.60 0.04 -0.01 | 0.30 0.27 0.42 | 0.03 -0.29 0.11 | 0.57 -0.20 -0.46 | 0.04 -0.04 -0.26 |
| Li6 | 0.87 0.31 -0.28 | 0.15 0.77 0.10 | 1.46 -0.82 2.74 | -0.32 0.42 -0.42 | -0.18 -0.20 0.37 | -0.22 0.51 0.15 |
| Li7 | -0.10 -0.32 -0.29 | 0.05 0.05 -0.10 | 0.50 0.07 0.38 | -0.01 -0.27 -0.04 | 0.18 0.05 -0.32 | -0.05 0.04 0.04 |
| Li8 | -0.08 -0.03 1.29 | 0.52 -0.74 -0.73 | -0.89 0.10 2.21 | 0.56 0.65 0.01 | 1.55 0.30 -1.23 | 0.10 -0.02 -0.04 |
| Li9 | 0.61 -0.26 -0.26 | -0.02 0.08 -0.23 | -0.07 0.07 0.00 | 0.16 0.22 0.26 | -0.22 0.22 -0.13 | -0.27 0.14 0.13 |
| Li10 | 0.67 0.02 -0.20 | 0.79 -0.10 -0.04 | -0.03 -0.14 -0.13 | 0.07 0.22 0.16 | 0.13 0.04 -0.38 | 0.08 0.07 -0.10 |
| Li11 | 1.06 -0.28 -1.64 | 0.26 -0.25 -0.31 | 1.27 -0.40 -0.08 | 0.45 0.51 0.56 | -0.14 0.15 0.74 | -0.10 0.27 0.66 |
| Li12 | -0.74 0.18 -0.38 | -0.49 0.01 -0.02 | -0.36 0.37 -1.37 | 0.22 -0.64 0.56 | -0.73 0.09 -0.65 | 0.04 -0.44 0.14 |
| Li13 | -0.20 0.02 0.70 | -0.24 0.40 0.57 | -0.04 -0.12 -0.16 | -0.04 -0.04 0.21 | -0.48 0.21 -0.28 | -0.08 -0.04 -0.06 |
| Li14 | -0.51 -0.04 0.92 | -0.36 0.59 1.03 | 1.46 -0.04 -0.20 | -0.44 -0.53 -0.07 | -0.10 -0.29 0.49 | -0.01 -0.12 0.15 |
| Li15 | -0.63 0.13 0.64 | -0.70 -1.49 0.11 | 0.17 0.48 0.09 | -0.26 -1.11 -0.44 | -0.20 0.02 0.22 | 0.06 -0.18 -0.26 |
| Li16 | -1.77 0.87 -1.19 | -0.38 0.61 0.27 | -1.37 -0.09 -3.06 | 0.40 -0.74 0.69 | -0.99 -0.09 -0.87 | 0.64 -0.26 0.74 |
| Li17 | -1.11 -0.17 -0.15 | -0.65 -0.14 0.47 | -0.65 0.87 -3.12 | -0.04 -0.84 0.57 | -0.71 0.39 -0.93 | 0.12 -0.32 0.19 |
| Li18 | -1.18 1.02 0.26 | -0.61 1.04 0.48 | -0.14 1.05 -0.78 | -0.22 -0.89 0.22 | -0.64 -0.41 0.02 | 0.39 0.38 0.12 |
| Li19 | -0.13 0.16 0.00 | 0.25 -0.14 -0.11 | -0.21 0.27 -1.26 | -0.13 -0.59 0.54 | -0.11 0.09 -0.01 | 0.19 -0.08 0.26 |
| Na1 | 0.40 -0.29 0.21 | 0.79 0.12 -0.19 | 0.16 -0.40 0.95 | 0.09 1.11 0.09 | 0.95 0.14 -0.13 | 0.21 0.35 -0.26 |
| Na2 | 0.17 -0.10 -0.41 | 0.67 0.26 0.25 | -0.05 -0.65 0.76 | 0.63 1.11 0.13 | 0.51 0.23 0.07 | 0.04 0.32 0.43 |
| Na3 | -0.47 0.59 -0.35 | -0.28 0.07 0.18 | 0.93 0.01 -0.84 | -0.20 -0.50 0.46 | -0.56 -0.02 0.48 | -0.27 0.10 0.40 |
| Na4 | 1.72 -0.71 0.27 | -0.18 -0.10 0.46 | -0.25 -0.27 0.45 | -0.23 1.06 -0.64 | 0.50 0.30 0.29 | -0.46 0.19 -0.47 |
| Na5 | 0.22 -0.06 -0.67 | -0.44 0.03 -0.61 | 0.04 0.65 -0.74 | -0.46 -0.65 -0.29 | -0.46 -0.21 0.38 | -0.17 -0.20 -0.37 |
| Cl1 | 1.42 -0.21 0.86 | -1.45 0.01 -0.48 | 2.92 1.76 0.74 | -1.64 -0.68 -0.96 | -0.25 -0.80 1.12 | -1.57 -0.28 -1.00 |
| Cl2 | 0.38 0.38 -0.47 | -0.07 -1.04 -1.98 | 1.91 -0.14 3.39 | -0.96 0.70 -1.33 | 1.13 -0.68 -0.93 | -0.30 -0.43 -1.19 |
| Cl3 | -1.38 0.77 -0.95 | -0.90 0.08 -0.75 | 0.32 1.73 -1.16 | -0.30 -0.99 -0.23 | -0.78 -0.54 -0.36 | -0.11 -0.47 -0.36 |
| Cl4 | 0.70 0.15 -0.83 | 0.18 0.38 -0.55 | -0.27 -0.58 1.26 | 0.10 0.88 -0.08 | -0.15 0.11 0.03 | -0.30 0.35 0.03 |
| Cl5 | -0.25 1.21 0.31 | -0.75 2.11 1.41 | 1.37 0.09 -1.68 | -0.52 -0.84 0.37 | -0.87 -0.23 0.86 | -0.11 -0.43 0.49 |
| Cl6 | -1.26 0.49 0.35 | -0.23 1.06 0.00 | 0.30 -2.91 2.02 | -0.08 0.04 -0.28 | 0.96 0.09 0.78 | 0.49 0.55 -0.08 |
| Cl7 | -0.31 -0.37 0.67 | -0.79 0.42 1.42 | 0.73 0.06 -2.95 | -0.11 -0.85 0.36 | -0.88 0.11 0.30 | -0.05 -0.04 0.50 |
| Cl8 | 0.85 -0.38 -0.39 | 0.13 0.13 -1.24 | 1.96 -1.09 3.73 | -0.27 1.03 -0.95 | 0.44 0.26 1.09 | -0.55 0.27 -0.77 |
| Cl9 | 0.55 0.06 -0.70 | -0.05 -0.15 -0.29 | 1.15 0.40 -1.46 | -0.17 -0.82 0.60 | -0.73 -0.05 0.45 | -0.22 -0.03 0.34 |
| Cl10 | -0.56 -1.04 1.33 | -0.57 -1.07 0.42 | 0.46 -2.07 1.28 | -0.78 -0.27 -1.24 | 0.33 0.01 0.40 | -0.60 -0.26 -0.54 |
| Cl11 | -1.00 0.48 0.35 | -0.48 0.28 0.16 | 0.62 0.40 0.37 | -0.18 -0.47 -0.19 | -0.17 -0.21 0.28 | 0.12 -0.49 -0.12 |
| Cl12 | -0.24 -0.58 0.67 | 1.08 0.34 -0.78 | 1.92 -0.43 1.46 | 0.13 1.47 -0.20 | 1.12 0.50 0.83 | -0.19 0.59 -0.32 |
| Cl13 | 0.16 0.04 -0.35 | -0.18 0.11 -0.16 | 0.17 0.54 -0.32 | -0.06 -0.50 0.16 | -0.33 0.08 -0.01 | -0.17 -0.07 0.16 |
| Cl14 | -2.31 0.34 1.27 | -1.63 1.05 0.64 | -0.57 -0.41 0.64 | -0.60 -0.33 -0.14 | 0.68 -0.49 -0.49 | 0.10 -0.68 -0.41 |
| Cl15 | -0.31 -0.03 0.29 | -0.22 0.14 0.49 | 0.18 0.00 0.12 | 0.05 -0.19 -0.29 | -0.07 0.06 0.22 | -0.02 -0.18 -0.18 |
| Cl16 | -0.08 -0.36 -0.35 | -1.06 0.29 0.25 | 1.83 -0.82 -0.48 | -0.87 -0.68 0.22 | -0.47 0.08 0.34 | -0.51 -0.12 0.28 |
| Cl17 | 0.39 -0.02 -0.79 | 0.30 -0.31 -0.48 | 0.06 0.08 0.49 | 0.12 -0.06 -0.15 | -0.23 0.10 0.43 | -0.08 -0.13 -0.08 |
| Cl18 | -0.10 -0.01 -0.73 | -0.24 -0.04 -0.22 | -0.20 -0.28 -0.61 | -0.03 -0.44 0.16 | -0.21 -0.05 -0.10 | 0.20 0.06 0.08 |
| Cl19 | 0.07 -0.08 0.30 | 0.06 -0.15 0.29 | -0.44 -0.15 0.30 | 0.26 0.40 -0.02 | 0.16 0.19 -0.34 | 0.09 0.24 0.06 |
| Cl20 | -0.44 0.43 -0.31 | -0.54 0.18 -0.39 | 0.37 0.31 -0.60 | -0.60 -1.12 0.10 | -0.12 -0.34 0.30 | -0.29 -0.53 -0.21 |
| Cl21 | 0.52 -0.15 -0.19 | 0.27 -0.14 -0.04 | 0.30 0.14 1.04 | 0.12 0.42 -0.05 | 0.08 0.44 0.10 | -0.10 -0.04 -0.10 |
| Cl22 | 0.30 -0.01 -0.17 | 0.01 0.22 0.00 | 0.30 -0.19 0.50 | 0.00 0.01 0.07 | -0.24 0.12 0.11 | 0.01 0.16 0.18 |
| Cl23 | 0.72 -0.28 -0.60 | 0.15 -0.85 0.10 | -0.20 0.06 0.61 | 0.28 0.60 0.00 | -0.08 0.40 -0.03 | 0.00 0.21 0.21 |
| Cl24 | -0.75 -0.08 0.56 | -0.90 0.58 -0.15 | 0.46 -0.24 0.46 | -0.30 -0.72 -0.19 | 0.18 0.00 0.64 | -0.12 -0.50 -0.29 |
| Cl25 | 0.60 -0.38 0.73 | 0.01 -0.13 0.06 | 0.37 -0.17 1.28 | 0.27 1.00 -0.11 | 0.61 0.45 0.16 | -0.11 0.06 0.09 |
| Cl26 | 0.72 -0.08 0.21 | 0.53 -0.01 -0.36 | -0.18 -0.39 1.29 | 0.14 0.48 -0.39 | 0.13 0.02 0.00 | -0.08 0.40 -0.27 |
| Cl27 | 0.07 0.03 -0.26 | -0.35 0.06 -0.09 | -0.61 -0.29 1.56 | -0.05 1.01 0.30 | 0.09 0.33 -0.19 | -0.13 0.34 0.28 |
| Cl28 | -0.59 0.20 0.60 | -0.45 0.28 0.51 | 0.53 -0.13 0.06 | -0.16 0.09 0.10 | 0.25 -0.05 0.47 | 0.01 -0.12 0.20 |
| Cl29 | 0.67 0.72 -1.09 | -0.91 1.03 0.63 | 1.49 1.91 -3.37 | -0.36 0.48 0.95 | -1.23 -0.47 1.29 | -1.02 0.23 0.51 |
| Cl30 | 0.97 -0.32 -0.42 | 0.78 0.48 0.42 | 0.06 -0.77 -0.39 | 0.25 0.95 0.30 | 0.15 0.53 0.07 | -0.03 0.60 0.33 |
| Cl31 | 0.99 -1.17 0.07 | -1.23 -0.48 -0.53 | 0.72 -2.22 0.70 | -0.43 1.16 -1.39 | -0.30 0.52 -0.04 | -0.52 -0.04 -0.55 |
| Cl32 | 1.07 -0.19 -0.75 | 0.28 0.02 -0.61 | 0.12 0.04 0.40 | 0.06 0.05 0.40 | -0.44 0.30 0.42 | -0.23 0.15 0.07 |
| K1 | 0.06 1.01 0.24 | 0.40 -0.56 0.02 | -0.69 1.70 0.25 | 0.16 0.33 0.19 | 0.38 -1.17 -0.61 | 0.13 0.01 0.10 |
| K2 | 0.02 -0.63 -0.29 | 1.26 -0.60 0.38 | -1.97 -0.41 -0.70 | 1.42 1.47 0.57 | 0.26 0.81 0.39 | 1.08 0.33 0.51 |
| Cu1 | -0.95 -0.31 1.23 | 0.94 -0.84 0.59 | -0.07 -0.76 -1.08 | 1.14 1.68 -2.51 | 0.29 0.63 -0.89 | 0.82 0.28 -1.29 |
| Cu2 | 0.15 0.58 -0.04 | 0.68 0.26 -1.54 | 0.72 -0.32 2.03 | -0.22 0.06 0.01 | 1.38 -0.49 -0.40 | 0.28 0.22 -0.47 |
| Cu3 | -1.13 -1.41 0.48 | -1.48 -2.73 1.06 | -0.09 2.44 -0.55 | -0.13 -0.99 0.53 | -0.35 -1.89 0.08 | -0.21 -1.23 0.37 |
| Cu4 | -1.69 0.73 1.31 | 0.96 -0.19 0.02 | -3.08 0.07 1.70 | 0.24 -0.91 -0.38 | 0.64 -0.05 -1.44 | 1.10 -0.39 -0.50 |
| Ag1 | 1.28 -0.33 0.62 | 6.30 -0.29 1.14 | -12.51 1.06 -5.00 | 1.90 -0.51 0.89 | 3.18 -0.36 -1.44 | 2.85 0.98 0.69 |
| Ag2 | -1.20 0.69 0.13 | 0.51 -0.67 -0.98 | -2.41 1.53 -1.91 | 0.95 -1.56 1.52 | -0.64 -0.49 -0.60 | 0.79 -0.47 0.40 |

They add this to e, in C/m²:

```
-0.041   0.258  -0.506   0.191   0.026   0.179
 0.009  -0.148   0.164  -0.053  -0.013   0.023
 0.034   0.066  -0.314   0.127  -0.249   0.077
```

So the whole tensor is:

```
-0.041   0.236  -0.475   0.192   0.022   0.174
 0.005  -0.141   0.159  -0.056  -0.013   0.005
 0.030   0.067  -0.306   0.126  -0.224   0.079
```

Its largest entry has a size of 0.48 ± 0.01 C/m². Worked out again, it changes by 0.005 with every frequency raised by 0.07%, as the tests moved the first frozen mode, with its noise added in quadrature; by 0.001 with the Born charges raised by the program's estimate of their error. In quadrature those give 0.005. With the field's response in HSE06 instead it is 0.48 C/m², which the error bar leaves out.

The same shifts lower the elastic constants by ΛᵀΦ⁻¹Λ/V, from a mean of 66.4 GPa for C₁₁, C₂₂ and C₃₃ with the atoms held to 51.9. At zero field, in GPa, they are:

```
49.7  19.6  20.0   0.3  -0.9   1.5
19.6  63.8  25.5   0.8  -1.9   2.7
20.0  25.5  42.3   2.9  -0.1   2.1
 0.3   0.8   2.9  16.2  -0.3  -1.8
-0.9  -1.9  -0.1  -0.3  16.1  -0.5
 1.5   2.7   2.1  -1.8  -0.5  18.0
```

The response to a stress is d = e C⁻¹, in pC/N:

```
  2.97   10.41  -20.63   16.26    3.22   11.99
 -0.99   -4.87    7.50   -4.54   -1.48   -0.27
  3.48    4.21  -12.43   10.04  -13.00    5.57
```

Over all directions, the largest longitudinal coefficient, the charge on two faces for a force across them, is 23.2 ± 0.3 pC/N, along (-0.39, 0.28, -0.88). Worked out again, it changes by 0.25 with every frequency raised by 0.07%, as the tests moved the first frozen mode, with its noise added in quadrature; by 0.05 with the Born charges raised by the program's estimate of their error. In quadrature those give 0.26. With the field's response in HSE06 instead it is 23.4 pC/N, which the error bar leaves out. The strained cells' mesh, cutoff and step weren't tested, and aren't in these error bars. In Kelvin's form, which doubles the shear constants, the lowest eigenvalue of the elastic constants is 21.7 GPa.

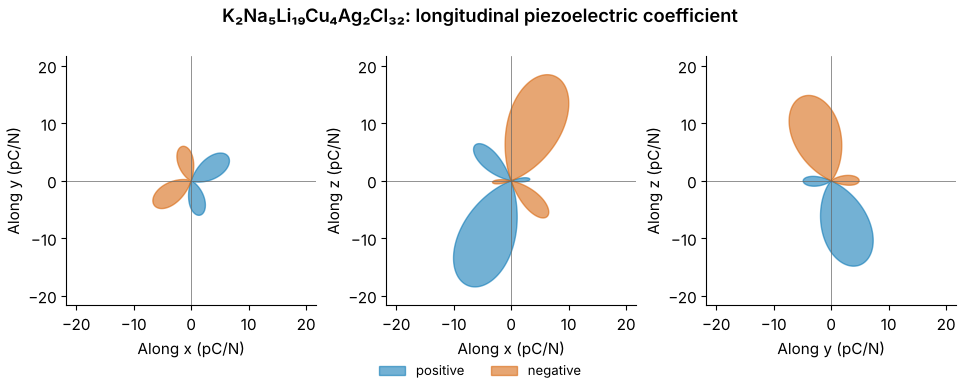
The longitudinal piezoelectric coefficient of ordering F2-1 (P1) in the three Cartesian planes. The distance from the centre is its size along that direction, and the colour its sign. A plane that looks empty has almost none.

#### Polarisation

The point group 1 is polar. A polarisation has a meaning only against a non-polar reference, and the nearest centrosymmetric arrangement that was found in this cell needs an atom to move by 2.71 Å, so none is given.

#### Second harmonics

Third-order perturbation theory in r²SCAN gives the electrons' static second-order susceptibility, half of which is the second-harmonic tensor. In pm/V, with the harmonic's polarisation as rows and the pump's pairs xx, yy, zz, yz, xz and xy as columns, it returned the susceptibility:

```
 0.7429  -0.6875   0.9595  -0.0589  -0.5238  -0.3173
-0.3173  -0.1420  -0.6046   0.0248  -0.0589  -0.6875
-0.5238   0.0248   0.4208  -0.6046   0.9595  -0.0589
```

Halved and averaged over the symmetry, that is:

```
 0.371  -0.344   0.480  -0.029  -0.262  -0.159
-0.159  -0.071  -0.302   0.012  -0.029  -0.344
-0.262   0.012   0.210  -0.302   0.480  -0.029
```

The largest static second-harmonic coefficient is d₁₃ = 0.4798 ± 0.0010 pm/V, and the root mean square for a powder is 0.497. That error bar is the program's own estimate, and leaves out the cutoff and the relaxation's tolerance, which can matter more. These are the limits at long wavelength. The indices' dispersion, which decides whether the phases can be matched, isn't included.

These values belong to single orderings and aren't averaged. A disordered crystal that holds each ordering and its inverse equally has no net piezoelectricity, polarisation or second harmonic.

The error bars are numerical, and rounded up. They leave out the functional's own error, which is usually the larger, and all effects of temperature.

These are this log's own runs. The modes and the unstrained crystal's tensors are from those of the earlier logs, whose wall times name their builds.

```
Our DFT code, r²SCAN+rVV10, the stress and forces of a strained cell: 64 atoms (P1 at rest), 3×3×3 k-points, 500 eV, 36 s (median of 12 runs) on one NVIDIA H100 GPU
Our DFT code, r²SCAN+rVV10, the stress and forces of a strained cell: 64 atoms (P1 at rest), 3×3×3 k-points, 500 eV, 36 s (median of 12 runs) on one NVIDIA H100 GPU
```

### Limits

All values are at 0 K, for a single domain.

## Infrared spectrum and reflectivity: polymorph F2 of K2Na5Li19Cu4Ag2Cl32

Polymorph F2 of K2Na5Li19Cu4Ag2Cl32 has several orderings, and each that is calculated stands for those nearest to it. At 300 K, ordering F2-210 (P1) stands for 75% and ordering F2-1 (P1) stands for 25% of the polymorph.

### Ordering F2-210 (P1)

#### The lines

A vibration absorbs infrared light if it moves charge. Its dipole p is the sum over the atoms of the Born charge times the mass-weighted eigenvector over the root of the mass. The modes are from r²SCAN+rVV10 and the Born charges from r²SCAN, both in our DFT code. A line's strength, averaged over directions, is 974.88 |p|² in km/mol of cells, with p in e/√amu. For the strongest, at 251 cm⁻¹ (A), that is 974.88 × 0.72608 = 707.8 km/mol, and the cell holds one formula unit.

| cm⁻¹ | µm | Symmetry | Strength (km/mol per formula unit) | Share of all (%) | Share along x, y, z (%) | Kinetic energy and motion |
| --- | --- | --- | --- | --- | --- | --- |
| 34.0 | 294.4 | A | 56.9 | 0.4 | 85 5 10 | Cu 47%, Ag 27%, Cl 21% |
| 37.2 | 268.5 | A | 80.3 | 0.5 | 40 5 55 | Ag 63%, Cu 18% |
| 39.1 | 255.8 | A | 8.63 | 0.1 | 15 68 17 | Ag 53%, Cu 32% |
| 42.0 | 238.3 | A | 71.4 | 0.4 | 3 3 94 | Ag 66%, Cu 20% |
| 43.8 | 228.3 | A | 55.9 | 0.3 | 0 43 56 | Cu 55%, Cl 22%, Ag 16% |
| 45.2 | 221.4 | A | 99.2 | 0.6 | 12 19 70 | Cu 50%, Cl 35% |
| 46.1 | 216.7 | A | 4.89 | 0.0 | 13 75 12 | Cl 34%, Cu 32%, Ag 17% |
| 48.1 | 207.7 | A | 12.8 | 0.1 | 69 6 25 | Cu 49%, Cl 34% |
| 49.9 | 200.5 | A | 12.8 | 0.1 | 88 0 12 | Cu 51%, Ag 28%, Cl 17% |
| 52.8 | 189.5 | A | 25.6 | 0.2 | 94 2 4 | Cl 34%, Cu 33%, Ag 27% |
| 55.8 | 179.3 | A | 8.34 | 0.1 | 0 94 5 | Cu 44%, Cl 33% |
| 56.2 | 177.8 | A | 8.00 | 0.0 | 20 7 73 | Cl 35%, Cu 35%, Ag 16% |
| 59.5 | 168.1 | A | 21.5 | 0.1 | 0 85 15 | Cl 44%, Ag 31% |
| 60.5 | 165.2 | A | 7.28 | 0.0 | 2 4 95 | Cu 56%, Cl 29% |
| 61.4 | 162.9 | A | 6.84 | 0.0 | 25 10 65 | Cu 43%, Cl 29%, Ag 18% |
| 63.8 | 156.8 | A | 34.9 | 0.2 | 41 4 55 | Cl 35%, Cu 35%, Ag 21% |
| 64.9 | 154.0 | A | 9.51 | 0.1 | 8 72 20 | Cl 40%, Cu 38% |
| 67.8 | 147.6 | A | 24.0 | 0.1 | 76 6 18 | Cl 45%, Ag 24%, Cu 19% |
| 68.8 | 145.3 | A | 22.3 | 0.1 | 71 5 24 | Cu 51%, Cl 32% |
| 71.1 | 140.6 | A | 40.6 | 0.3 | 17 25 59 | Cl 55%, Cu 28% |
| 73.9 | 135.3 | A | 19.1 | 0.1 | 21 1 78 | Cl 58% |
| 74.3 | 134.6 | A | 31.0 | 0.2 | 13 6 81 | Cl 47%, Cu 25%, Na 17% |
| 78.2 | 127.9 | A | 12.2 | 0.1 | 21 75 4 | Cl 73% |
| 80.0 | 125.0 | A | 7.24 | 0.0 | 6 80 13 | Cl 65%, Cu 17% |
| 81.5 | 122.7 | A | 89.8 | 0.6 | 57 0 42 | Cl 65%, Cu 18% |
| 83.0 | 120.5 | A | 26.2 | 0.2 | 22 8 70 | Cl 62% |
| 84.4 | 118.5 | A | 6.73 | 0.0 | 5 81 14 | Cl 67% |
| 85.6 | 116.8 | A | 26.1 | 0.2 | 4 67 29 | Cl 75% |
| 87.8 | 113.9 | A | 27.9 | 0.2 | 67 15 18 | Cl 73% |
| 89.0 | 112.4 | A | 29.9 | 0.2 | 22 0 78 | Cl 71% |
| 91.8 | 109.0 | A | 80.1 | 0.5 | 13 71 16 | Cl 78% |
| 92.6 | 108.0 | A | 0.820 | 0.0 | 2 91 7 | Cl 75% |
| 93.6 | 106.9 | A | 2.09 | 0.0 | 28 44 27 | Cl 69% |
| 95.2 | 105.0 | A | 4.75 | 0.0 | 77 17 6 | Cl 77% |
| 96.0 | 104.2 | A | 50.1 | 0.3 | 12 87 1 | Cl 81% |
| 97.3 | 102.8 | A | 33.0 | 0.2 | 24 68 8 | Cl 80% |
| 98.9 | 101.1 | A | 17.1 | 0.1 | 44 41 16 | Cl 71% |
| 100.3 | 99.7 | A | 32.0 | 0.2 | 8 39 53 | Cl 81% |
| 101.3 | 98.7 | A | 14.5 | 0.1 | 64 10 25 | Cl 82% |
| 103.7 | 96.4 | A | 35.1 | 0.2 | 17 58 25 | Cl 77% |
| 104.3 | 95.9 | A | 11.9 | 0.1 | 7 85 8 | Cl 76% |
| 105.6 | 94.7 | A | 7.87 | 0.0 | 5 40 55 | Cl 80% |
| 107.6 | 93.0 | A | 67.6 | 0.4 | 3 0 97 | Cl 79% |
| 108.3 | 92.4 | A | 32.0 | 0.2 | 80 4 16 | Cl 81% |
| 109.7 | 91.1 | A | 40.6 | 0.3 | 29 22 49 | Cl 81% |
| 111.0 | 90.1 | A | 36.8 | 0.2 | 34 25 41 | Cl 73% |
| 112.4 | 89.0 | A | 58.2 | 0.4 | 42 54 5 | Cl 67%, Na 20% |
| 113.1 | 88.4 | A | 31.5 | 0.2 | 59 3 38 | Cl 73% |
| 115.1 | 86.9 | A | 88.6 | 0.6 | 3 1 97 | Cl 81% |
| 115.4 | 86.7 | A | 2.71 | 0.0 | 20 7 73 | Cl 83% |
| 117.4 | 85.2 | A | 31.1 | 0.2 | 37 4 59 | Cl 79% |
| 117.5 | 85.1 | A | 31.8 | 0.2 | 81 18 1 | Cl 79% |
| 118.1 | 84.7 | A | 53.5 | 0.3 | 52 1 47 | Cl 81% |
| 120.5 | 83.0 | A | 74.8 | 0.5 | 1 20 80 | Cl 77% |
| 121.1 | 82.6 | A | 9.49 | 0.1 | 0 100 0 | Cl 78% |
| 121.9 | 82.0 | A | 14.3 | 0.1 | 55 43 2 | Cl 82% |
| 122.4 | 81.7 | A | 35.2 | 0.2 | 9 22 69 | Cl 74% |
| 124.4 | 80.4 | A | 14.4 | 0.1 | 3 33 64 | Cl 78% |
| 126.3 | 79.2 | A | 4.00 | 0.0 | 15 73 12 | Cl 73%, Na 16% |
| 127.1 | 78.6 | A | 92.0 | 0.6 | 43 46 11 | Cl 71% |
| 129.0 | 77.5 | A | 89.0 | 0.6 | 1 63 36 | Cl 71% |
| 130.7 | 76.5 | A | 11.4 | 0.1 | 53 10 37 | Cl 72% |
| 131.3 | 76.2 | A | 28.1 | 0.2 | 66 28 6 | Cl 66% |
| 132.3 | 75.6 | A | 8.11 | 0.1 | 10 46 44 | Cl 68%, Na 18% |
| 134.0 | 74.6 | A | 72.3 | 0.4 | 80 8 12 | Cl 67% |
| 135.5 | 73.8 | A | 125 | 0.8 | 34 1 65 | Cl 72% |
| 137.0 | 73.0 | A | 55.6 | 0.3 | 24 5 71 | Cl 79% |
| 137.8 | 72.6 | A | 20.8 | 0.1 | 0 73 27 | Cl 77% |
| 139.3 | 71.8 | A | 16.1 | 0.1 | 7 20 73 | Cl 73% |
| 139.8 | 71.6 | A | 32.6 | 0.2 | 13 3 84 | Cl 83% |
| 141.1 | 70.9 | A | 134 | 0.8 | 51 11 39 | Cl 69% |
| 143.3 | 69.8 | A | 14.8 | 0.1 | 0 98 2 | Cl 68% |
| 144.6 | 69.2 | A | 40.6 | 0.3 | 32 1 67 | Cl 72% |
| 145.4 | 68.8 | A | 46.0 | 0.3 | 8 48 44 | Cl 66%, Li 18% |
| 146.0 | 68.5 | A | 24.9 | 0.2 | 0 59 41 | Cl 49%, Li 21%, K 17% |
| 147.1 | 68.0 | A | 101 | 0.6 | 68 0 32 | Cl 53%, Li 28% |
| 148.3 | 67.4 | A | 32.6 | 0.2 | 86 2 12 | Cl 71%, Li 19% |
| 149.8 | 66.8 | A | 92.5 | 0.6 | 18 60 21 | Cl 70%, Li 16% |
| 151.1 | 66.2 | A | 57.7 | 0.4 | 41 12 46 | Cl 68%, Li 21% |
| 152.3 | 65.7 | A | 37.7 | 0.2 | 15 85 0 | Cl 60%, Li 30% |
| 153.1 | 65.3 | A | 276 | 1.7 | 6 82 12 | Cl 53%, Li 26% |
| 153.9 | 65.0 | A | 234 | 1.5 | 62 22 15 | Cl 53%, Li 30% |
| 154.1 | 64.9 | A | 296 | 1.8 | 1 96 4 | Cl 59%, Li 30% |
| 155.9 | 64.2 | A | 99.6 | 0.6 | 81 0 19 | Cl 73%, Li 19% |
| 158.0 | 63.3 | A | 181 | 1.1 | 54 1 45 | Cl 70%, Li 18% |
| 159.0 | 62.9 | A | 365 | 2.3 | 0 88 12 | Cl 57%, Li 34% |
| 159.7 | 62.6 | A | 154 | 1.0 | 1 4 95 | Cl 58%, Li 25% |
| 160.3 | 62.4 | A | 119 | 0.7 | 2 45 53 | Cl 61%, Li 18% |
| 161.5 | 61.9 | A | 23.8 | 0.1 | 65 34 1 | Cl 58%, Li 27% |
| 161.9 | 61.8 | A | 337 | 2.1 | 88 0 12 | Li 46%, Cl 45% |
| 162.2 | 61.7 | A | 29.6 | 0.2 | 35 34 32 | Cl 70%, Li 24% |
| 163.2 | 61.3 | A | 23.4 | 0.1 | 11 82 8 | Cl 49%, Li 42% |
| 163.8 | 61.0 | A | 53.5 | 0.3 | 57 2 41 | Cl 67%, Li 24% |
| 164.8 | 60.7 | A | 83.1 | 0.5 | 59 33 8 | Cl 63%, Li 29% |
| 165.1 | 60.6 | A | 94.3 | 0.6 | 33 66 1 | Cl 60%, Li 31% |
| 167.0 | 59.9 | A | 183 | 1.1 | 29 31 40 | Cl 61%, Li 26% |
| 167.6 | 59.7 | A | 217 | 1.3 | 1 94 5 | Cl 55%, Li 31% |
| 168.8 | 59.2 | A | 52.9 | 0.3 | 16 63 21 | Cl 55%, Li 32% |
| 170.2 | 58.8 | A | 276 | 1.7 | 7 93 0 | Cl 59%, Li 29% |
| 171.1 | 58.4 | A | 9.44 | 0.1 | 7 90 2 | Li 45%, Cl 45% |
| 172.1 | 58.1 | A | 121 | 0.8 | 63 24 13 | Cl 54%, Li 34% |
| 172.9 | 57.8 | A | 36.1 | 0.2 | 11 73 16 | Cl 56%, Li 27% |
| 174.3 | 57.4 | A | 186 | 1.2 | 35 20 46 | Cl 52%, Li 32% |
| 175.8 | 56.9 | A | 183 | 1.1 | 90 8 3 | Cl 69%, Li 18% |
| 176.0 | 56.8 | A | 45.6 | 0.3 | 7 87 6 | Cl 59%, Li 25% |
| 177.5 | 56.3 | A | 68.5 | 0.4 | 97 0 3 | Cl 67%, Li 24% |
| 178.7 | 56.0 | A | 238 | 1.5 | 36 59 5 | Cl 64%, Li 28% |
| 179.2 | 55.8 | A | 428 | 2.7 | 9 77 14 | Li 46%, Cl 43% |
| 180.6 | 55.4 | A | 52.0 | 0.3 | 16 80 3 | Cl 54%, Li 37% |
| 182.0 | 55.0 | A | 49.8 | 0.3 | 4 67 28 | Cl 67%, Li 23% |
| 182.3 | 54.8 | A | 179 | 1.1 | 59 13 27 | Li 57%, Cl 37% |
| 183.4 | 54.5 | A | 84.3 | 0.5 | 95 2 4 | Cl 62%, Li 29% |
| 184.6 | 54.2 | A | 148 | 0.9 | 94 0 6 | Cl 56%, Li 33% |
| 185.8 | 53.8 | A | 66.3 | 0.4 | 17 82 1 | Cl 49%, Li 45% |
| 186.9 | 53.5 | A | 50.7 | 0.3 | 59 5 36 | Cl 47%, Li 44% |
| 188.1 | 53.2 | A | 134 | 0.8 | 27 13 60 | Li 55%, Cl 36% |
| 188.8 | 53.0 | A | 70.4 | 0.4 | 60 39 1 | Cl 52%, Li 29%, Na 17% |
| 189.3 | 52.8 | A | 191 | 1.2 | 29 53 17 | Cl 67%, Li 25% |
| 189.6 | 52.7 | A | 67.3 | 0.4 | 41 3 57 | Li 50%, Cl 44% |
| 192.0 | 52.1 | A | 63.4 | 0.4 | 62 0 38 | Cl 57%, Li 31% |
| 194.1 | 51.5 | A | 33.2 | 0.2 | 53 20 27 | Cl 50%, Li 33% |
| 194.9 | 51.3 | A | 47.8 | 0.3 | 82 5 13 | Cl 54%, Li 39% |
| 195.9 | 51.0 | A | 131 | 0.8 | 26 54 19 | Li 54%, Cl 37% |
| 196.7 | 50.8 | A | 59.6 | 0.4 | 76 14 10 | Cl 54%, Li 37% |
| 198.0 | 50.5 | A | 179 | 1.1 | 65 32 2 | Cl 50%, Li 38% |
| 198.5 | 50.4 | A | 47.2 | 0.3 | 81 8 11 | Li 43%, Cl 42% |
| 200.1 | 50.0 | A | 148 | 0.9 | 2 65 34 | Cl 45%, Li 44% |
| 201.7 | 49.6 | A | 106 | 0.7 | 98 0 2 | Li 61%, Cl 30% |
| 202.6 | 49.4 | A | 153 | 1.0 | 42 50 8 | Li 45%, Cl 40% |
| 203.9 | 49.1 | A | 115 | 0.7 | 30 2 68 | Cl 49%, Li 38% |
| 205.1 | 48.8 | A | 109 | 0.7 | 99 0 1 | Li 58%, Cl 31% |
| 205.1 | 48.8 | A | 38.0 | 0.2 | 50 5 45 | Cl 59%, Li 33% |
| 207.1 | 48.3 | A | 74.4 | 0.5 | 25 66 9 | Cl 51%, Li 36% |
| 209.0 | 47.8 | A | 47.3 | 0.3 | 44 43 14 | Li 52%, Cl 34% |
| 209.5 | 47.7 | A | 29.8 | 0.2 | 42 48 10 | Li 61%, Cl 34% |
| 210.7 | 47.5 | A | 206 | 1.3 | 58 3 39 | Li 52%, Cl 36% |
| 211.8 | 47.2 | A | 172 | 1.1 | 39 12 49 | Li 54%, Cl 34% |
| 212.1 | 47.1 | A | 189 | 1.2 | 1 84 15 | Li 43%, Cl 37%, Na 17% |
| 214.6 | 46.6 | A | 21.8 | 0.1 | 2 69 29 | Li 52%, Cl 35% |
| 215.9 | 46.3 | A | 39.1 | 0.2 | 51 11 38 | Li 42%, Cl 39% |
| 217.6 | 46.0 | A | 40.0 | 0.2 | 25 75 0 | Cl 44%, Li 32%, Na 17% |
| 218.3 | 45.8 | A | 1.89 | 0.0 | 38 6 56 | Cl 47%, Li 26%, Na 23% |
| 219.7 | 45.5 | A | 66.9 | 0.4 | 96 0 4 | Li 50%, Cl 32% |
| 221.6 | 45.1 | A | 93.6 | 0.6 | 1 90 9 | Li 57%, Cl 29% |
| 222.5 | 44.9 | A | 20.4 | 0.1 | 15 44 41 | Li 47%, Cl 42% |
| 223.4 | 44.8 | A | 29.2 | 0.2 | 46 23 32 | Cl 56%, Li 35% |
| 225.6 | 44.3 | A | 57.6 | 0.4 | 16 75 9 | Li 43%, Cl 42% |
| 225.9 | 44.3 | A | 12.3 | 0.1 | 14 78 8 | Cl 45%, Li 39% |
| 227.0 | 44.1 | A | 125 | 0.8 | 32 1 68 | Cl 47%, Li 37% |
| 230.1 | 43.5 | A | 56.9 | 0.4 | 2 84 14 | Li 42%, Cl 30%, Na 23% |
| 230.8 | 43.3 | A | 349 | 2.2 | 77 9 14 | Cl 51%, Li 40% |
| 232.7 | 43.0 | A | 22.5 | 0.1 | 80 3 18 | Cl 52%, Li 37% |
| 233.9 | 42.7 | A | 82.8 | 0.5 | 5 11 85 | Li 51%, Cl 26%, Na 21% |
| 236.0 | 42.4 | A | 26.6 | 0.2 | 3 1 96 | Cl 55%, Li 30% |
| 237.6 | 42.1 | A | 172 | 1.1 | 48 15 37 | Li 57%, Cl 28% |
| 239.6 | 41.7 | A | 29.2 | 0.2 | 1 65 34 | Li 50%, Cl 28%, Na 18% |
| 244.1 | 41.0 | A | 13.3 | 0.1 | 33 3 64 | Li 73%, Cl 20% |
| 245.5 | 40.7 | A | 2.04 | 0.0 | 4 22 73 | Cl 39%, Li 37% |
| 247.8 | 40.4 | A | 61.9 | 0.4 | 44 26 30 | Li 45%, Cl 37%, Na 15% |
| 249.4 | 40.1 | A | 61.8 | 0.4 | 28 23 50 | Cl 49%, Li 38% |
| 251.1 | 39.8 | A | 708 | 4.4 | 0 20 80 | Li 43%, Cl 40% |
| 252.5 | 39.6 | A | 108 | 0.7 | 13 2 85 | Cl 51%, Li 26%, Cu 15%; stretches Cu–Cl |
| 255.4 | 39.2 | A | 102 | 0.6 | 13 78 9 | Li 52%, Cl 37% |
| 256.9 | 38.9 | A | 76.9 | 0.5 | 32 1 67 | Li 60%, Cl 28% |
| 259.2 | 38.6 | A | 251 | 1.6 | 36 62 3 | Li 64%, Cl 20% |
| 264.8 | 37.8 | A | 291 | 1.8 | 85 2 13 | Li 67%, Cl 24% |
| 268.2 | 37.3 | A | 24.4 | 0.2 | 50 17 33 | Li 79% |
| 270.8 | 36.9 | A | 197 | 1.2 | 5 82 13 | Cl 46%, Na 45% |
| 272.7 | 36.7 | A | 224 | 1.4 | 11 11 78 | Cl 43%, Li 34%, Na 22% |
| 274.9 | 36.4 | A | 57.6 | 0.4 | 4 17 79 | Cl 45%, Na 43% |
| 275.7 | 36.3 | A | 220 | 1.4 | 21 4 74 | Li 72%, Cl 19% |
| 284.8 | 35.1 | A | 54.7 | 0.3 | 1 2 97 | Li 85% |
| 287.2 | 34.8 | A | 104 | 0.6 | 73 3 24 | Li 76%, Cl 18% |
| 287.6 | 34.8 | A | 93.4 | 0.6 | 71 19 10 | Cl 52%, Cu 23%, Li 23%; stretches Cu–Cl out of phase |
| 298.0 | 33.6 | A | 118 | 0.7 | 39 1 61 | Li 87% |
| 307.0 | 32.6 | A | 413 | 2.6 | 1 17 82 | Li 82% |
| 313.3 | 31.9 | A | 65.0 | 0.4 | 17 77 6 | Li 88% |
| 318.2 | 31.4 | A | 139 | 0.9 | 90 1 9 | Li 89% |
| 320.9 | 31.2 | A | 142 | 0.9 | 0 56 44 | Li 86% |
| 326.1 | 30.7 | A | 17.9 | 0.1 | 89 11 0 | Li 88% |
| 333.9 | 30.0 | A | 325 | 2.0 | 2 1 98 | Li 90% |
| 335.2 | 29.8 | A | 1.74 | 0.0 | 39 44 17 | Li 91% |
| 342.9 | 29.2 | A | 29.8 | 0.2 | 18 8 74 | Li 93% |
| 346.3 | 28.9 | A | 51.0 | 0.3 | 66 27 7 | Li 91% |
| 351.5 | 28.5 | A | 144 | 0.9 | 24 50 26 | Li 92% |
| 354.8 | 28.2 | A | 145 | 0.9 | 7 67 26 | Li 93% |
| 360.3 | 27.8 | A | 77.6 | 0.5 | 31 39 30 | Li 89% |
| 368.8 | 27.1 | A | 40.5 | 0.3 | 65 3 32 | Li 95% |
| 379.2 | 26.4 | A | 79.0 | 0.5 | 6 23 71 | Li 94% |

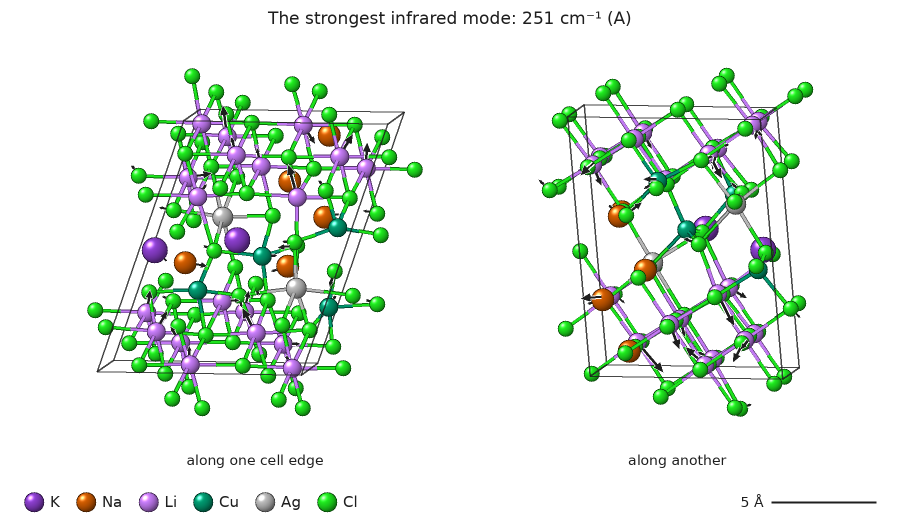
The strongest infrared mode of ordering F2-210 (P1), at 251 cm⁻¹ (A). Its kinetic energy and motion: Li 43%, Cl 40%. The arrows give the atoms' displacements, much enlarged and seen along two edges of the cell. Those under 15% of the largest are left out.

#### The spectrum

A line's oscillator tensor is S(αβ) = 4π(e²/4πε₀) p(α) p(β)/V, with e²/4πε₀ = 14.400 eV Å and V = 1193.00 Å³, times 521.47² to put it in cm⁻². With ε∞, from the permittivity's run, in the last row:

| cm⁻¹ | S xx | yy | zz | yz | xz | xy |
| --- | --- | --- | --- | --- | --- | --- |
| 34.0 | 2047 | 110 | 248 | 165 | 712 | 475 |
| 37.2 | 1360 | 158 | 1880 | -546 | 1599 | -464 |
| 39.1 | 56 | 249 | 60 | -123 | 58 | -118 |
| 42.0 | 78 | 91 | 2850 | 511 | -472 | -85 |
| 43.8 | 11 | 1020 | 1335 | 1167 | 122 | 107 |
| 45.2 | 488 | 777 | 2933 | -1510 | 1197 | -616 |
| 46.1 | 27 | 155 | 25 | 63 | -26 | -64 |
| 48.1 | 373 | 32 | 137 | 66 | 226 | 109 |
| 49.9 | 479 | 0 | 64 | 2 | -175 | -4 |
| 52.8 | 1016 | 27 | 39 | 32 | -199 | -165 |
| 55.8 | 0 | 333 | 19 | 80 | 2 | 10 |
| 56.2 | 67 | 24 | 247 | 77 | 129 | 40 |
| 59.5 | 1 | 771 | 138 | -326 | 13 | -31 |
| 60.5 | 5 | 12 | 291 | 59 | 38 | 8 |
| 61.4 | 71 | 29 | 189 | -75 | 116 | -46 |
| 63.8 | 599 | 59 | 817 | 220 | 699 | 188 |
| 64.9 | 31 | 290 | 81 | -154 | 50 | -94 |
| 67.8 | 770 | 58 | 187 | -104 | 380 | -211 |
| 68.8 | 670 | 47 | 225 | 102 | 388 | 177 |
| 71.1 | 284 | 426 | 1007 | -655 | 535 | -348 |
| 73.9 | 167 | 10 | 631 | 79 | -325 | -41 |
| 74.3 | 177 | 74 | 1062 | -280 | 434 | -114 |
| 78.2 | 106 | 387 | 22 | -93 | -49 | 203 |
| 80.0 | 20 | 245 | 41 | 101 | -29 | -70 |
| 81.5 | 2183 | 3 | 1611 | -71 | 1876 | -83 |
| 83.0 | 241 | 86 | 779 | 258 | 434 | 144 |
| 84.4 | 14 | 231 | 40 | -96 | 23 | -56 |
| 85.6 | 40 | 741 | 322 | -488 | 113 | -172 |
| 87.8 | 784 | 178 | 216 | 196 | 412 | 374 |
| 89.0 | 275 | 0 | 992 | -7 | 522 | -4 |
| 91.8 | 430 | 2412 | 549 | 1150 | 486 | 1018 |
| 92.6 | 1 | 31 | 2 | 9 | -1 | -5 |
| 93.6 | 25 | 39 | 24 | -31 | 25 | -31 |
| 95.2 | 155 | 34 | 13 | -21 | 44 | -72 |
| 96.0 | 248 | 1843 | 26 | -220 | 81 | -676 |
| 97.3 | 328 | 949 | 117 | -333 | 196 | -558 |
| 98.9 | 317 | 295 | 112 | -182 | 189 | -305 |
| 100.3 | 114 | 527 | 713 | -613 | -285 | 245 |
| 101.3 | 395 | 63 | 155 | 99 | -247 | -157 |
| 103.7 | 246 | 867 | 371 | -567 | -302 | 462 |
| 104.3 | 33 | 431 | 42 | 134 | 37 | 120 |
| 105.6 | 17 | 134 | 182 | -156 | 55 | -47 |
| 107.6 | 86 | 9 | 2765 | -161 | -487 | 28 |
| 108.3 | 1080 | 61 | 213 | 114 | 479 | 256 |
| 109.7 | 501 | 370 | 846 | -559 | 651 | -431 |
| 111.0 | 536 | 387 | 632 | 495 | 582 | 456 |
| 112.4 | 1022 | 1320 | 119 | 397 | 349 | 1162 |
| 113.1 | 789 | 38 | 506 | -139 | 632 | -173 |
| 115.1 | 105 | 25 | 3617 | 301 | 617 | 51 |
| 115.4 | 23 | 8 | 84 | 26 | -44 | -13 |
| 117.4 | 487 | 57 | 770 | -209 | -612 | 167 |
| 117.5 | 1087 | 240 | 18 | 66 | -140 | -510 |
| 118.1 | 1181 | 30 | 1055 | -178 | -1116 | 188 |
| 120.5 | 21 | 622 | 2520 | -1251 | 232 | -115 |
| 121.1 | 0 | 401 | 0 | -13 | 0 | -13 |
| 121.9 | 332 | 260 | 15 | -62 | -70 | 294 |
| 122.4 | 134 | 333 | 1023 | -584 | -370 | 211 |
| 124.4 | 21 | 201 | 387 | -279 | -90 | 65 |
| 126.3 | 25 | 123 | 21 | -51 | 23 | -55 |
| 127.1 | 1676 | 1797 | 418 | 867 | 837 | 1735 |
| 129.0 | 28 | 2385 | 1355 | -1798 | -193 | 256 |
| 130.7 | 255 | 48 | 180 | -93 | 215 | -111 |
| 131.3 | 787 | 330 | 72 | 155 | -239 | -510 |
| 132.3 | 33 | 158 | 152 | -155 | -71 | 72 |
| 134.0 | 2440 | 237 | 381 | -300 | -964 | 760 |
| 135.5 | 1804 | 61 | 3433 | 457 | 2488 | 331 |
| 137.0 | 577 | 112 | 1665 | 432 | 980 | 254 |
| 137.8 | 0 | 640 | 240 | 392 | 7 | 11 |
| 139.3 | 47 | 136 | 497 | 260 | 153 | 80 |
| 139.8 | 182 | 41 | 1158 | -217 | -459 | 86 |
| 141.1 | 2873 | 596 | 2201 | -1145 | 2515 | -1308 |
| 143.3 | 0 | 615 | 10 | -77 | 0 | 1 |
| 144.6 | 546 | 23 | 1149 | -164 | 792 | -113 |
| 145.4 | 156 | 941 | 849 | -894 | -364 | 384 |
| 146.0 | 0 | 618 | 437 | -520 | 5 | -6 |
| 147.1 | 2902 | 8 | 1379 | 104 | 2001 | 151 |
| 148.3 | 1181 | 26 | 172 | -66 | -451 | 174 |
| 149.8 | 712 | 2363 | 838 | -1407 | -773 | 1297 |
| 151.1 | 1012 | 297 | 1133 | -580 | -1071 | 549 |
| 152.3 | 232 | 1361 | 1 | -45 | 18 | -562 |
| 153.1 | 659 | 9565 | 1458 | -3734 | 981 | -2512 |
| 153.9 | 6184 | 2213 | 1518 | 1833 | -3064 | -3699 |
| 154.1 | 93 | 11988 | 458 | -2343 | 207 | -1058 |
| 155.9 | 3426 | 3 | 783 | 52 | 1638 | 108 |
| 158.0 | 4142 | 57 | 3460 | 445 | -3786 | -487 |
| 159.0 | 0 | 13543 | 1888 | 5057 | 19 | 50 |
| 159.7 | 69 | 253 | 6198 | 1252 | -653 | -132 |
| 160.3 | 76 | 2277 | 2662 | 2462 | 450 | 416 |
| 161.5 | 652 | 341 | 15 | 71 | 99 | 472 |
| 161.9 | 12505 | 0 | 1763 | 1 | -4695 | -1 |
| 162.2 | 432 | 423 | 397 | 410 | 414 | 427 |
| 163.2 | 105 | 810 | 76 | -248 | -89 | 292 |
| 163.8 | 1280 | 53 | 929 | -221 | -1091 | 259 |
| 164.8 | 2077 | 1150 | 289 | -577 | 775 | -1546 |
| 165.1 | 1307 | 2636 | 45 | 344 | 242 | 1856 |
| 167.0 | 2254 | 2395 | 3107 | 2728 | -2646 | -2323 |
| 167.6 | 68 | 8599 | 496 | -2066 | 183 | -763 |
| 168.8 | 349 | 1422 | 468 | 816 | 404 | 705 |
| 170.2 | 812 | 10851 | 18 | -441 | -121 | 2969 |
| 171.1 | 29 | 361 | 10 | -60 | -17 | 102 |
| 172.1 | 3228 | 1227 | 662 | -902 | 1462 | -1990 |
| 172.9 | 164 | 1114 | 251 | 529 | -203 | -428 |
| 174.3 | 2731 | 1549 | 3600 | 2362 | -3136 | -2057 |
| 175.8 | 6950 | 589 | 205 | -347 | -1193 | 2024 |
| 176.0 | 130 | 1679 | 119 | -446 | 124 | -468 |
| 177.5 | 2805 | 11 | 81 | 30 | 478 | 177 |
| 178.7 | 3615 | 5983 | 476 | 1687 | 1311 | 4650 |
| 179.2 | 1685 | 13956 | 2474 | -5876 | -2042 | 4850 |
| 180.6 | 357 | 1769 | 74 | -361 | -162 | 794 |
| 182.0 | 94 | 1421 | 593 | 918 | 236 | 365 |
| 182.3 | 4469 | 1007 | 2077 | -1446 | 3047 | -2122 |
| 183.4 | 3372 | 59 | 136 | 89 | 678 | 445 |
| 184.6 | 5903 | 3 | 357 | -31 | -1451 | 127 |
| 185.8 | 475 | 2290 | 38 | 295 | 134 | 1043 |
| 186.9 | 1275 | 106 | 763 | 285 | 986 | 368 |
| 188.1 | 1551 | 722 | 3383 | -1563 | -2291 | 1058 |
| 188.8 | 1797 | 1150 | 31 | -187 | -234 | 1437 |
| 189.3 | 2356 | 4307 | 1400 | 2455 | -1816 | -3186 |
| 189.6 | 1158 | 73 | 1617 | 343 | -1369 | -290 |
| 192.0 | 1656 | 9 | 1018 | -97 | -1299 | 123 |
| 194.1 | 742 | 284 | 379 | -328 | -530 | 459 |
| 194.9 | 1653 | 99 | 270 | 164 | -668 | -406 |
| 195.9 | 1461 | 3010 | 1062 | -1788 | 1246 | -2097 |
| 196.7 | 1909 | 359 | 254 | 302 | -697 | -828 |
| 198.0 | 4932 | 2451 | 187 | -676 | 959 | -3477 |
| 198.5 | 1615 | 165 | 218 | 190 | 593 | 516 |
| 200.1 | 118 | 4053 | 2104 | 2920 | 499 | 692 |
| 201.7 | 4370 | 5 | 96 | -21 | -647 | 145 |
| 202.6 | 2740 | 3211 | 524 | 1297 | 1198 | 2966 |
| 203.9 | 1474 | 82 | 3297 | 519 | 2204 | 347 |
| 205.1 | 4549 | 16 | 33 | 23 | 387 | 273 |
| 205.1 | 810 | 73 | 725 | 230 | 766 | 243 |
| 207.1 | 773 | 2083 | 291 | -779 | -475 | 1269 |
| 209.0 | 874 | 853 | 274 | 483 | -489 | -863 |
| 209.5 | 529 | 609 | 121 | 271 | -253 | -568 |
| 210.7 | 5091 | 276 | 3360 | -962 | 4136 | -1184 |
| 211.8 | 2850 | 839 | 3580 | -1733 | -3194 | 1546 |
| 212.1 | 94 | 6734 | 1167 | 2803 | 331 | 796 |
| 214.6 | 20 | 636 | 267 | 412 | -72 | -112 |
| 215.9 | 836 | 183 | 636 | -341 | -729 | 391 |
| 217.6 | 422 | 1271 | 0 | 13 | -7 | -732 |
| 218.3 | 30 | 5 | 45 | -14 | -37 | 12 |
| 219.7 | 2733 | 0 | 100 | 1 | -522 | -4 |
| 221.6 | 31 | 3556 | 371 | -1149 | -108 | 333 |
| 222.5 | 129 | 381 | 351 | -366 | 213 | -222 |
| 223.4 | 564 | 281 | 390 | -331 | -469 | 398 |
| 225.6 | 391 | 1832 | 213 | 624 | 288 | 846 |
| 225.9 | 72 | 406 | 42 | -131 | 55 | -171 |
| 227.0 | 1672 | 33 | 3597 | -346 | 2453 | -236 |
| 230.1 | 39 | 2031 | 338 | -829 | 115 | -281 |
| 230.8 | 11376 | 1262 | 2128 | -1639 | 4920 | -3789 |
| 232.7 | 758 | 26 | 168 | 66 | 357 | 141 |
| 233.9 | 168 | 371 | 2964 | -1048 | -706 | 250 |
| 236.0 | 38 | 11 | 1074 | 110 | 202 | 21 |
| 237.6 | 3523 | 1075 | 2689 | 1700 | 3078 | 1946 |
| 239.6 | 14 | 803 | 419 | -580 | -77 | 106 |
| 244.1 | 187 | 15 | 360 | 73 | -259 | -52 |
| 245.5 | 4 | 19 | 63 | 35 | -15 | -8 |
| 247.8 | 1149 | 681 | 788 | -733 | 952 | -885 |
| 249.4 | 727 | 594 | 1296 | 877 | 971 | 657 |
| 251.1 | 22 | 5983 | 23943 | 11968 | -727 | -363 |
| 252.5 | 599 | 104 | 3873 | -635 | -1523 | 250 |
| 255.4 | 578 | 3349 | 386 | -1137 | 473 | -1392 |
| 256.9 | 1044 | 37 | 2171 | -282 | 1506 | -196 |
| 259.2 | 3772 | 6531 | 315 | 1434 | -1090 | -4963 |
| 264.8 | 10472 | 221 | 1618 | -597 | -4116 | 1520 |
| 268.2 | 520 | 172 | 341 | 242 | 422 | 299 |
| 270.8 | 432 | 6840 | 1055 | -2686 | -675 | 1720 |
| 272.7 | 1065 | 1056 | 7343 | -2785 | -2796 | 1060 |
| 274.9 | 99 | 417 | 1923 | 896 | -436 | -203 |
| 275.7 | 1980 | 417 | 6914 | 1699 | -3700 | -909 |
| 284.8 | 18 | 47 | 2248 | -324 | 203 | -29 |
| 287.2 | 3234 | 130 | 1052 | 370 | -1844 | -648 |
| 287.6 | 2798 | 765 | 391 | -546 | -1045 | 1463 |
| 298.0 | 1922 | 44 | 3016 | -366 | -2408 | 292 |
| 307.0 | 192 | 3002 | 14288 | 6549 | 1657 | 760 |
| 313.3 | 463 | 2121 | 166 | -593 | 277 | -991 |
| 318.2 | 5305 | 50 | 513 | -160 | 1649 | -515 |
| 320.9 | 19 | 3358 | 2622 | -2967 | 221 | -251 |
| 326.1 | 673 | 83 | 3 | 16 | 44 | 236 |
| 333.9 | 217 | 92 | 13430 | 1109 | -1706 | -141 |
| 335.2 | 29 | 32 | 13 | -20 | 19 | -31 |
| 342.9 | 224 | 100 | 936 | -307 | -458 | 150 |
| 346.3 | 1419 | 589 | 148 | -295 | -458 | 914 |
| 351.5 | 1484 | 3058 | 1560 | -2184 | 1521 | -2130 |
| 354.8 | 434 | 4107 | 1574 | -2543 | -826 | 1335 |
| 360.3 | 1010 | 1289 | 983 | 1125 | 996 | 1141 |
| 368.8 | 1108 | 50 | 557 | 167 | -786 | -236 |
| 379.2 | 211 | 769 | 2364 | 1348 | -706 | -403 |
| ε∞ | 2.962 | 3.026 | 2.982 | 0.008 | -0.023 | 0.040 |

Each line is a damped oscillator, which adds S/(ω₀² − ω² − iγω) to ε∞. A harmonic calculation gives no γ, so for drawing and tabulating the curves it is set to 3 cm⁻¹ plus 2% of ω₀, which is a setting and not a result. The peaks' heights rest on that, and their areas don't. With the complex index N = √ε, the reflectivity at normal incidence is |(N − 1)/(N + 1)|² and the absorption coefficient is 4πω Im N, with ω in cm⁻¹. Where a line is strong enough for its longitudinal frequency to lie well above it compared with the damping, the real part of the permittivity along its polarisation is negative over much of the range between the two, so light of that polarisation is strongly reflected there (a reststrahlen band), with a peak reflectivity that depends on the assumed damping. The permittivity has off-diagonal entries, which mix the polarisations, so these curves from its diagonal are approximate.

| cm⁻¹ | ε xx (real, imaginary) | ε yy (real, imaginary) | ε zz (real, imaginary) | Reflectivity along x, y, z (%) | Mean absorption (cm⁻¹) |
| --- | --- | --- | --- | --- | --- |
| 5 | 14.40, 0.06 | 12.45, 0.03 | 15.99, 0.08 | 34.0 31.2 36.0 | 0.471 |
| 10 | 14.66, 0.14 | 12.55, 0.06 | 16.29, 0.17 | 34.3 31.3 36.4 | 2.03 |
| 15 | 15.15, 0.26 | 12.74, 0.10 | 16.86, 0.29 | 35.0 31.6 37.0 | 5.26 |
| 20 | 16.04, 0.47 | 13.05, 0.17 | 17.82, 0.50 | 36.1 32.1 38.1 | 11.8 |
| 25 | 17.79, 1.03 | 13.55, 0.28 | 19.50, 0.91 | 38.1 32.8 39.8 | 27.5 |
| 30 | 22.15, 3.81 | 14.49, 0.61 | 22.87, 2.19 | 42.6 34.1 42.9 | 89.6 |
| 35 | 11.80, 16.74 | 15.37, 2.07 | 28.23, 9.61 | 45.6 35.5 48.2 | 475 |
| 40 | 6.08, 5.76 | 15.48, 4.15 | 24.00, 17.54 | 27.1 36.4 49.5 | 551 |
| 45 | 10.61, 5.48 | 9.71, 10.02 | 0.03, 28.57 | 31.7 37.0 59.3 | 1140 |
| 50 | 9.80, 6.27 | 9.31, 2.07 | -0.32, 5.54 | 31.7 26.4 33.9 | 630 |
| 55 | 7.12, 3.63 | 11.98, 2.72 | 6.40, 3.27 | 24.1 31.2 22.2 | 387 |
| 60 | 10.61, 2.14 | 10.42, 4.09 | 9.15, 4.46 | 28.7 29.9 28.5 | 418 |
| 65 | 11.29, 4.20 | 10.85, 2.43 | 8.26, 4.86 | 31.3 29.3 27.8 | 489 |
| 70 | 8.77, 4.89 | 11.93, 2.27 | 10.63, 5.92 | 28.6 30.9 32.2 | 587 |
| 75 | 10.15, 2.94 | 12.48, 1.82 | 6.93, 6.75 | 28.5 31.5 29.9 | 592 |
| 80 | 12.67, 5.67 | 13.19, 2.72 | 10.27, 5.80 | 34.3 32.9 31.7 | 678 |
| 85 | 8.79, 4.00 | 14.32, 4.20 | 7.06, 5.19 | 27.4 35.1 26.9 | 758 |
| 90 | 9.19, 3.54 | 15.55, 5.85 | 7.36, 4.68 | 27.5 37.4 26.3 | 802 |
| 95 | 10.61, 3.02 | 12.47, 7.84 | 9.06, 2.66 | 29.3 36.2 26.4 | 779 |
| 100 | 11.06, 3.29 | 9.53, 5.57 | 11.41, 4.11 | 30.2 30.5 31.4 | 819 |
| 105 | 12.57, 3.28 | 10.04, 4.47 | 13.38, 5.99 | 32.4 29.8 35.3 | 857 |
| 110 | 12.73, 6.05 | 12.14, 4.26 | 10.38, 8.63 | 34.7 32.4 35.5 | 1234 |
| 115 | 11.36, 5.84 | 11.75, 3.46 | 9.61, 11.17 | 32.9 31.3 38.6 | 1417 |
| 120 | 9.92, 4.97 | 14.09, 4.35 | 6.34, 9.51 | 30.2 34.9 35.2 | 1475 |
| 125 | 12.89, 4.27 | 15.16, 5.44 | 6.29, 5.69 | 33.4 36.8 27.1 | 1216 |
| 130 | 14.05, 5.72 | 12.60, 6.72 | 8.67, 5.92 | 35.8 35.1 30.0 | 1428 |
| 135 | 13.12, 8.65 | 15.18, 4.28 | 10.42, 9.56 | 37.5 36.1 36.7 | 1723 |
| 140 | 13.88, 7.77 | 18.77, 5.40 | 7.10, 9.51 | 37.3 40.2 35.3 | 1858 |
| 145 | 15.64, 8.57 | 23.19, 8.59 | 7.48, 8.41 | 39.4 44.9 33.4 | 2004 |
| 150 | 16.38, 11.62 | 29.19, 18.62 | 8.72, 8.54 | 42.3 51.8 34.2 | 2720 |
| 155 | 14.15, 17.70 | 11.48, 31.34 | 9.57, 11.72 | 46.8 56.8 39.3 | 4570 |
| 160 | 11.98, 19.91 | 4.43, 26.37 | 2.66, 18.07 | 48.6 55.7 49.7 | 5701 |
| 165 | 2.34, 17.49 | 7.76, 22.34 | -0.79, 10.00 | 49.4 51.3 43.9 | 5467 |
| 170 | 6.33, 12.81 | -0.83, 26.28 | 0.52, 7.08 | 40.8 58.5 35.0 | 5335 |
| 175 | 7.26, 18.15 | -0.50, 19.46 | 1.64, 7.58 | 47.5 53.7 33.8 | 5415 |
| 180 | 2.27, 17.80 | -8.74, 24.18 | 2.02, 7.26 | 49.7 64.2 32.3 | 6492 |
| 185 | -1.53, 17.53 | -9.12, 12.33 | 2.49, 6.80 | 53.3 64.5 30.3 | 6301 |
| 190 | -2.65, 13.50 | -7.28, 10.25 | 0.65, 7.68 | 51.6 61.3 36.1 | 6282 |
| 195 | -0.07, 12.79 | -3.73, 8.76 | 1.41, 5.35 | 46.4 51.1 27.4 | 5347 |
| 200 | -2.22, 13.74 | -4.52, 9.71 | 2.65, 5.72 | 51.0 53.8 26.6 | 5824 |
| 205 | -5.16, 12.78 | -4.43, 7.38 | 2.05, 6.24 | 56.1 53.8 29.1 | 6125 |
| 210 | -5.43, 10.53 | -3.24, 8.37 | 2.35, 7.19 | 56.4 49.3 31.6 | 6181 |
| 215 | -5.90, 6.62 | -5.57, 6.68 | -0.12, 4.95 | 60.4 59.0 31.4 | 6287 |
| 220 | -3.70, 5.59 | -3.89, 5.49 | 2.14, 3.37 | 51.7 52.9 17.6 | 5113 |
| 225 | -1.46, 5.62 | -4.04, 4.95 | 3.81, 4.49 | 39.5 54.6 22.0 | 4910 |
| 230 | -2.17, 9.06 | -3.62, 4.25 | 3.49, 5.43 | 46.4 53.7 25.1 | 5547 |
| 235 | -5.30, 5.91 | -2.91, 2.95 | 3.13, 5.81 | 59.1 53.2 26.5 | 5677 |
| 240 | -4.64, 3.64 | -1.80, 2.59 | 3.48, 4.83 | 62.6 43.3 23.1 | 5009 |
| 245 | -2.57, 2.60 | -0.01, 2.76 | 6.72, 6.32 | 51.9 23.2 28.9 | 4166 |
| 250 | -1.39, 2.85 | 0.44, 5.21 | 4.85, 14.84 | 37.7 29.8 44.4 | 5632 |
| 255 | -0.17, 3.51 | -1.26, 5.56 | -4.91, 9.87 | 27.1 38.4 54.9 | 6457 |
| 260 | -0.31, 5.05 | -3.01, 5.14 | -3.08, 4.84 | 32.6 48.2 49.0 | 6377 |
| 265 | -2.35, 6.48 | -2.33, 3.19 | -0.45, 4.12 | 44.7 46.6 30.8 | 6034 |
| 270 | -3.57, 3.70 | -2.03, 4.42 | 1.17, 5.79 | 55.2 42.3 29.5 | 6199 |
| 275 | -2.89, 2.80 | -3.72, 2.88 | -1.98, 7.53 | 53.9 60.5 44.1 | 7049 |
| 280 | -2.11, 1.97 | -2.83, 1.37 | -3.06, 4.01 | 51.4 67.9 50.4 | 6242 |
| 285 | -1.21, 2.68 | -1.87, 1.04 | -1.77, 3.15 | 35.8 62.0 41.2 | 5367 |
| 290 | -2.47, 2.46 | -1.43, 0.87 | -1.08, 2.30 | 51.8 58.6 34.9 | 5241 |
| 295 | -1.85, 1.54 | -0.78, 0.67 | 0.37, 2.38 | 52.6 48.3 18.2 | 4225 |
| 300 | -1.65, 1.29 | -0.12, 0.80 | 0.91, 3.16 | 53.2 21.2 19.3 | 3941 |
| 305 | -1.03, 0.89 | 0.29, 1.45 | 1.04, 5.26 | 48.6 13.7 28.0 | 4257 |
| 310 | -0.36, 1.00 | -0.13, 1.64 | -2.33, 4.36 | 27.0 20.6 44.5 | 4795 |
| 315 | -0.01, 1.72 | -0.25, 1.57 | -1.45, 2.35 | 19.0 22.6 39.8 | 4409 |
| 320 | -1.10, 1.95 | -0.33, 1.66 | -0.60, 2.31 | 36.4 24.1 28.4 | 4721 |
| 325 | -1.06, 1.05 | -0.66, 1.03 | -0.04, 2.08 | 45.6 35.3 20.8 | 4262 |
| 330 | -0.70, 0.67 | -0.20, 0.60 | 0.88, 3.22 | 45.7 27.6 19.8 | 3688 |
| 335 | -0.30, 0.54 | 0.25, 0.51 | -1.52, 4.48 | 33.9 10.2 38.7 | 3991 |
| 340 | 0.09, 0.57 | 0.69, 0.59 | -2.14, 2.24 | 15.6 3.2 49.5 | 3479 |
| 345 | 0.26, 0.86 | 1.09, 0.96 | -1.45, 1.46 | 10.9 4.2 46.9 | 3342 |
| 350 | 0.12, 0.97 | 1.09, 1.74 | -0.90, 1.37 | 14.4 9.8 37.0 | 3625 |
| 355 | -0.01, 0.81 | 0.04, 2.06 | -0.93, 1.32 | 17.7 19.8 38.2 | 4122 |
| 360 | 0.06, 0.68 | -0.44, 1.26 | -0.82, 0.97 | 15.9 27.1 41.2 | 3805 |
| 365 | 0.15, 0.54 | -0.27, 0.65 | -0.54, 0.68 | 13.4 29.3 39.5 | 3048 |
| 370 | 0.16, 0.49 | 0.07, 0.39 | -0.25, 0.61 | 13.2 18.3 29.4 | 2331 |
| 375 | 0.26, 0.30 | 0.33, 0.34 | 0.02, 0.66 | 9.8 7.6 17.6 | 1722 |
| 380 | 0.41, 0.22 | 0.40, 0.35 | -0.13, 0.78 | 5.2 5.7 21.7 | 1748 |
| 385 | 0.54, 0.15 | 0.50, 0.21 | -0.13, 0.43 | 2.5 3.3 28.8 | 1261 |
| 390 | 0.67, 0.11 | 0.65, 0.14 | 0.10, 0.25 | 1.1 1.3 19.1 | 724 |
| 395 | 0.79, 0.09 | 0.78, 0.11 | 0.30, 0.18 | 0.4 0.5 8.4 | 440 |
| 400 | 0.88, 0.08 | 0.90, 0.09 | 0.47, 0.14 | 0.1 0.1 3.7 | 315 |
| 405 | 0.97, 0.07 | 0.99, 0.08 | 0.60, 0.11 | 0.0 0.0 1.7 | 248 |
| 410 | 1.05, 0.06 | 1.08, 0.07 | 0.72, 0.10 | 0.0 0.1 0.7 | 206 |
| 415 | 1.13, 0.05 | 1.16, 0.06 | 0.83, 0.09 | 0.1 0.2 0.3 | 176 |
| 420 | 1.19, 0.05 | 1.23, 0.05 | 0.92, 0.08 | 0.2 0.3 0.1 | 155 |
| 425 | 1.26, 0.05 | 1.30, 0.05 | 1.01, 0.07 | 0.3 0.4 0.0 | 138 |
| 430 | 1.31, 0.04 | 1.36, 0.05 | 1.09, 0.06 | 0.5 0.6 0.1 | 124 |
| 435 | 1.37, 0.04 | 1.42, 0.04 | 1.16, 0.06 | 0.6 0.8 0.2 | 113 |
| 440 | 1.42, 0.04 | 1.47, 0.04 | 1.23, 0.05 | 0.8 0.9 0.3 | 104 |
| 445 | 1.47, 0.04 | 1.52, 0.04 | 1.29, 0.05 | 0.9 1.1 0.4 | 95.7 |
| 450 | 1.51, 0.03 | 1.57, 0.03 | 1.35, 0.05 | 1.1 1.3 0.6 | 88.9 |
| 455 | 1.56, 0.03 | 1.61, 0.03 | 1.41, 0.04 | 1.2 1.4 0.7 | 83.0 |

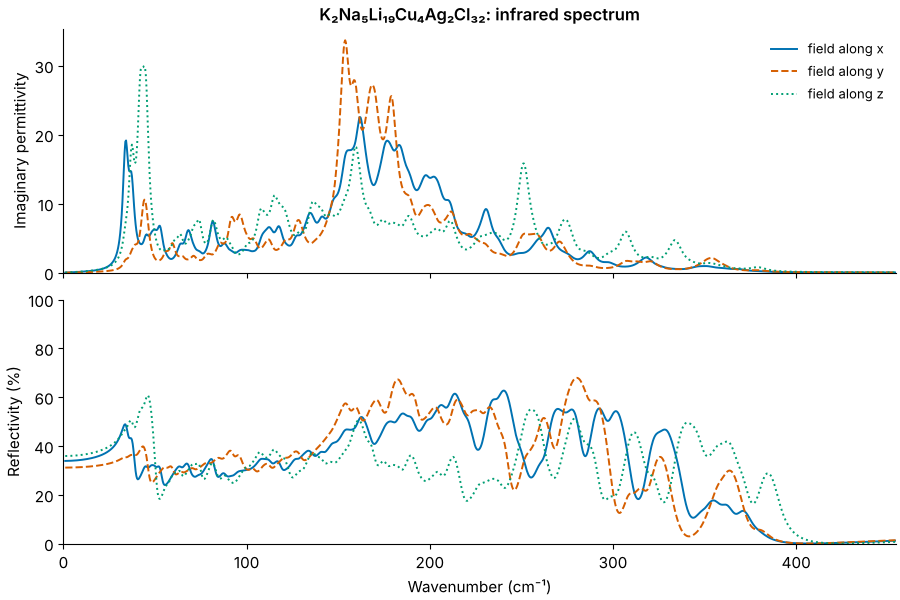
The imaginary permittivity (top) and the reflectivity at normal incidence (bottom) of ordering F2-210 (P1), for light polarised along each Cartesian axis. Each line has an assumed width of 3 cm⁻¹ plus 2% of its frequency.

Without damping, the widest bands of negative permittivity are 287–296 cm⁻¹ along x; 275–286 cm⁻¹ along y; 379–389 cm⁻¹ along z.

#### Error bars

The whole strength is 16077 ± 80 km/mol per formula unit. Worked out again, it changes by 79.9 with the Born charges raised by the program's estimate of their error. With the field's response in HSE06 instead it is 16407 km/mol per formula unit, which the error bar leaves out.

The error bars are numerical, and rounded up. They leave out the functional's own error, which is usually the larger, and all effects of temperature.

### Ordering F2-1 (P1)

#### The lines

A vibration absorbs infrared light if it moves charge. Its dipole p is the sum over the atoms of the Born charge times the mass-weighted eigenvector over the root of the mass. The modes are from r²SCAN+rVV10 and the Born charges from r²SCAN, both in our DFT code. A line's strength, averaged over directions, is 974.88 |p|² in km/mol of cells, with p in e/√amu. For the strongest, at 179 cm⁻¹ (A), that is 974.88 × 0.59131 = 576.5 km/mol, and the cell holds one formula unit.

| cm⁻¹ | µm | Symmetry | Strength (km/mol per formula unit) | Share of all (%) | Share along x, y, z (%) | Kinetic energy and motion |
| --- | --- | --- | --- | --- | --- | --- |
| 21.9 | 457.6 | A | 20.5 | 0.1 | 77 19 4 | Ag 79% |
| 26.8 | 372.8 | A | 37.8 | 0.2 | 89 5 6 | Ag 76% |
| 30.6 | 326.7 | A | 15.8 | 0.1 | 17 0 83 | Cu 73% |
| 35.9 | 278.3 | A | 18.6 | 0.1 | 1 89 10 | Cu 81% |
| 41.5 | 241.0 | A | 11.3 | 0.1 | 93 1 6 | Cl 38%, Cu 33% |
| 43.1 | 232.1 | A | 15.1 | 0.1 | 95 1 5 | Cu 64%, Cl 15% |
| 47.8 | 209.2 | A | 24.1 | 0.2 | 0 12 88 | Ag 40%, Cl 27%, Cu 24% |
| 48.6 | 205.8 | A | 10.1 | 0.1 | 14 12 74 | Ag 52%, Cl 24%, Cu 16% |
| 51.2 | 195.2 | A | 17.7 | 0.1 | 77 6 18 | Cl 43%, Cu 25% |
| 53.3 | 187.7 | A | 40.9 | 0.3 | 27 1 72 | Cu 41%, Ag 30%, Cl 24% |
| 55.0 | 181.8 | A | 0.741 | 0.0 | 16 84 0 | Cu 39%, Cl 31% |
| 56.9 | 175.6 | A | 4.16 | 0.0 | 86 0 14 | Cu 46%, Cl 33% |
| 58.0 | 172.3 | A | 21.1 | 0.1 | 2 0 98 | Cu 56%, Cl 26% |
| 60.2 | 166.2 | A | 4.09 | 0.0 | 12 76 13 | Cu 47%, Cl 23%, Ag 22% |
| 60.9 | 164.3 | A | 14.3 | 0.1 | 14 51 36 | Cl 35%, Cu 30%, Ag 26% |
| 62.6 | 159.8 | A | 35.9 | 0.2 | 50 18 31 | Cl 45%, Cu 35% |
| 65.1 | 153.6 | A | 6.66 | 0.0 | 40 5 55 | Cu 45%, Cl 40% |
| 66.0 | 151.5 | A | 53.9 | 0.3 | 25 2 74 | Cu 53%, Cl 35% |
| 68.2 | 146.6 | A | 22.2 | 0.1 | 25 1 73 | Cl 54%, Cu 33% |
| 72.6 | 137.8 | A | 34.0 | 0.2 | 20 47 33 | Cl 53%, Cu 26% |
| 73.8 | 135.4 | A | 6.52 | 0.0 | 43 6 51 | Cl 66%, Cu 17% |
| 76.0 | 131.5 | A | 55.3 | 0.3 | 32 12 56 | Cl 72% |
| 80.9 | 123.6 | A | 4.86 | 0.0 | 21 26 52 | Cl 62% |
| 82.3 | 121.5 | A | 4.47 | 0.0 | 62 35 3 | Cl 70% |
| 83.8 | 119.3 | A | 18.7 | 0.1 | 63 6 32 | Cl 69% |
| 85.4 | 117.1 | A | 11.2 | 0.1 | 99 1 0 | Cl 58%, K 22% |
| 88.0 | 113.7 | A | 5.97 | 0.0 | 1 73 26 | Cl 69%, Na 15% |
| 90.5 | 110.5 | A | 14.8 | 0.1 | 79 4 16 | Cl 66% |
| 91.4 | 109.4 | A | 12.6 | 0.1 | 32 64 5 | Cl 76% |
| 92.2 | 108.5 | A | 12.9 | 0.1 | 62 10 28 | Cl 79% |
| 94.8 | 105.5 | A | 4.52 | 0.0 | 6 93 1 | Cl 74% |
| 95.5 | 104.7 | A | 14.6 | 0.1 | 54 42 4 | Cl 70% |
| 95.6 | 104.6 | A | 37.5 | 0.2 | 3 68 29 | Cl 75% |
| 100.4 | 99.6 | A | 26.0 | 0.2 | 8 39 53 | Cl 73% |
| 101.5 | 98.6 | A | 4.90 | 0.0 | 37 34 28 | Cl 81% |
| 101.8 | 98.2 | A | 18.4 | 0.1 | 86 6 9 | Cl 79% |
| 102.7 | 97.4 | A | 4.62 | 0.0 | 27 69 4 | Cl 81% |
| 103.8 | 96.3 | A | 13.0 | 0.1 | 2 8 90 | Cl 72% |
| 104.7 | 95.5 | A | 23.2 | 0.1 | 60 20 20 | Cl 85% |
| 107.2 | 93.3 | A | 37.5 | 0.2 | 47 1 52 | Cl 80% |
| 109.0 | 91.7 | A | 18.2 | 0.1 | 2 0 97 | Cl 87% |
| 109.7 | 91.1 | A | 31.9 | 0.2 | 1 0 99 | Cl 85% |
| 110.3 | 90.6 | A | 21.6 | 0.1 | 0 76 24 | Cl 75% |
| 111.6 | 89.6 | A | 14.9 | 0.1 | 9 43 47 | Cl 73% |
| 114.5 | 87.3 | A | 6.75 | 0.0 | 45 41 15 | Cl 80% |
| 114.7 | 87.2 | A | 19.0 | 0.1 | 0 6 94 | Cl 76% |
| 115.5 | 86.6 | A | 10.2 | 0.1 | 4 83 13 | Cl 87% |
| 117.0 | 85.5 | A | 52.5 | 0.3 | 82 11 7 | Cl 80% |
| 118.1 | 84.7 | A | 14.9 | 0.1 | 14 1 85 | Cl 78% |
| 118.3 | 84.6 | A | 12.1 | 0.1 | 63 34 3 | Cl 79% |
| 120.3 | 83.1 | A | 71.1 | 0.4 | 55 0 45 | Cl 72%, Na 17% |
| 120.8 | 82.8 | A | 27.1 | 0.2 | 42 2 55 | Cl 79% |
| 122.1 | 81.9 | A | 11.1 | 0.1 | 87 8 5 | Cl 80% |
| 123.7 | 80.9 | A | 40.1 | 0.3 | 0 0 99 | Cl 69%, Na 21% |
| 124.4 | 80.4 | A | 16.0 | 0.1 | 75 21 3 | Cl 81% |
| 124.9 | 80.1 | A | 13.2 | 0.1 | 24 0 76 | Cl 76% |
| 126.8 | 78.9 | A | 6.28 | 0.0 | 12 17 71 | Cl 79% |
| 127.3 | 78.5 | A | 23.8 | 0.1 | 25 0 75 | Cl 74% |
| 128.5 | 77.8 | A | 35.4 | 0.2 | 30 33 37 | Cl 83% |
| 129.4 | 77.3 | A | 34.0 | 0.2 | 3 40 57 | Cl 82% |
| 131.0 | 76.3 | A | 7.92 | 0.0 | 1 73 26 | Cl 80% |
| 131.8 | 75.9 | A | 35.7 | 0.2 | 17 72 11 | Cl 73% |
| 133.1 | 75.2 | A | 29.8 | 0.2 | 88 9 4 | Cl 65%, Na 16% |
| 135.2 | 74.0 | A | 36.0 | 0.2 | 0 94 6 | Cl 73% |
| 135.7 | 73.7 | A | 48.0 | 0.3 | 1 25 74 | Cl 75% |
| 137.0 | 73.0 | A | 130 | 0.8 | 1 41 58 | Cl 75% |
| 139.1 | 71.9 | A | 44.4 | 0.3 | 62 0 38 | Cl 73% |
| 139.9 | 71.5 | A | 128 | 0.8 | 17 69 15 | Cl 66%, Li 16% |
| 141.2 | 70.8 | A | 36.0 | 0.2 | 85 10 5 | Cl 67% |
| 142.2 | 70.3 | A | 212 | 1.3 | 0 27 73 | Cl 54%, Na 22% |
| 143.8 | 69.5 | A | 31.6 | 0.2 | 2 73 25 | Cl 57%, K 21% |
| 145.1 | 68.9 | A | 35.0 | 0.2 | 92 5 3 | Cl 73% |
| 145.8 | 68.6 | A | 127 | 0.8 | 43 5 51 | Cl 65%, Li 19% |
| 147.5 | 67.8 | A | 37.8 | 0.2 | 3 12 85 | Cl 83% |
| 148.3 | 67.4 | A | 108 | 0.7 | 8 46 46 | Cl 80% |
| 148.4 | 67.4 | A | 154 | 1.0 | 25 27 48 | Cl 70%, Li 15% |
| 149.0 | 67.1 | A | 45.1 | 0.3 | 8 2 90 | Cl 71% |
| 151.1 | 66.2 | A | 54.9 | 0.3 | 46 51 3 | Cl 77% |
| 151.5 | 66.0 | A | 278 | 1.7 | 33 66 1 | Cl 59%, Li 22% |
| 153.3 | 65.2 | A | 13.3 | 0.1 | 92 1 7 | Cl 71% |
| 153.8 | 65.0 | A | 3.37 | 0.0 | 13 26 61 | Cl 69%, Li 15% |
| 154.5 | 64.7 | A | 137 | 0.9 | 5 48 47 | Cl 63%, Li 16% |
| 155.9 | 64.1 | A | 24.5 | 0.2 | 25 72 3 | Cl 65%, Li 17% |
| 157.8 | 63.4 | A | 45.8 | 0.3 | 2 40 58 | Cl 71%, Li 17% |
| 159.0 | 62.9 | A | 94.5 | 0.6 | 12 88 0 | Cl 56%, Li 28% |
| 160.1 | 62.4 | A | 144 | 0.9 | 19 0 80 | Cl 51%, Li 27%, Na 17% |
| 160.9 | 62.1 | A | 91.5 | 0.6 | 16 77 7 | Cl 56%, Li 30% |
| 162.2 | 61.7 | A | 61.1 | 0.4 | 16 63 21 | Cl 63% |
| 163.4 | 61.2 | A | 302 | 1.9 | 3 92 6 | Cl 58%, Li 34% |
| 163.7 | 61.1 | A | 104 | 0.6 | 1 14 85 | Cl 50%, Na 23%, Li 19% |
| 164.6 | 60.7 | A | 51.9 | 0.3 | 2 76 22 | Cl 67%, Li 17% |
| 166.1 | 60.2 | A | 200 | 1.3 | 27 66 8 | Cl 57%, Li 23% |
| 167.4 | 59.7 | A | 98.4 | 0.6 | 59 12 29 | Cl 65%, Li 22% |
| 168.0 | 59.5 | A | 286 | 1.8 | 0 99 1 | Cl 63%, Li 28% |
| 169.7 | 58.9 | A | 154 | 1.0 | 0 100 0 | Li 48%, Cl 42% |
| 171.0 | 58.5 | A | 145 | 0.9 | 13 83 3 | Cl 55%, Li 33% |
| 171.8 | 58.2 | A | 162 | 1.0 | 47 49 4 | Cl 70%, Li 19% |
| 173.1 | 57.8 | A | 18.3 | 0.1 | 0 90 10 | Cl 52%, Li 33% |
| 173.5 | 57.6 | A | 273 | 1.7 | 5 94 1 | Cl 67%, Li 28% |
| 174.3 | 57.4 | A | 17.5 | 0.1 | 29 56 16 | Cl 68%, Li 24% |
| 175.1 | 57.1 | A | 90.9 | 0.6 | 1 25 75 | Cl 58%, Li 32% |
| 176.2 | 56.7 | A | 137 | 0.9 | 70 26 4 | Cl 65%, Li 32% |
| 177.1 | 56.5 | A | 60.9 | 0.4 | 42 57 1 | Cl 59%, Li 32% |
| 178.2 | 56.1 | A | 348 | 2.2 | 32 54 13 | Cl 62%, Li 26% |
| 178.2 | 56.1 | A | 418 | 2.6 | 93 6 0 | Li 47%, Cl 42% |
| 178.7 | 55.9 | A | 576 | 3.6 | 1 97 2 | Li 49%, Cl 47% |
| 179.2 | 55.8 | A | 58.7 | 0.4 | 13 29 57 | Cl 59%, Na 19%, Li 18% |
| 179.9 | 55.6 | A | 149 | 0.9 | 26 5 68 | Cl 53%, Li 33% |
| 182.1 | 54.9 | A | 144 | 0.9 | 24 76 0 | Li 48%, Cl 47% |
| 182.8 | 54.7 | A | 81.9 | 0.5 | 1 0 99 | Cl 67%, Na 16% |
| 184.6 | 54.2 | A | 198 | 1.2 | 64 3 33 | Cl 49%, Li 41% |
| 185.0 | 54.1 | A | 104 | 0.7 | 29 67 4 | Cl 57%, Li 32% |
| 186.1 | 53.7 | A | 39.8 | 0.2 | 4 96 0 | Li 53%, Cl 42% |
| 187.4 | 53.4 | A | 158 | 1.0 | 72 17 11 | Cl 64%, Li 30% |
| 187.9 | 53.2 | A | 45.8 | 0.3 | 42 10 48 | Cl 65%, Li 26% |
| 189.0 | 52.9 | A | 41.8 | 0.3 | 94 4 2 | Li 48%, Cl 44% |
| 189.7 | 52.7 | A | 29.6 | 0.2 | 23 40 37 | Li 55%, Cl 40% |
| 190.5 | 52.5 | A | 52.1 | 0.3 | 49 14 37 | Cl 45%, Li 43% |
| 190.8 | 52.4 | A | 31.9 | 0.2 | 38 58 4 | Cl 61%, Li 23% |
| 191.7 | 52.2 | A | 37.3 | 0.2 | 34 14 51 | Cl 54%, Li 33% |
| 193.4 | 51.7 | A | 227 | 1.4 | 12 59 29 | Li 44%, Cl 42% |
| 194.8 | 51.3 | A | 74.7 | 0.5 | 1 25 75 | Li 50%, Cl 37% |
| 195.4 | 51.2 | A | 25.8 | 0.2 | 0 1 98 | Li 46%, Cl 41% |
| 196.2 | 51.0 | A | 394 | 2.5 | 95 2 2 | Li 45%, Cl 41% |
| 198.0 | 50.5 | A | 69.9 | 0.4 | 89 11 0 | Li 48%, Cl 42% |
| 199.0 | 50.3 | A | 26.9 | 0.2 | 94 1 5 | Li 58%, Cl 31% |
| 200.9 | 49.8 | A | 59.0 | 0.4 | 40 46 14 | Li 51%, Cl 38% |
| 203.2 | 49.2 | A | 77.2 | 0.5 | 87 11 2 | Cl 46%, Li 44% |
| 204.2 | 49.0 | A | 123 | 0.8 | 45 2 52 | Li 50%, Cl 37% |
| 204.6 | 48.9 | A | 34.1 | 0.2 | 41 31 28 | Li 59%, Cl 34% |
| 206.9 | 48.3 | A | 53.8 | 0.3 | 0 2 98 | Li 66%, Cl 25% |
| 207.6 | 48.2 | A | 55.5 | 0.3 | 5 55 40 | Li 53%, Cl 36% |
| 207.7 | 48.1 | A | 135 | 0.8 | 77 23 0 | Li 55%, Cl 36% |
| 209.4 | 47.8 | A | 88.4 | 0.6 | 90 2 8 | Li 53%, Cl 37% |
| 211.6 | 47.3 | A | 9.71 | 0.1 | 33 10 57 | Li 45%, Cl 38% |
| 213.4 | 46.9 | A | 113 | 0.7 | 46 52 2 | Li 57%, Cl 30% |
| 214.0 | 46.7 | A | 229 | 1.4 | 15 8 77 | Li 45%, Cl 39% |
| 215.1 | 46.5 | A | 60.6 | 0.4 | 64 33 4 | Cl 48%, Li 38% |
| 216.4 | 46.2 | A | 80.8 | 0.5 | 39 32 29 | Li 55%, Cl 39% |
| 216.9 | 46.1 | A | 40.6 | 0.3 | 72 13 15 | Li 45%, Cl 38% |
| 218.6 | 45.7 | A | 279 | 1.7 | 84 14 1 | Cl 46%, Li 42% |
| 220.3 | 45.4 | A | 99.3 | 0.6 | 46 39 15 | Cl 66%, Li 23% |
| 220.7 | 45.3 | A | 320 | 2.0 | 82 7 12 | Li 60%, Cl 28% |
| 222.2 | 45.0 | A | 122 | 0.8 | 61 13 26 | Li 52%, Cl 35% |
| 222.8 | 44.9 | A | 76.0 | 0.5 | 71 12 17 | Cl 51%, Li 37% |
| 224.6 | 44.5 | A | 161 | 1.0 | 23 46 32 | Li 50%, Cl 41% |
| 226.0 | 44.2 | A | 42.9 | 0.3 | 1 96 3 | Li 60%, Cl 32% |
| 227.0 | 44.0 | A | 109 | 0.7 | 3 3 94 | Li 64%, Cl 25% |
| 228.5 | 43.8 | A | 257 | 1.6 | 38 62 0 | Li 61%, Cl 31% |
| 229.5 | 43.6 | A | 42.1 | 0.3 | 53 33 14 | Li 44%, Cl 38% |
| 232.5 | 43.0 | A | 39.5 | 0.2 | 78 0 21 | Li 45%, Cl 42% |
| 234.3 | 42.7 | A | 133 | 0.8 | 62 13 25 | Li 61%, Cl 30% |
| 235.9 | 42.4 | A | 20.1 | 0.1 | 73 12 15 | Cl 69%, Li 19% |
| 238.1 | 42.0 | A | 8.47 | 0.1 | 95 3 1 | Li 59%, Cl 32% |
| 240.1 | 41.7 | A | 77.5 | 0.5 | 36 15 49 | Li 63%, Na 19%, Cl 17% |
| 242.0 | 41.3 | A | 83.9 | 0.5 | 22 9 69 | Li 64%, Cl 29% |
| 243.7 | 41.0 | A | 61.3 | 0.4 | 6 45 48 | Li 53%, Cl 33% |
| 246.7 | 40.5 | A | 9.25 | 0.1 | 28 6 67 | Cl 63%, Li 30% |
| 247.4 | 40.4 | A | 91.4 | 0.6 | 54 19 26 | Li 65%, Cl 32% |
| 250.2 | 40.0 | A | 106 | 0.7 | 3 12 86 | Li 54%, Cl 39% |
| 251.5 | 39.8 | A | 222 | 1.4 | 81 3 16 | Li 66%, Cl 33% |
| 254.9 | 39.2 | A | 25.4 | 0.2 | 0 11 89 | Cl 45%, Li 40% |
| 256.8 | 38.9 | A | 130 | 0.8 | 7 91 1 | Cl 62%, Na 19% |
| 257.9 | 38.8 | A | 240 | 1.5 | 37 26 38 | Li 56%, Cl 30% |
| 262.9 | 38.0 | A | 205 | 1.3 | 0 19 80 | Li 55%, Cl 27% |
| 268.6 | 37.2 | A | 88.5 | 0.6 | 34 49 17 | Li 76%, Cl 17% |
| 270.9 | 36.9 | A | 70.2 | 0.4 | 84 1 15 | Li 58%, Na 29% |
| 274.8 | 36.4 | A | 64.1 | 0.4 | 45 35 20 | Cl 49%, Li 27%, Cu 22%; stretches Cu–Cl |
| 278.4 | 35.9 | A | 278 | 1.7 | 32 2 66 | Li 59%, Cl 26% |
| 280.0 | 35.7 | A | 117 | 0.7 | 12 22 67 | Li 66%, Cl 23% |
| 280.3 | 35.7 | A | 98.7 | 0.6 | 38 4 57 | Li 46%, Cl 34%, Cu 18%; stretches Cu–Cl |
| 281.9 | 35.5 | A | 43.9 | 0.3 | 1 91 7 | Cl 55%, Cu 25%, Li 18%; stretches Cu–Cl |
| 288.2 | 34.7 | A | 508 | 3.2 | 23 1 76 | Li 77% |
| 289.4 | 34.6 | A | 77.2 | 0.5 | 39 53 8 | Li 83% |
| 300.1 | 33.3 | A | 66.3 | 0.4 | 42 41 16 | Li 89% |
| 301.9 | 33.1 | A | 114 | 0.7 | 7 92 0 | Na 55%, Cl 42% |
| 303.0 | 33.0 | A | 132 | 0.8 | 88 7 6 | Li 85% |
| 314.4 | 31.8 | A | 24.8 | 0.2 | 44 25 31 | Li 86% |
| 322.9 | 31.0 | A | 457 | 2.9 | 0 1 98 | Li 85% |
| 328.6 | 30.4 | A | 40.4 | 0.3 | 0 96 4 | Li 89% |
| 330.9 | 30.2 | A | 102 | 0.6 | 83 3 14 | Li 89% |
| 335.3 | 29.8 | A | 239 | 1.5 | 0 0 99 | Li 89% |
| 342.5 | 29.2 | A | 60.9 | 0.4 | 0 1 98 | Li 93% |
| 345.8 | 28.9 | A | 133 | 0.8 | 13 9 78 | Li 93% |
| 350.8 | 28.5 | A | 9.33 | 0.1 | 55 42 4 | Li 90% |
| 354.4 | 28.2 | A | 98.2 | 0.6 | 1 4 95 | Li 94% |
| 362.7 | 27.6 | A | 119 | 0.7 | 5 0 95 | Li 94% |
| 366.6 | 27.3 | A | 50.1 | 0.3 | 2 6 92 | Li 97% |
| 381.3 | 26.2 | A | 28.8 | 0.2 | 4 27 68 | Li 95% |

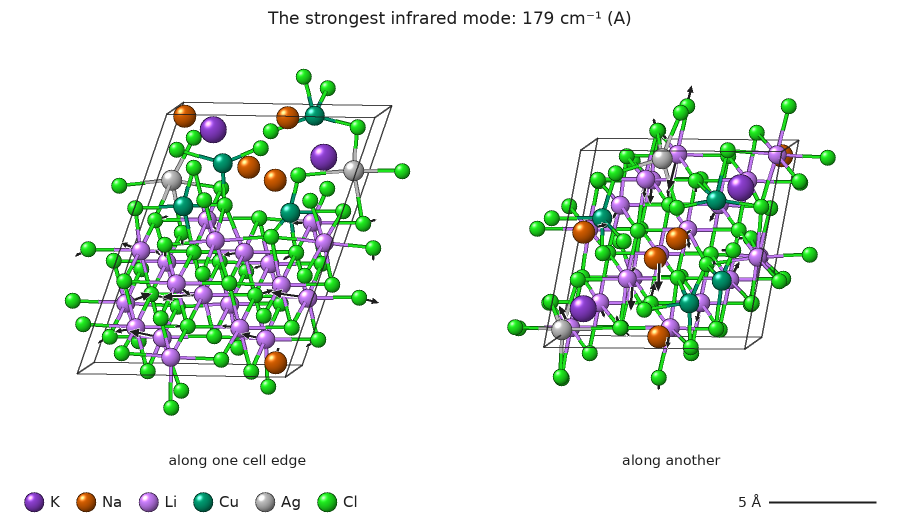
The strongest infrared mode of ordering F2-1 (P1), at 179 cm⁻¹ (A). Its kinetic energy and motion: Li 49%, Cl 47%. The arrows give the atoms' displacements, much enlarged and seen along two edges of the cell. Those under 15% of the largest are left out.

#### The spectrum

A line's oscillator tensor is S(αβ) = 4π(e²/4πε₀) p(α) p(β)/V, with e²/4πε₀ = 14.400 eV Å and V = 1195.89 Å³, times 521.47² to put it in cm⁻². With ε∞, from the permittivity's run, in the last row:

| cm⁻¹ | S xx | yy | zz | yz | xz | xy |
| --- | --- | --- | --- | --- | --- | --- |
| 21.9 | 670 | 165 | 32 | -72 | 146 | -333 |
| 26.8 | 1427 | 77 | 92 | -84 | 363 | -331 |
| 30.6 | 110 | 0 | 556 | 13 | -248 | -6 |
| 35.9 | 5 | 704 | 78 | 234 | -20 | -60 |
| 41.5 | 442 | 5 | 28 | 12 | 112 | 47 |
| 43.1 | 606 | 4 | 29 | -10 | 132 | -48 |
| 47.8 | 1 | 121 | 894 | 329 | 36 | 13 |
| 48.6 | 60 | 51 | 315 | -127 | -137 | 55 |
| 51.2 | 573 | 41 | 134 | 75 | 277 | 154 |
| 53.3 | 463 | 25 | 1239 | -176 | -758 | 107 |
| 55.0 | 5 | 26 | 0 | 0 | 0 | -12 |
| 56.9 | 152 | 0 | 24 | -1 | 60 | -3 |
| 58.0 | 16 | 0 | 876 | 15 | -117 | -2 |
| 60.2 | 20 | 131 | 22 | -54 | 21 | -51 |
| 60.9 | 81 | 305 | 215 | 256 | -132 | -158 |
| 62.6 | 762 | 278 | 473 | -363 | 601 | -460 |
| 65.1 | 114 | 13 | 154 | 45 | 132 | 39 |
| 66.0 | 561 | 39 | 1676 | -257 | 970 | -149 |
| 68.2 | 238 | 14 | 685 | 96 | 404 | 57 |
| 72.6 | 286 | 680 | 471 | -566 | 367 | -441 |
| 73.8 | 119 | 15 | 141 | 46 | 130 | 43 |
| 76.0 | 743 | 285 | 1307 | 610 | 986 | 460 |
| 80.9 | 43 | 54 | 107 | -76 | -68 | 49 |
| 82.3 | 116 | 67 | 6 | -20 | -26 | 88 |
| 83.8 | 493 | 44 | 250 | -105 | 352 | -148 |
| 85.4 | 469 | 4 | 1 | -2 | -18 | 41 |
| 88.0 | 2 | 183 | 67 | -111 | 11 | -19 |
| 90.5 | 496 | 28 | 102 | -53 | -226 | 117 |
| 91.4 | 169 | 337 | 24 | -91 | 64 | -239 |
| 92.2 | 337 | 57 | 153 | 93 | -227 | -138 |
| 94.8 | 11 | 177 | 2 | -21 | 5 | -45 |
| 95.5 | 332 | 260 | 23 | 77 | 87 | 294 |
| 95.6 | 54 | 1074 | 455 | -699 | 156 | -240 |
| 100.4 | 89 | 427 | 580 | 498 | 228 | 195 |
| 101.5 | 77 | 71 | 59 | 64 | 68 | 74 |
| 101.8 | 665 | 43 | 69 | -54 | 213 | -170 |
| 102.7 | 52 | 135 | 8 | 32 | 20 | 84 |
| 103.8 | 12 | 42 | 494 | -144 | 76 | -22 |
| 104.7 | 583 | 199 | 196 | -198 | 338 | -341 |
| 107.2 | 745 | 9 | 827 | 88 | 785 | 83 |
| 109.0 | 18 | 2 | 747 | 34 | -116 | -5 |
| 109.7 | 8 | 1 | 1336 | 34 | 105 | 3 |
| 110.3 | 1 | 695 | 218 | -389 | -11 | 19 |
| 111.6 | 58 | 273 | 299 | -286 | 132 | -126 |
| 114.5 | 128 | 116 | 41 | -69 | 73 | -122 |
| 114.7 | 0 | 50 | 753 | 195 | 10 | 2 |
| 115.5 | 17 | 358 | 57 | -143 | -31 | 77 |
| 117.0 | 1812 | 245 | 159 | -197 | 536 | -667 |
| 118.1 | 89 | 8 | 532 | -65 | 217 | -27 |
| 118.3 | 323 | 173 | 14 | -49 | 67 | -236 |
| 120.3 | 1641 | 15 | 1347 | -141 | 1487 | -156 |
| 120.8 | 484 | 28 | 633 | 133 | 553 | 116 |
| 122.1 | 409 | 36 | 24 | 30 | 99 | 122 |
| 123.7 | 5 | 7 | 1681 | 110 | -95 | -6 |
| 124.4 | 508 | 145 | 22 | -56 | 105 | -272 |
| 124.9 | 135 | 0 | 422 | 2 | 239 | 1 |
| 126.8 | 32 | 45 | 189 | -92 | -77 | 38 |
| 127.3 | 256 | 0 | 749 | -3 | 437 | -2 |
| 128.5 | 450 | 487 | 557 | 521 | 500 | 468 |
| 129.4 | 47 | 571 | 819 | -684 | 196 | -164 |
| 131.0 | 4 | 243 | 88 | -146 | 18 | -30 |
| 131.8 | 253 | 1090 | 162 | -421 | 203 | -525 |
| 133.1 | 1104 | 111 | 44 | -70 | 221 | -350 |
| 135.2 | 5 | 1427 | 86 | -350 | 21 | -84 |
| 135.7 | 22 | 500 | 1505 | -867 | 182 | -105 |
| 137.0 | 68 | 2258 | 3157 | 2670 | 462 | 391 |
| 139.1 | 1164 | 2 | 710 | 40 | 909 | 52 |
| 139.9 | 900 | 3707 | 801 | -1724 | 849 | -1826 |
| 141.2 | 1288 | 149 | 81 | -110 | 324 | -438 |
| 142.2 | 6 | 2397 | 6561 | -3966 | -198 | 120 |
| 143.8 | 23 | 973 | 337 | -573 | -88 | 150 |
| 145.1 | 1362 | 72 | 43 | -56 | -242 | 312 |
| 145.8 | 2335 | 294 | 2741 | 897 | -2530 | -828 |
| 147.5 | 49 | 196 | 1349 | 515 | -256 | -98 |
| 148.3 | 366 | 2099 | 2107 | 2103 | 878 | 876 |
| 148.4 | 1643 | 1749 | 3101 | -2329 | -2257 | 1695 |
| 149.0 | 152 | 34 | 1718 | -240 | -510 | 71 |
| 151.1 | 1061 | 1188 | 67 | 283 | 267 | 1123 |
| 151.5 | 3813 | 7790 | 123 | 978 | 684 | 5450 |
| 153.3 | 517 | 6 | 38 | -15 | 140 | -56 |
| 153.8 | 19 | 36 | 87 | 56 | -41 | -26 |
| 154.5 | 269 | 2760 | 2737 | 2749 | 859 | 862 |
| 155.9 | 262 | 742 | 32 | 154 | -92 | -441 |
| 157.8 | 39 | 766 | 1129 | -930 | 210 | -173 |
| 159.0 | 481 | 3496 | 12 | 208 | 77 | 1297 |
| 160.1 | 1166 | 29 | 4889 | -377 | 2388 | -184 |
| 160.9 | 614 | 2986 | 261 | -882 | 400 | -1353 |
| 162.2 | 415 | 1616 | 547 | -940 | 477 | -819 |
| 163.4 | 342 | 11680 | 722 | -2904 | -497 | 1999 |
| 163.7 | 58 | 603 | 3726 | 1499 | -463 | -186 |
| 164.6 | 40 | 1658 | 491 | 902 | 140 | 257 |
| 166.1 | 2245 | 5549 | 661 | -1915 | -1218 | 3529 |
| 167.4 | 2447 | 485 | 1221 | -770 | -1728 | 1090 |
| 168.0 | 11 | 11919 | 144 | 1312 | -40 | -366 |
| 169.7 | 9 | 6481 | 10 | 259 | 10 | 241 |
| 171.0 | 817 | 5094 | 210 | 1034 | 414 | 2040 |
| 171.8 | 3240 | 3333 | 253 | -918 | -905 | 3286 |
| 173.1 | 3 | 693 | 76 | 229 | 16 | 48 |
| 173.5 | 572 | 10856 | 84 | -956 | 219 | -2492 |
| 174.3 | 212 | 412 | 115 | 218 | -157 | -296 |
| 175.1 | 25 | 945 | 2866 | -1646 | -268 | 154 |
| 176.2 | 4066 | 1507 | 211 | -563 | -925 | 2475 |
| 177.1 | 1069 | 1471 | 31 | -213 | 182 | -1254 |
| 178.2 | 4768 | 7973 | 1955 | 3948 | -3053 | -6166 |
| 178.2 | 16464 | 1107 | 71 | -281 | 1084 | -4269 |
| 178.7 | 240 | 23621 | 469 | -3329 | -336 | 2382 |
| 179.2 | 327 | 731 | 1422 | 1019 | -682 | -489 |
| 179.9 | 1656 | 326 | 4288 | 1182 | -2665 | -735 |
| 182.1 | 1440 | 4636 | 0 | -25 | -14 | 2584 |
| 182.8 | 40 | 5 | 3413 | 125 | 370 | 14 |
| 184.6 | 5358 | 223 | 2771 | -785 | -3853 | 1092 |
| 185.0 | 1275 | 2949 | 164 | -695 | -457 | 1939 |
| 186.1 | 61 | 1620 | 0 | 28 | -5 | -314 |
| 187.4 | 4802 | 1129 | 723 | 903 | 1863 | 2328 |
| 187.9 | 820 | 186 | 927 | -416 | -872 | 391 |
| 189.0 | 1661 | 72 | 32 | 48 | -232 | -346 |
| 189.7 | 291 | 496 | 462 | -479 | 367 | -380 |
| 190.5 | 1076 | 307 | 815 | 500 | 937 | 575 |
| 190.8 | 515 | 775 | 56 | -208 | -169 | 632 |
| 191.7 | 539 | 228 | 808 | -429 | 660 | -350 |
| 193.4 | 1171 | 5633 | 2797 | 3969 | 1809 | 2568 |
| 194.8 | 18 | 773 | 2362 | 1352 | 204 | 117 |
| 195.4 | 2 | 14 | 1074 | 124 | 47 | 5 |
| 196.2 | 15887 | 353 | 403 | 377 | -2529 | -2367 |
| 198.0 | 2632 | 320 | 0 | -9 | -27 | 918 |
| 199.0 | 1068 | 8 | 59 | -22 | 252 | -93 |
| 200.9 | 1003 | 1134 | 351 | 631 | 594 | 1067 |
| 203.2 | 2846 | 351 | 61 | -146 | 416 | -999 |
| 204.2 | 2355 | 122 | 2726 | -576 | 2534 | -536 |
| 204.6 | 596 | 447 | 398 | 421 | -487 | -516 |
| 206.9 | 1 | 55 | 2216 | 350 | -37 | -6 |
| 207.6 | 118 | 1279 | 944 | 1099 | 334 | 389 |
| 207.7 | 4361 | 1314 | 9 | 107 | -194 | -2394 |
| 209.4 | 3366 | 64 | 301 | 139 | 1006 | 464 |
| 211.6 | 136 | 39 | 235 | -96 | -179 | 73 |
| 213.4 | 2189 | 2492 | 105 | -512 | 480 | -2335 |
| 214.0 | 1429 | 820 | 7417 | -2466 | 3255 | -1083 |
| 215.1 | 1629 | 834 | 96 | 283 | 395 | 1166 |
| 216.4 | 1317 | 1096 | 997 | 1046 | 1146 | 1202 |
| 216.9 | 1228 | 224 | 264 | -243 | -569 | 524 |
| 218.6 | 9908 | 1702 | 162 | -524 | -1265 | 4107 |
| 220.3 | 1948 | 1630 | 614 | -1000 | 1094 | -1782 |
| 220.7 | 11031 | 916 | 1574 | -1201 | 4166 | -3179 |
| 222.2 | 3122 | 690 | 1316 | -953 | -2027 | 1467 |
| 222.8 | 2275 | 381 | 552 | -459 | -1121 | 931 |
| 224.6 | 1555 | 3104 | 2154 | 2586 | 1830 | 2197 |
| 226.0 | 13 | 1742 | 57 | -315 | -28 | 152 |
| 227.0 | 158 | 122 | 4303 | -725 | 824 | -139 |
| 228.5 | 4083 | 6754 | 2 | -101 | 78 | -5251 |
| 229.5 | 935 | 591 | 252 | 386 | 486 | 744 |
| 232.5 | 1308 | 3 | 355 | 33 | -682 | -64 |
| 234.3 | 3458 | 753 | 1403 | -1028 | 2203 | -1614 |
| 235.9 | 620 | 105 | 124 | -115 | -278 | 256 |
| 238.1 | 341 | 12 | 4 | 7 | 37 | 65 |
| 240.1 | 1173 | 483 | 1614 | 883 | 1376 | 753 |
| 242.0 | 774 | 311 | 2455 | 874 | -1378 | -490 |
| 243.7 | 167 | 1168 | 1252 | -1209 | 458 | -442 |
| 246.7 | 109 | 22 | 260 | 75 | 168 | 48 |
| 247.4 | 2102 | 741 | 1014 | -867 | 1460 | -1248 |
| 250.2 | 112 | 519 | 3828 | 1409 | -656 | -241 |
| 251.5 | 7552 | 274 | 1531 | 647 | -3400 | -1438 |
| 254.9 | 0 | 115 | 956 | -331 | 3 | -1 |
| 256.8 | 410 | 5007 | 55 | 524 | 150 | 1433 |
| 257.9 | 3696 | 2604 | 3817 | 3153 | -3756 | -3102 |
| 262.9 | 11 | 1680 | 6942 | 3415 | -278 | -137 |
| 268.6 | 1289 | 1818 | 631 | -1071 | 901 | -1531 |
| 270.9 | 2493 | 26 | 444 | -108 | 1052 | -255 |
| 274.8 | 1225 | 941 | 538 | 712 | -812 | -1074 |
| 278.4 | 3739 | 287 | 7701 | -1487 | -5366 | 1036 |
| 280.0 | 574 | 1073 | 3277 | 1875 | 1371 | 785 |
| 280.3 | 1601 | 179 | 2385 | -654 | -1954 | 536 |
| 281.9 | 20 | 1696 | 138 | -483 | 53 | -185 |
| 288.2 | 4927 | 277 | 16235 | 2121 | -8944 | -1168 |
| 289.4 | 1285 | 1722 | 252 | -659 | 569 | -1488 |
| 300.1 | 1189 | 1154 | 455 | 725 | -736 | -1171 |
| 301.9 | 357 | 4439 | 17 | -274 | -78 | 1260 |
| 303.0 | 4868 | 376 | 313 | -343 | -1235 | 1353 |
| 314.4 | 459 | 257 | 329 | -291 | -388 | 343 |
| 322.9 | 17 | 274 | 19013 | -2283 | 575 | -69 |
| 328.6 | 4 | 1640 | 60 | -315 | -16 | 83 |
| 330.9 | 3573 | 124 | 617 | -276 | 1485 | -665 |
| 335.3 | 22 | 32 | 10048 | 566 | -473 | -27 |
| 342.5 | 4 | 36 | 2529 | -300 | -101 | 12 |
| 345.8 | 736 | 479 | 4387 | -1449 | 1797 | -594 |
| 350.8 | 215 | 164 | 15 | 49 | -56 | -188 |
| 354.4 | 50 | 152 | 3942 | 774 | -444 | -87 |
| 362.7 | 230 | 1 | 4812 | 65 | 1052 | 14 |
| 366.6 | 40 | 128 | 1945 | 500 | 278 | 72 |
| 381.3 | 54 | 333 | 827 | 524 | 212 | 134 |
| ε∞ | 2.936 | 3.021 | 2.960 | 0.009 | -0.020 | 0.025 |

Each line is a damped oscillator, which adds S/(ω₀² − ω² − iγω) to ε∞. A harmonic calculation gives no γ, so for drawing and tabulating the curves it is set to 3 cm⁻¹ plus 2% of ω₀, which is a setting and not a result. The peaks' heights rest on that, and their areas don't. With the complex index N = √ε, the reflectivity at normal incidence is |(N − 1)/(N + 1)|² and the absorption coefficient is 4πω Im N, with ω in cm⁻¹. Where a line is strong enough for its longitudinal frequency to lie well above it compared with the damping, the real part of the permittivity along its polarisation is negative over much of the range between the two, so light of that polarisation is strongly reflected there (a reststrahlen band), with a peak reflectivity that depends on the assumed damping. The permittivity has off-diagonal entries, which mix the polarisations, so these curves from its diagonal are approximate.

| cm⁻¹ | ε xx (real, imaginary) | ε yy (real, imaginary) | ε zz (real, imaginary) | Reflectivity along x, y, z (%) | Mean absorption (cm⁻¹) |
| --- | --- | --- | --- | --- | --- |
| 5 | 14.39, 0.13 | 11.72, 0.04 | 11.89, 0.04 | 34.0 30.0 30.3 | 0.599 |
| 10 | 14.99, 0.34 | 11.87, 0.09 | 12.05, 0.09 | 34.8 30.3 30.6 | 2.93 |
| 15 | 16.48, 0.91 | 12.21, 0.22 | 12.38, 0.18 | 36.6 30.8 31.1 | 10.6 |
| 20 | 20.42, 5.36 | 13.06, 1.22 | 13.04, 0.52 | 41.6 32.2 32.1 | 69.5 |
| 25 | 16.40, 9.77 | 11.59, 1.10 | 13.84, 1.23 | 40.9 29.9 33.3 | 156 |
| 30 | 4.84, 5.01 | 12.09, 0.84 | 13.47, 5.13 | 24.2 30.7 34.7 | 231 |
| 35 | 8.95, 1.56 | 13.13, 4.50 | 11.26, 1.63 | 25.4 33.9 29.6 | 163 |
| 40 | 12.33, 3.47 | 9.53, 1.13 | 12.96, 1.19 | 32.2 26.3 32.1 | 140 |
| 45 | 7.98, 3.27 | 10.99, 0.71 | 15.62, 2.94 | 25.1 28.8 36.1 | 197 |
| 50 | 10.95, 3.70 | 10.97, 0.99 | 12.11, 5.91 | 30.4 28.9 33.9 | 320 |
| 55 | 8.35, 3.01 | 11.67, 0.82 | 9.63, 5.88 | 25.4 30.0 31.0 | 355 |
| 60 | 10.54, 2.79 | 12.42, 2.34 | 9.99, 5.34 | 29.0 31.7 30.7 | 396 |
| 65 | 9.01, 4.21 | 11.00, 1.39 | 10.72, 8.15 | 28.0 29.0 35.1 | 562 |
| 70 | 8.67, 2.35 | 12.43, 1.52 | 6.34, 4.63 | 25.4 31.4 24.8 | 434 |
| 75 | 9.35, 3.29 | 11.14, 2.11 | 7.51, 5.26 | 27.5 29.6 27.6 | 552 |
| 80 | 9.44, 1.95 | 11.77, 1.08 | 6.58, 2.20 | 26.5 30.2 20.8 | 300 |
| 85 | 9.42, 3.22 | 12.76, 1.12 | 8.05, 1.61 | 27.5 31.8 23.5 | 341 |
| 90 | 10.04, 2.94 | 13.80, 2.02 | 9.65, 1.57 | 28.3 33.5 26.7 | 370 |
| 95 | 9.63, 2.39 | 13.37, 4.14 | 10.65, 2.26 | 27.2 33.9 28.9 | 512 |
| 100 | 11.07, 2.52 | 12.55, 2.62 | 11.70, 3.02 | 29.7 32.0 31.0 | 495 |
| 105 | 10.55, 3.34 | 13.15, 2.00 | 12.22, 4.26 | 29.5 32.6 32.6 | 609 |
| 110 | 10.85, 2.34 | 14.45, 2.74 | 10.27, 6.54 | 29.2 34.6 32.6 | 778 |
| 115 | 13.30, 4.06 | 14.75, 2.66 | 10.79, 4.73 | 33.8 34.9 31.1 | 770 |
| 120 | 10.58, 6.47 | 15.81, 2.14 | 11.64, 6.50 | 32.8 36.0 34.0 | 1077 |
| 125 | 9.76, 3.93 | 18.47, 2.75 | 10.35, 6.56 | 28.8 39.1 32.7 | 1002 |
| 130 | 11.40, 3.46 | 20.54, 5.53 | 10.95, 5.92 | 30.8 41.8 32.6 | 1077 |
| 135 | 12.57, 3.87 | 21.73, 8.94 | 14.49, 8.61 | 32.7 44.1 38.6 | 1452 |
| 140 | 13.76, 6.55 | 19.76, 12.11 | 12.52, 12.48 | 36.2 44.6 41.2 | 2213 |
| 145 | 13.72, 8.52 | 20.17, 10.85 | 7.94, 14.04 | 37.9 44.1 42.3 | 2609 |
| 150 | 11.28, 9.80 | 21.73, 17.33 | 1.76, 12.28 | 37.5 48.6 43.1 | 3393 |
| 155 | 9.47, 6.36 | 18.72, 16.11 | 4.45, 8.93 | 31.5 46.8 34.3 | 2841 |
| 160 | 12.89, 6.50 | 24.41, 22.15 | 5.00, 11.20 | 35.2 52.0 38.6 | 3252 |
| 165 | 15.39, 8.35 | 17.71, 33.33 | 1.21, 9.55 | 39.1 57.3 39.1 | 4316 |
| 170 | 16.92, 10.97 | 6.99, 36.89 | 3.29, 5.86 | 42.1 60.7 26.6 | 4624 |
| 175 | 19.39, 19.18 | 0.38, 35.50 | 6.19, 8.29 | 49.1 62.3 32.7 | 5584 |
| 180 | 2.31, 23.74 | -19.23, 35.93 | 3.26, 11.48 | 54.9 72.8 40.2 | 8173 |
| 185 | 2.81, 17.04 | -18.87, 17.01 | 0.33, 9.04 | 48.5 75.9 39.8 | 7347 |
| 190 | 2.37, 14.25 | -13.36, 10.76 | 1.43, 7.22 | 45.4 73.7 33.2 | 6435 |
| 195 | 4.25, 18.00 | -12.27, 8.75 | 0.12, 7.45 | 48.6 74.3 36.9 | 6764 |
| 200 | -2.50, 13.70 | -8.69, 5.27 | 1.53, 4.65 | 51.5 73.3 24.4 | 6059 |
| 205 | -0.20, 11.71 | -5.63, 4.85 | 2.68, 6.15 | 45.2 63.3 28.0 | 5509 |
| 210 | 0.62, 11.42 | -3.99, 5.08 | 2.74, 5.98 | 43.4 54.1 27.4 | 5274 |
| 215 | 2.98, 13.92 | -3.21, 6.35 | 1.11, 7.75 | 44.4 48.8 35.2 | 5833 |
| 220 | -3.31, 19.79 | -3.17, 6.80 | 1.09, 6.04 | 56.9 48.5 30.5 | 6742 |
| 225 | -9.47, 11.76 | -3.75, 7.67 | 0.49, 6.25 | 65.5 51.0 32.8 | 7241 |
| 230 | -7.66, 8.05 | -6.85, 6.41 | -0.32, 4.28 | 64.3 64.3 30.5 | 7158 |
| 235 | -6.64, 6.20 | -5.64, 3.14 | 1.19, 3.47 | 64.0 70.7 20.0 | 6278 |
| 240 | -4.96, 4.35 | -3.78, 2.42 | 2.37, 4.15 | 61.5 64.3 20.9 | 5564 |
| 245 | -2.95, 4.10 | -2.83, 2.45 | 2.10, 4.32 | 49.4 55.6 22.0 | 5107 |
| 250 | -2.53, 5.79 | -1.81, 2.54 | 2.18, 5.12 | 45.3 43.6 25.0 | 5209 |
| 255 | -4.13, 4.75 | -1.12, 4.02 | 1.97, 4.67 | 55.6 35.4 23.6 | 5507 |
| 260 | -4.08, 3.32 | -3.30, 3.77 | 1.82, 5.17 | 60.6 53.0 25.8 | 6048 |
| 265 | -2.40, 2.38 | -2.95, 2.46 | 0.53, 4.59 | 51.6 56.8 27.3 | 5519 |
| 270 | -1.57, 3.18 | -2.46, 2.02 | 1.98, 3.40 | 39.2 55.3 17.8 | 4827 |
| 275 | -1.46, 3.43 | -1.78, 1.79 | 3.79, 4.87 | 37.9 48.6 23.3 | 4802 |
| 280 | -2.19, 3.78 | -1.54, 2.09 | 1.57, 7.41 | 44.0 42.5 33.4 | 5844 |
| 285 | -1.87, 3.09 | -1.64, 1.69 | 1.01, 6.83 | 42.3 47.4 33.1 | 5711 |
| 290 | -2.73, 3.18 | -1.40, 1.61 | -3.02, 6.90 | 50.5 44.3 47.9 | 6665 |
| 295 | -2.15, 1.92 | -0.85, 1.37 | -2.62, 2.91 | 52.4 35.9 50.6 | 5565 |
| 300 | -1.47, 2.48 | -0.71, 2.31 | -0.96, 1.84 | 39.6 29.8 34.7 | 4975 |
| 305 | -2.64, 2.28 | -1.97, 1.73 | 0.25, 1.47 | 55.0 52.0 14.3 | 5176 |
| 310 | -2.21, 1.10 | -1.51, 0.81 | 1.58, 1.56 | 65.7 62.1 7.7 | 4370 |
| 315 | -1.60, 0.79 | -1.01, 0.58 | 2.99, 2.45 | 64.4 59.2 13.6 | 3966 |
| 320 | -1.07, 0.62 | -0.60, 0.51 | 3.66, 5.38 | 58.9 48.7 25.0 | 4155 |
| 325 | -0.54, 0.77 | -0.33, 0.66 | -0.64, 6.25 | 36.9 31.5 36.9 | 4694 |
| 330 | -0.56, 1.35 | -0.48, 0.75 | -0.38, 4.04 | 29.4 35.2 30.2 | 4589 |
| 335 | -1.03, 0.89 | -0.38, 0.41 | -0.62, 4.77 | 48.8 44.2 33.5 | 4814 |
| 340 | -0.69, 0.52 | -0.11, 0.31 | -1.34, 3.55 | 52.2 33.5 36.8 | 4204 |
| 345 | -0.44, 0.50 | 0.06, 0.34 | -1.35, 3.25 | 42.5 19.7 36.9 | 3877 |
| 350 | -0.35, 0.39 | 0.14, 0.29 | -1.29, 2.44 | 44.0 15.9 37.3 | 3498 |
| 355 | -0.17, 0.27 | 0.25, 0.22 | -1.09, 2.38 | 41.4 10.5 34.8 | 3066 |
| 360 | 0.02, 0.23 | 0.39, 0.16 | -0.92, 2.22 | 27.2 5.4 32.9 | 2616 |
| 365 | 0.14, 0.20 | 0.53, 0.15 | -1.49, 2.12 | 17.2 2.7 41.5 | 2677 |
| 370 | 0.28, 0.14 | 0.63, 0.13 | -1.54, 1.20 | 9.4 1.4 53.0 | 2374 |
| 375 | 0.42, 0.12 | 0.75, 0.12 | -1.03, 0.70 | 4.7 0.6 54.9 | 1923 |
| 380 | 0.53, 0.11 | 0.83, 0.15 | -0.66, 0.58 | 2.5 0.4 47.6 | 1640 |
| 385 | 0.63, 0.09 | 0.86, 0.12 | -0.47, 0.42 | 1.4 0.2 48.4 | 1395 |
| 390 | 0.73, 0.08 | 0.95, 0.08 | -0.21, 0.28 | 0.6 0.1 43.9 | 1003 |
| 395 | 0.82, 0.07 | 1.03, 0.07 | 0.02, 0.21 | 0.3 0.0 27.7 | 617 |
| 400 | 0.91, 0.06 | 1.11, 0.06 | 0.22, 0.17 | 0.1 0.1 12.4 | 381 |
| 405 | 0.98, 0.06 | 1.18, 0.05 | 0.38, 0.14 | 0.0 0.2 5.6 | 277 |
| 410 | 1.06, 0.05 | 1.24, 0.05 | 0.53, 0.12 | 0.0 0.3 2.7 | 222 |
| 415 | 1.12, 0.05 | 1.31, 0.04 | 0.65, 0.11 | 0.1 0.5 1.2 | 186 |
| 420 | 1.19, 0.05 | 1.36, 0.04 | 0.76, 0.09 | 0.2 0.6 0.5 | 161 |
| 425 | 1.24, 0.04 | 1.41, 0.04 | 0.86, 0.08 | 0.3 0.8 0.2 | 143 |
| 430 | 1.30, 0.04 | 1.46, 0.04 | 0.96, 0.08 | 0.4 0.9 0.1 | 128 |
| 435 | 1.35, 0.04 | 1.51, 0.03 | 1.04, 0.07 | 0.6 1.1 0.0 | 116 |
| 440 | 1.40, 0.04 | 1.56, 0.03 | 1.12, 0.06 | 0.7 1.2 0.1 | 106 |
| 445 | 1.45, 0.03 | 1.60, 0.03 | 1.19, 0.06 | 0.9 1.4 0.2 | 98.1 |
| 450 | 1.49, 0.03 | 1.64, 0.03 | 1.25, 0.05 | 1.0 1.5 0.3 | 91.0 |
| 455 | 1.53, 0.03 | 1.68, 0.03 | 1.31, 0.05 | 1.1 1.7 0.5 | 84.8 |

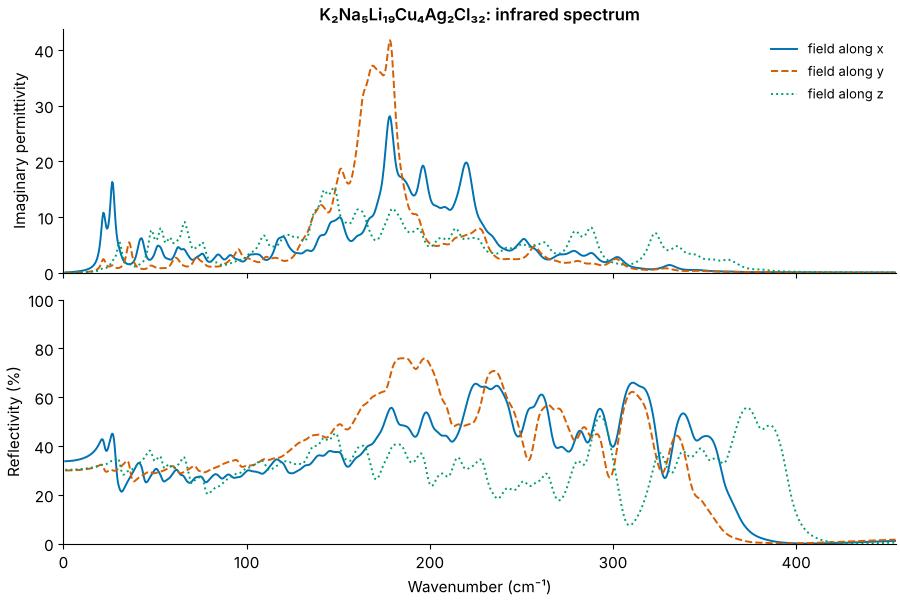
The imaginary permittivity (top) and the reflectivity at normal incidence (bottom) of ordering F2-1 (P1), for light polarised along each Cartesian axis. Each line has an assumed width of 3 cm⁻¹ plus 2% of its frequency.

Without damping, the widest bands of negative permittivity are 315–326 cm⁻¹ along x; 302–314 cm⁻¹ along y; 367–380 cm⁻¹ along z.

#### Error bars

The whole strength is 15989 ± 71 km/mol per formula unit. Worked out again, it changes by 70.6 with the Born charges raised by the program's estimate of their error. With the field's response in HSE06 instead it is 16315 km/mol per formula unit, which the error bar leaves out.

The error bars are numerical, and rounded up. They leave out the functional's own error, which is usually the larger, and all effects of temperature.

### The polymorph's average

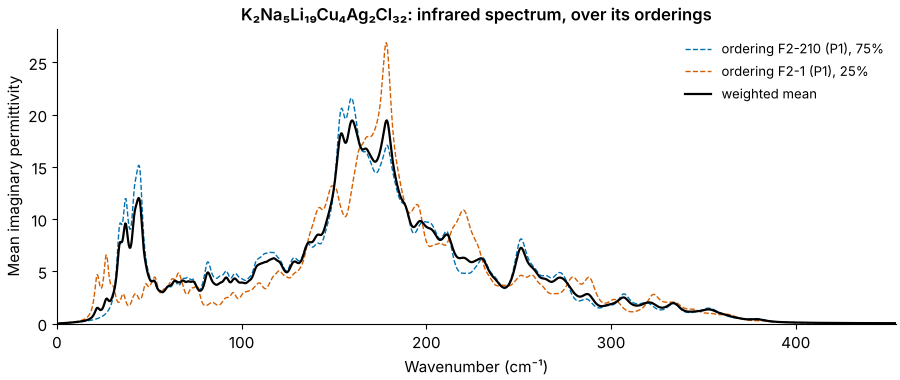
The infrared spectrum of each ordering that was calculated, with the share of the polymorph that it stands for at 300 K, and their mean, weighted by those shares alone. Real disorder would also widen the lines.

### Limits

Widths are assumed. Overtones, combinations, free carriers and the shifts that a powder's grains cause are left out.

## Raman spectrum: polymorph F2 of K2Na5Li19Cu4Ag2Cl32

Polymorph F2 of K2Na5Li19Cu4Ag2Cl32 has several orderings, and each that is calculated stands for those nearest to it. At 300 K, ordering F2-210 (P1) stands for 75% and ordering F2-1 (P1) stands for 25% of the polymorph.

### Ordering F2-210 (P1)

#### The Raman tensors

A vibration scatters light if it changes the polarisability. The modes are from r²SCAN+rVV10. Third-order perturbation theory in r²SCAN, in our DFT code, gives how a shift of each atom changes the cell's polarisability. It also gives an estimate of its own error.

It returned these slopes of the polarisability in Å², for a shift of each atom along each axis, and 0.0195 Å² as its estimate of any one's error. They were then made to sum to zero over the atoms, and averaged over the symmetry.

| Atom | Shift | xx | yy | zz | yz | xz | xy |
| --- | --- | --- | --- | --- | --- | --- | --- |
| Na1 | x | -0.6026 | -1.4024 | -0.2255 | -0.1791 | -0.0342 | -0.3797 |
| Na1 | y | -0.1275 | 0.2210 | -0.0911 | -0.0287 | 0.0231 | -0.0767 |
| Na1 | z | 0.1116 | -0.1189 | 0.2757 | -0.0262 | -0.4756 | -0.2652 |
| Na2 | x | -0.5556 | 0.3567 | 0.0680 | 0.1732 | 0.3562 | 0.2428 |
| Na2 | y | 0.3306 | 0.0104 | 0.0819 | -0.0648 | -0.1204 | 0.0609 |
| Na2 | z | 0.2993 | -0.2013 | 0.2216 | -0.0679 | -0.0179 | -0.1311 |
| Na3 | x | -0.3065 | 0.2099 | 0.2624 | 0.2422 | -0.1144 | 0.1855 |
| Na3 | y | 0.2156 | 0.3509 | 0.0873 | -0.0412 | 0.0588 | -0.0628 |
| Na3 | z | 0.4129 | 0.1759 | 0.6605 | 0.0237 | -0.2960 | 0.1535 |
| Na4 | x | -0.1913 | -0.4038 | -0.0052 | 0.0814 | 0.1078 | -0.1842 |
| Na4 | y | -0.0711 | -0.1075 | -0.1226 | -0.1108 | -0.1426 | -0.0967 |
| Na4 | z | 0.0261 | -0.4351 | -0.0241 | 0.0126 | 0.1720 | -0.0250 |
| Na5 | x | 0.1021 | 0.1082 | 0.2236 | 0.0403 | 0.1459 | 0.0009 |
| Na5 | y | -0.0455 | 0.0370 | -0.1548 | -0.0003 | -0.0635 | 0.0338 |
| Na5 | z | 0.0828 | 0.1003 | 0.1472 | -0.0716 | 0.3731 | 0.0551 |
| Cu1 | x | 0.6121 | 1.1003 | -1.3681 | 0.1809 | 0.0456 | -0.4486 |
| Cu1 | y | -0.0582 | -0.7116 | -0.0774 | 1.0681 | -0.0821 | 0.8134 |
| Cu1 | z | -1.1752 | 0.6124 | -0.0455 | -0.4828 | -0.9294 | 0.4469 |
| Cu2 | x | 2.5314 | 1.3279 | 0.1700 | -0.5796 | -0.3817 | 0.0324 |
| Cu2 | y | 0.9070 | -0.5503 | 0.6840 | 0.2154 | -0.6503 | 1.6423 |
| Cu2 | z | 0.3104 | -0.5808 | 0.3246 | -0.0699 | -0.9665 | -1.0265 |
| Cu3 | x | 0.2715 | 0.7498 | -1.1469 | 0.3914 | 1.0551 | 0.6583 |
| Cu3 | y | 1.4206 | 0.1146 | 0.1906 | 0.0926 | -0.1228 | 1.7395 |
| Cu3 | z | 1.5202 | 0.5707 | 0.7363 | 0.1943 | -1.2493 | 0.5621 |
| Cu4 | x | 0.7864 | 0.4047 | 0.9200 | -0.1627 | 0.4384 | 0.2010 |
| Cu4 | y | -0.5484 | -1.1107 | -1.0614 | -2.1595 | -0.8759 | -0.5388 |
| Cu4 | z | 0.2877 | -0.3787 | -0.9128 | 0.1886 | 0.9601 | 0.0349 |
| Li1 | x | 0.2273 | 0.1835 | 0.1279 | -0.1279 | 0.0781 | -0.0603 |
| Li1 | y | -0.4516 | -1.2940 | -0.2221 | 0.0298 | -0.0748 | -0.4155 |
| Li1 | z | 0.1539 | -0.1464 | 0.1584 | -0.0725 | 0.1643 | -0.1791 |
| Li2 | x | 0.0430 | -0.4315 | -0.0347 | 0.1587 | 0.0626 | -0.2896 |
| Li2 | y | -0.3744 | -1.2637 | -0.1149 | 0.1056 | 0.2387 | -0.3341 |
| Li2 | z | -0.1835 | -0.2170 | -0.3269 | 0.0169 | 0.1144 | 0.0497 |
| Li3 | x | 0.2694 | 0.2244 | 0.0877 | 0.0628 | -0.2966 | 0.0221 |
| Li3 | y | 0.1309 | -0.1520 | 0.0905 | 0.1289 | 0.0765 | 0.0194 |
| Li3 | z | -0.5363 | -0.2001 | -0.3832 | -0.1105 | 0.1309 | 0.0235 |
| Li4 | x | -0.0348 | -1.0555 | 0.0784 | 0.0427 | 0.3413 | -0.4249 |
| Li4 | y | -0.0251 | 0.1354 | -0.0187 | 0.0858 | -0.0646 | 0.0136 |
| Li4 | z | 0.1118 | 0.0265 | 0.4456 | 0.1007 | 0.0320 | 0.0709 |
| Li5 | x | 0.2776 | 0.3752 | 0.0236 | 0.0322 | -0.1235 | 0.0006 |
| Li5 | y | -0.0360 | 0.0248 | 0.0492 | -0.0228 | -0.0110 | -0.0242 |
| Li5 | z | -0.6474 | -0.6677 | -0.3838 | 0.0169 | 0.0872 | 0.0051 |
| Li6 | x | 0.4971 | 0.8181 | 0.2848 | 0.1411 | -0.3225 | 0.1203 |
| Li6 | y | 0.2939 | 1.2984 | 0.1592 | 0.0692 | 0.1413 | 0.3008 |
| Li6 | z | -0.1463 | -0.0043 | -0.1258 | 0.0891 | -0.0751 | 0.1907 |
| Li7 | x | 0.2571 | 0.3264 | -0.1122 | -0.0051 | -0.0535 | 0.0850 |
| Li7 | y | 0.2246 | 1.3024 | 0.1554 | 0.1923 | -0.1229 | 0.2858 |
| Li7 | z | -0.4633 | -0.3978 | -0.2927 | 0.0456 | 0.0868 | -0.0137 |
| Li8 | x | -0.2093 | -0.7485 | -0.0346 | 0.0282 | -0.1917 | -0.2289 |
| Li8 | y | -0.0536 | 0.3393 | -0.1423 | 0.0836 | 0.0645 | 0.1843 |
| Li8 | z | -0.1854 | 0.0951 | -0.1826 | 0.0757 | 0.2208 | 0.1233 |
| Li9 | x | -0.3240 | 0.0211 | -0.1444 | -0.0798 | 0.4825 | 0.1689 |
| Li9 | y | 0.0379 | -0.0318 | -0.0106 | 0.0550 | -0.0707 | -0.0295 |
| Li9 | z | 0.2904 | 0.7548 | 0.1082 | 0.0997 | -0.0254 | 0.1316 |
| Li10 | x | 0.1044 | 0.2096 | 0.1504 | -0.0050 | 0.0469 | 0.0789 |
| Li10 | y | -0.0267 | -0.0944 | -0.0534 | -0.0003 | 0.0132 | 0.0352 |
| Li10 | z | -0.2263 | 0.4154 | 0.1778 | -0.0181 | 0.3037 | 0.1739 |
| Li11 | x | -0.3303 | 0.0261 | -0.5283 | -0.0012 | 0.0753 | 0.0929 |
| Li11 | y | 0.1204 | 0.3370 | 0.2386 | -0.0185 | 0.1416 | -0.0201 |
| Li11 | z | -0.0145 | 0.0462 | -0.5977 | -0.0610 | 0.0195 | 0.0423 |
| Li12 | x | -0.2528 | -0.4614 | -0.3997 | -0.0305 | -0.0691 | -0.1046 |
| Li12 | y | 0.0839 | 0.0886 | 0.1507 | -0.0339 | -0.0144 | -0.0143 |
| Li12 | z | -0.3776 | -0.5788 | -0.5278 | -0.0231 | 0.0452 | -0.0620 |
| Li13 | x | -0.0591 | -0.0726 | 0.0588 | -0.0098 | -0.1536 | -0.0051 |
| Li13 | y | -0.0120 | -0.0608 | 0.0212 | 0.0407 | 0.0540 | -0.0474 |
| Li13 | z | -0.0648 | -0.0093 | -0.2631 | -0.0121 | 0.2558 | -0.0575 |
| Li14 | x | 0.0914 | -0.0182 | 0.1128 | -0.0055 | -0.1101 | -0.0280 |
| Li14 | y | -0.0633 | -0.0356 | -0.0734 | 0.0511 | 0.0177 | 0.0024 |
| Li14 | z | 0.0805 | 0.1419 | -0.2217 | 0.0106 | 0.2375 | 0.0092 |
| Li15 | x | -0.0227 | 0.1526 | 0.1141 | -0.0937 | 0.2664 | 0.0520 |
| Li15 | y | 0.0336 | 0.0619 | 0.0164 | 0.0208 | -0.0514 | -0.0373 |
| Li15 | z | 0.2103 | -0.0812 | 0.1827 | -0.0134 | 0.1240 | -0.0646 |
| Li16 | x | 0.5666 | 0.2597 | 0.3180 | -0.2754 | -0.4895 | 0.0872 |
| Li16 | y | 0.0009 | 0.0917 | -0.0103 | -0.0009 | 0.0098 | 0.1323 |
| Li16 | z | -0.1765 | -0.5992 | -0.2586 | -0.2031 | 0.1200 | -0.2443 |
| Li17 | x | -0.2662 | -0.1082 | -0.4908 | 0.2212 | 0.0298 | 0.0301 |
| Li17 | y | 0.0580 | -0.2328 | 0.1268 | 0.0242 | 0.1063 | 0.0076 |
| Li17 | z | 0.1571 | 0.1996 | -0.6256 | 0.2485 | -0.1668 | 0.2633 |
| Li18 | x | -0.4796 | -0.2756 | -0.3544 | -0.0592 | 0.0448 | 0.0205 |
| Li18 | y | 0.0697 | -0.1786 | 0.0280 | -0.0657 | -0.2051 | -0.0264 |
| Li18 | z | -0.0881 | 0.0604 | -0.2489 | 0.0902 | 0.0500 | 0.0456 |
| Li19 | x | 0.2357 | 0.1120 | 0.3244 | -0.1204 | 0.0976 | 0.0846 |
| Li19 | y | -0.0913 | 0.1882 | -0.0551 | -0.0339 | 0.1242 | 0.0714 |
| Li19 | z | 0.1208 | 0.3941 | 0.1702 | -0.0536 | 0.2592 | -0.0453 |
| Ag1 | x | 0.7605 | 1.1164 | 0.6784 | 0.9097 | -0.1084 | 0.0033 |
| Ag1 | y | -0.3143 | 0.3398 | -0.2087 | -1.1618 | 0.0070 | -0.4816 |
| Ag1 | z | -0.1726 | -0.9180 | 1.1466 | 0.4185 | 0.1155 | 0.8391 |
| Ag2 | x | 0.4067 | -0.7692 | 0.5614 | -0.0882 | -0.6400 | -0.1195 |
| Ag2 | y | -0.2511 | -0.1846 | -0.2777 | 0.2594 | 0.1359 | -0.1457 |
| Ag2 | z | -0.3564 | 0.2556 | 0.5527 | 0.0541 | -0.1517 | -0.0671 |
| K1 | x | -0.2066 | -0.0586 | -0.3902 | -0.3580 | 0.1344 | -0.1356 |
| K1 | y | -0.0243 | -1.1579 | 0.1004 | -0.1497 | -0.4266 | -0.2372 |
| K1 | z | 0.2661 | -0.0386 | 0.4684 | -0.1136 | -0.3648 | -0.3228 |
| K2 | x | 0.7326 | 0.5558 | 0.0677 | -0.0675 | -0.3430 | 0.1499 |
| K2 | y | 0.1806 | 0.9329 | 0.1264 | 0.0999 | 0.0202 | 0.2669 |
| K2 | z | -0.2063 | -0.1477 | 0.0328 | -0.0819 | -0.3618 | -0.2374 |
| Cl1 | x | -0.1954 | -0.0680 | 0.1299 | -0.0338 | 0.0035 | 0.1282 |
| Cl1 | y | 0.0349 | -0.0785 | -0.0851 | -0.0961 | 0.0624 | -0.0482 |
| Cl1 | z | 0.1896 | 0.1419 | 0.2376 | 0.1473 | -0.2116 | 0.0187 |
| Cl2 | x | 0.1541 | 0.0754 | 0.0227 | -0.0011 | -0.0349 | -0.0228 |
| Cl2 | y | 0.1022 | -0.0010 | 0.2318 | -0.0648 | -0.0026 | -0.0166 |
| Cl2 | z | 0.0137 | -0.3709 | 0.1273 | 0.1017 | -0.3013 | -0.1009 |
| Cl3 | x | 0.8382 | -0.1106 | -1.5773 | 0.1465 | -0.4000 | 0.1025 |
| Cl3 | y | 0.5639 | 0.0416 | 0.7220 | 0.7923 | 0.2697 | 0.8188 |
| Cl3 | z | -0.5577 | -0.2030 | 0.3850 | 0.1912 | -1.4690 | 0.0885 |
| Cl4 | x | 0.3162 | 0.3396 | 0.0701 | -0.0032 | 0.0606 | 0.1539 |
| Cl4 | y | -0.1722 | -0.5236 | -0.0834 | 0.0944 | -0.0430 | -0.1415 |
| Cl4 | z | 0.1454 | 0.2299 | 0.0127 | 0.0745 | 0.0593 | -0.0170 |
| Cl5 | x | 0.2225 | 0.0349 | 0.4218 | 0.5215 | -0.9808 | -0.1006 |
| Cl5 | y | -0.3733 | 0.4316 | -0.2263 | 0.6618 | 0.4477 | -0.8386 |
| Cl5 | z | -1.2842 | 0.2506 | 0.6184 | -0.1009 | -0.2344 | 0.3774 |
| Cl6 | x | 0.5150 | 0.3719 | -1.2771 | 0.1783 | -0.4391 | 0.1451 |
| Cl6 | y | 0.1010 | -0.2979 | 0.3298 | 0.3721 | 0.1717 | 0.3673 |
| Cl6 | z | 0.4995 | 0.3463 | 0.1432 | 0.3369 | -2.0270 | 0.1052 |
| Cl7 | x | -1.5468 | 0.6383 | -0.6049 | 0.0000 | 0.3979 | -0.9496 |
| Cl7 | y | -1.3601 | 0.5763 | -1.5780 | 0.0752 | 0.6540 | 0.5426 |
| Cl7 | z | 0.3768 | 0.0937 | 0.7245 | -1.0752 | -0.4250 | 0.0638 |
| Cl8 | x | -0.0065 | -0.0883 | 0.1393 | 0.0274 | 0.0084 | -0.0358 |
| Cl8 | y | -0.0632 | -0.3730 | 0.0495 | 0.1013 | 0.1193 | -0.1723 |
| Cl8 | z | 0.1210 | 0.1214 | -0.1196 | 0.0457 | -0.1551 | 0.0273 |
| Cl9 | x | 0.4254 | -0.8765 | -0.8092 | 0.3635 | -0.3516 | 0.8571 |
| Cl9 | y | 0.5841 | 0.3997 | 0.8972 | 0.1757 | -0.0382 | -0.3523 |
| Cl9 | z | -0.2745 | -0.5855 | -1.1220 | 1.1967 | -0.4792 | 0.2175 |
| Cl10 | x | 0.0663 | -0.3385 | -0.6936 | 0.2935 | -0.5540 | -0.3583 |
| Cl10 | y | -0.2716 | 0.0380 | 0.3269 | 0.0492 | 0.1569 | -0.0813 |
| Cl10 | z | -0.5440 | 0.1204 | -0.9807 | 0.3377 | -0.4686 | 0.2452 |
| Cl11 | x | -0.6001 | 1.8186 | 0.6447 | 0.3416 | 0.8901 | -0.4219 |
| Cl11 | y | -0.9628 | 0.8117 | -1.0665 | -0.2175 | 1.0109 | 0.3324 |
| Cl11 | z | -0.5988 | -1.4695 | -0.4729 | -1.3449 | 1.3673 | 0.2727 |
| Cl12 | x | 0.1866 | 0.0443 | 0.0507 | 0.0482 | -0.1517 | 0.0770 |
| Cl12 | y | 0.1414 | -0.0664 | -0.1385 | -0.0844 | -0.0016 | 0.0053 |
| Cl12 | z | -0.1856 | -0.2749 | 0.2547 | -0.1577 | -0.0843 | -0.0105 |
| Cl13 | x | -1.2676 | 0.2523 | 0.5228 | -0.2567 | 0.4955 | 0.5357 |
| Cl13 | y | 0.4715 | -0.1094 | -0.3198 | -0.8376 | -0.4416 | -0.3326 |
| Cl13 | z | -0.3952 | -0.8025 | -0.4143 | -0.3513 | 1.5236 | -0.2289 |
| Cl14 | x | -0.1514 | 1.7375 | -1.5003 | -0.2874 | -0.3729 | -0.4806 |
| Cl14 | y | 0.2205 | 1.0169 | 1.0903 | 2.1287 | 1.1915 | 1.6385 |
| Cl14 | z | 0.3518 | 3.9611 | -0.9548 | -0.6399 | -1.3208 | 0.8586 |
| Cl15 | x | -1.4858 | -2.1269 | -0.9443 | -0.3290 | 1.0174 | -0.9189 |
| Cl15 | y | -1.3167 | -0.2746 | -0.8301 | -0.4482 | 0.0754 | -0.4662 |
| Cl15 | z | 1.3308 | 1.1095 | -0.5672 | 0.1573 | 0.2620 | 0.4867 |
| Cl16 | x | -0.3465 | -0.3844 | 0.1935 | 0.4190 | -0.9755 | -0.2487 |
| Cl16 | y | -0.4106 | 0.0107 | -0.3241 | 0.3724 | 0.4416 | -0.3988 |
| Cl16 | z | -0.9714 | 0.5771 | 0.5991 | -0.1304 | 0.1554 | 0.4807 |
| Cl17 | x | -0.7552 | 1.3369 | 1.0021 | -0.3190 | -0.4698 | -0.0062 |
| Cl17 | y | 0.0310 | 2.0225 | -0.1202 | -1.2115 | -0.2096 | 0.0273 |
| Cl17 | z | -0.1362 | -0.0178 | -0.2570 | -0.6122 | 0.6773 | 0.0586 |
| Cl18 | x | -1.5579 | -0.0864 | -0.2679 | 0.0169 | 0.3215 | 0.2281 |
| Cl18 | y | 0.2231 | -0.1201 | 0.3572 | 0.6762 | -0.1094 | -0.1027 |
| Cl18 | z | -0.4253 | 0.2407 | 0.3514 | 0.1045 | -0.1906 | -0.0564 |
| Cl19 | x | 1.4428 | 3.7017 | -0.2650 | -0.1027 | 1.0856 | 1.1235 |
| Cl19 | y | 0.3076 | -1.4433 | 0.1426 | -0.4197 | -0.4699 | 0.7147 |
| Cl19 | z | 0.3014 | -3.2512 | -1.3725 | -0.3948 | -0.5218 | -1.3447 |
| Cl20 | x | 1.2428 | -0.3561 | 2.0338 | 0.0568 | -1.1130 | 0.8183 |
| Cl20 | y | 0.9577 | -1.0777 | 1.1675 | 0.8580 | -0.4311 | -1.7720 |
| Cl20 | z | -1.3405 | -0.0278 | 0.5925 | 0.9338 | 1.2921 | -0.0776 |
| Cl21 | x | -0.6439 | -2.1774 | 0.9457 | -0.4928 | 0.2670 | -0.3067 |
| Cl21 | y | 0.5073 | 0.0156 | -0.4039 | -0.7464 | -0.3166 | 0.2874 |
| Cl21 | z | 0.8283 | -3.0743 | -1.5272 | -0.3798 | 1.3722 | -1.5697 |
| Cl22 | x | 0.5544 | -0.8155 | 0.2055 | -0.2224 | 0.3713 | 0.9897 |
| Cl22 | y | -0.0943 | -1.0173 | 0.1572 | -0.2832 | 0.1032 | -0.8071 |
| Cl22 | z | 0.1085 | -0.0528 | 0.2889 | 0.9430 | 0.5685 | -0.0494 |
| Cl23 | x | -0.6958 | -0.5092 | 1.2961 | 0.0280 | 0.2302 | -0.2183 |
| Cl23 | y | -0.1343 | 0.6383 | -0.0993 | -0.8908 | -0.0756 | -0.6032 |
| Cl23 | z | 1.1354 | -0.8623 | -0.3235 | -0.0291 | 0.4258 | -0.2381 |
| Cl24 | x | -0.0552 | -3.2725 | -0.0909 | -0.2934 | -1.0208 | -0.9539 |
| Cl24 | y | -1.4002 | -0.2831 | 0.2123 | 0.7925 | 0.0291 | -1.5189 |
| Cl24 | z | -1.2753 | 1.7484 | 0.6366 | 1.1454 | 1.1961 | 0.0585 |
| Cl25 | x | 0.0852 | 0.0080 | -0.0718 | -0.0016 | -0.2480 | -0.0457 |
| Cl25 | y | 0.1568 | 0.4903 | 0.0282 | 0.0345 | -0.0492 | 0.0779 |
| Cl25 | z | -0.0040 | 0.0663 | -0.0133 | -0.0669 | -0.1217 | 0.0414 |
| Cl26 | x | -0.9045 | 0.9565 | 1.2798 | -0.1602 | -0.1157 | 0.4190 |
| Cl26 | y | 0.0783 | 0.0636 | -0.3038 | -0.7057 | -0.1803 | -0.3567 |
| Cl26 | z | 0.2659 | 1.2665 | 0.0660 | -0.2321 | 0.8238 | 0.3290 |
| Cl27 | x | 0.1835 | 0.2384 | 0.1806 | 0.1259 | -0.0597 | 0.0611 |
| Cl27 | y | 0.0376 | 0.4135 | -0.2089 | 0.1562 | 0.0261 | 0.1797 |
| Cl27 | z | 0.0611 | 0.1314 | -0.0289 | -0.1093 | -0.0888 | 0.0522 |
| Cl28 | x | 0.5847 | -1.9817 | 0.5607 | -0.0971 | 0.2506 | -0.4585 |
| Cl28 | y | 0.6181 | 0.3868 | 0.4220 | 0.2060 | -0.2451 | -0.2140 |
| Cl28 | z | 0.3403 | 1.5135 | 0.9174 | -0.5534 | 0.7460 | -0.1271 |
| Cl29 | x | -0.1846 | -0.0216 | -0.1447 | -0.1128 | 0.1474 | 0.0304 |
| Cl29 | y | -0.0938 | -0.0440 | -0.2400 | -0.0443 | -0.0982 | 0.0746 |
| Cl29 | z | 0.5076 | 0.1269 | 0.7134 | -0.0284 | -0.3896 | -0.1592 |
| Cl30 | x | -0.1669 | -0.3127 | -0.1706 | 0.0312 | 0.0041 | -0.0476 |
| Cl30 | y | -0.1604 | -0.4570 | 0.0230 | -0.0932 | 0.1131 | -0.0696 |
| Cl30 | z | 0.3453 | 0.0752 | 0.5227 | 0.0071 | -0.2095 | -0.0756 |
| Cl31 | x | -0.0430 | -0.1093 | -0.1222 | -0.0351 | -0.0083 | -0.0581 |
| Cl31 | y | -0.0811 | -0.0260 | 0.1295 | -0.2356 | -0.0315 | 0.1062 |
| Cl31 | z | 0.2476 | 0.2861 | 0.8447 | 0.0902 | -0.2417 | 0.0417 |
| Cl32 | x | -1.1425 | -0.7518 | -0.5574 | -0.3070 | 1.3680 | 0.0541 |
| Cl32 | y | 0.2237 | 0.1274 | 0.1284 | 0.1030 | -0.2632 | 0.0983 |
| Cl32 | z | 1.4011 | 0.4576 | -0.2708 | 0.1888 | -0.3209 | -0.2474 |

Summing over the atoms with a mode's eigenvector, over the roots of the masses, gives its Raman tensor, in Å²/√amu. A degenerate mode has one for each partner.

| cm⁻¹ | Symmetry | xx | yy | zz | yz | xz | xy |
| --- | --- | --- | --- | --- | --- | --- | --- |
| 34.0 | A | -0.009 | -0.140 | 0.080 | -0.044 | -0.049 | 0.006 |
| 37.2 | A | 0.116 | 0.024 | 0.053 | 0.069 | -0.111 | 0.034 |
| 39.1 | A | 0.046 | 0.030 | 0.038 | -0.157 | -0.081 | -0.001 |
| 42.0 | A | 0.094 | -0.011 | -0.058 | 0.023 | 0.076 | -0.025 |
| 43.8 | A | 0.114 | -0.067 | -0.037 | 0.102 | -0.038 | 0.080 |
| 45.2 | A | 0.178 | 0.126 | 0.010 | -0.009 | -0.098 | -0.034 |
| 46.1 | A | -0.134 | 0.053 | -0.115 | 0.073 | 0.061 | 0.005 |
| 48.1 | A | 0.185 | 0.012 | 0.039 | -0.051 | 0.117 | -0.104 |
| 49.9 | A | -0.077 | -0.090 | -0.084 | 0.040 | 0.138 | 0.013 |
| 52.8 | A | 0.208 | 0.045 | 0.046 | 0.038 | 0.027 | -0.008 |
| 55.8 | A | 0.002 | 0.117 | -0.079 | -0.010 | -0.001 | 0.005 |
| 56.2 | A | -0.009 | 0.019 | -0.105 | 0.031 | 0.031 | 0.052 |
| 59.5 | A | -0.003 | 0.032 | 0.035 | -0.090 | -0.026 | 0.053 |
| 60.5 | A | -0.039 | -0.098 | -0.106 | -0.107 | 0.003 | -0.061 |
| 61.4 | A | 0.102 | -0.031 | 0.036 | 0.002 | -0.143 | -0.010 |
| 63.8 | A | -0.033 | 0.054 | 0.020 | 0.091 | 0.069 | -0.026 |
| 64.9 | A | -0.011 | -0.054 | -0.091 | -0.046 | -0.185 | -0.036 |
| 67.8 | A | 0.075 | 0.283 | 0.079 | -0.070 | -0.134 | -0.018 |
| 68.8 | A | 0.135 | 0.137 | 0.016 | 0.027 | -0.086 | 0.014 |
| 71.1 | A | 0.047 | -0.175 | -0.033 | -0.017 | 0.042 | -0.026 |
| 73.9 | A | 0.015 | -0.045 | -0.080 | -0.006 | 0.013 | -0.027 |
| 74.3 | A | 0.089 | -0.031 | 0.039 | 0.019 | 0.014 | 0.048 |
| 78.2 | A | 0.113 | 0.199 | -0.011 | -0.108 | -0.124 | 0.038 |
| 80.0 | A | 0.006 | 0.273 | -0.091 | -0.101 | -0.050 | -0.061 |
| 81.5 | A | -0.114 | -0.241 | 0.170 | -0.037 | 0.129 | -0.139 |
| 83.0 | A | 0.101 | -0.069 | 0.028 | -0.114 | -0.081 | -0.069 |
| 84.4 | A | -0.055 | 0.222 | 0.088 | 0.005 | 0.202 | 0.077 |
| 85.6 | A | -0.153 | 0.014 | 0.152 | -0.027 | 0.272 | 0.033 |
| 87.8 | A | -0.049 | -0.091 | -0.028 | -0.094 | -0.059 | 0.032 |
| 89.0 | A | -0.039 | 0.303 | -0.098 | 0.043 | 0.090 | -0.017 |
| 91.8 | A | -0.189 | 0.109 | -0.079 | -0.024 | 0.005 | 0.122 |
| 92.6 | A | -0.027 | 0.191 | -0.007 | 0.087 | 0.081 | -0.010 |
| 93.6 | A | 0.023 | 0.027 | -0.110 | 0.145 | 0.051 | -0.002 |
| 95.2 | A | -0.132 | -0.008 | -0.058 | 0.053 | 0.347 | -0.060 |
| 96.0 | A | 0.042 | 0.024 | -0.027 | -0.058 | 0.003 | -0.010 |
| 97.3 | A | 0.187 | -0.339 | -0.086 | 0.049 | -0.147 | -0.059 |
| 98.9 | A | -0.080 | 0.104 | 0.090 | 0.065 | -0.055 | 0.047 |
| 100.3 | A | -0.120 | 0.114 | -0.001 | -0.071 | 0.029 | -0.021 |
| 101.3 | A | -0.059 | -0.097 | -0.005 | 0.096 | -0.027 | -0.085 |
| 103.7 | A | -0.067 | -0.104 | -0.143 | 0.011 | -0.008 | -0.008 |
| 104.3 | A | -0.039 | 0.062 | 0.018 | 0.063 | 0.035 | 0.058 |
| 105.6 | A | 0.052 | -0.016 | -0.020 | -0.104 | -0.024 | -0.039 |
| 107.6 | A | -0.049 | -0.264 | 0.195 | 0.007 | 0.269 | -0.060 |
| 108.3 | A | 0.024 | 0.098 | 0.145 | -0.026 | 0.057 | 0.045 |
| 109.7 | A | 0.058 | -0.034 | 0.003 | 0.182 | -0.060 | -0.007 |
| 111.0 | A | 0.046 | -0.004 | 0.132 | -0.028 | 0.055 | -0.032 |
| 112.4 | A | -0.017 | -0.016 | -0.058 | -0.023 | -0.133 | 0.040 |
| 113.1 | A | -0.072 | -0.053 | -0.096 | 0.031 | -0.026 | 0.054 |
| 115.1 | A | -0.109 | 0.000 | -0.124 | 0.051 | 0.077 | -0.078 |
| 115.4 | A | -0.027 | -0.090 | -0.041 | -0.020 | 0.010 | -0.020 |
| 117.4 | A | -0.025 | -0.127 | 0.018 | -0.040 | 0.111 | -0.069 |
| 117.5 | A | -0.124 | -0.241 | -0.203 | 0.062 | 0.142 | -0.071 |
| 118.1 | A | -0.025 | -0.164 | -0.184 | -0.023 | -0.095 | -0.048 |
| 120.5 | A | 0.021 | 0.022 | 0.109 | 0.024 | 0.019 | 0.110 |
| 121.1 | A | -0.061 | -0.009 | -0.015 | 0.009 | -0.069 | 0.027 |
| 121.9 | A | -0.050 | 0.199 | 0.096 | 0.143 | -0.050 | 0.091 |
| 122.4 | A | 0.039 | -0.063 | 0.087 | 0.044 | 0.103 | -0.040 |
| 124.4 | A | 0.049 | 0.041 | -0.005 | 0.055 | 0.077 | 0.093 |
| 126.3 | A | 0.100 | 0.029 | -0.035 | -0.054 | -0.105 | -0.041 |
| 127.1 | A | -0.067 | 0.032 | 0.167 | 0.047 | -0.086 | 0.044 |
| 129.0 | A | -0.171 | 0.080 | -0.051 | 0.043 | -0.067 | -0.017 |
| 130.7 | A | 0.048 | -0.082 | 0.029 | -0.043 | -0.028 | 0.103 |
| 131.3 | A | 0.012 | 0.146 | 0.048 | 0.004 | -0.005 | -0.024 |
| 132.3 | A | 0.035 | 0.299 | -0.072 | -0.125 | -0.042 | 0.042 |
| 134.0 | A | -0.162 | 0.176 | 0.107 | 0.059 | -0.104 | 0.075 |
| 135.5 | A | -0.053 | 0.047 | 0.064 | 0.049 | 0.133 | -0.039 |
| 137.0 | A | -0.043 | 0.052 | -0.016 | 0.062 | 0.008 | -0.034 |
| 137.8 | A | -0.112 | 0.152 | 0.089 | -0.101 | 0.006 | -0.004 |
| 139.3 | A | -0.012 | -0.254 | -0.162 | 0.092 | -0.001 | -0.054 |
| 139.8 | A | -0.172 | 0.072 | -0.001 | 0.032 | 0.021 | -0.039 |
| 141.1 | A | -0.058 | 0.060 | -0.044 | -0.079 | 0.081 | 0.101 |
| 143.3 | A | -0.051 | -0.025 | -0.134 | 0.068 | -0.022 | 0.020 |
| 144.6 | A | -0.017 | -0.140 | 0.010 | 0.160 | 0.144 | 0.079 |
| 145.4 | A | -0.022 | 0.054 | -0.089 | -0.054 | -0.023 | -0.116 |
| 146.0 | A | 0.042 | 0.216 | 0.018 | 0.018 | 0.061 | 0.072 |
| 147.1 | A | 0.003 | 0.002 | 0.118 | 0.024 | 0.013 | -0.007 |
| 148.3 | A | -0.124 | -0.027 | 0.096 | 0.024 | -0.060 | -0.041 |
| 149.8 | A | -0.023 | -0.099 | 0.001 | -0.027 | 0.071 | 0.010 |
| 151.1 | A | 0.047 | 0.012 | -0.114 | -0.007 | 0.110 | -0.029 |
| 152.3 | A | 0.097 | 0.113 | -0.032 | -0.010 | 0.073 | -0.087 |
| 153.1 | A | 0.036 | -0.133 | 0.029 | -0.024 | 0.104 | -0.096 |
| 153.9 | A | -0.036 | -0.072 | -0.008 | -0.018 | 0.024 | -0.002 |
| 154.1 | A | -0.027 | 0.096 | 0.108 | -0.082 | 0.039 | -0.020 |
| 155.9 | A | 0.223 | -0.026 | -0.244 | -0.023 | -0.010 | 0.012 |
| 158.0 | A | -0.099 | 0.192 | -0.058 | -0.004 | 0.108 | 0.071 |
| 159.0 | A | 0.060 | -0.123 | 0.200 | -0.055 | 0.016 | -0.030 |
| 159.7 | A | -0.024 | -0.092 | -0.096 | 0.033 | 0.036 | 0.035 |
| 160.3 | A | -0.155 | 0.306 | 0.023 | 0.046 | 0.004 | 0.061 |
| 161.5 | A | 0.017 | -0.156 | 0.000 | 0.036 | 0.018 | -0.121 |
| 161.9 | A | 0.153 | -0.027 | 0.069 | -0.091 | -0.034 | 0.028 |
| 162.2 | A | -0.153 | 0.097 | -0.038 | 0.069 | 0.095 | -0.034 |
| 163.2 | A | 0.019 | -0.100 | 0.028 | 0.013 | 0.081 | 0.068 |
| 163.8 | A | -0.048 | -0.152 | 0.223 | 0.076 | 0.013 | 0.099 |
| 164.8 | A | -0.115 | 0.197 | -0.008 | -0.057 | -0.037 | -0.006 |
| 165.1 | A | 0.094 | -0.108 | 0.028 | 0.015 | -0.124 | 0.046 |
| 167.0 | A | -0.030 | 0.076 | -0.084 | -0.024 | 0.044 | -0.039 |
| 167.6 | A | -0.018 | 0.074 | 0.029 | 0.033 | 0.055 | 0.050 |
| 168.8 | A | 0.135 | 0.005 | 0.159 | 0.032 | 0.079 | 0.139 |
| 170.2 | A | -0.190 | -0.024 | 0.026 | 0.082 | 0.099 | -0.141 |
| 171.1 | A | 0.020 | 0.102 | -0.222 | 0.073 | 0.084 | 0.042 |
| 172.1 | A | 0.045 | -0.016 | -0.163 | -0.089 | 0.055 | 0.118 |
| 172.9 | A | 0.028 | -0.023 | 0.225 | 0.025 | -0.054 | -0.029 |
| 174.3 | A | -0.092 | 0.103 | 0.117 | 0.055 | -0.078 | 0.226 |
| 175.8 | A | -0.073 | 0.023 | 0.160 | 0.110 | -0.085 | -0.080 |
| 176.0 | A | 0.053 | 0.011 | 0.091 | 0.066 | -0.031 | 0.037 |
| 177.5 | A | -0.032 | 0.080 | 0.215 | 0.078 | -0.161 | -0.021 |
| 178.7 | A | -0.072 | 0.065 | -0.042 | -0.106 | -0.015 | -0.061 |
| 179.2 | A | -0.144 | -0.016 | 0.035 | -0.034 | -0.047 | -0.017 |
| 180.6 | A | 0.067 | 0.236 | 0.047 | -0.001 | -0.016 | 0.057 |
| 182.0 | A | 0.137 | -0.008 | 0.044 | 0.048 | -0.078 | -0.041 |
| 182.3 | A | 0.064 | -0.154 | 0.112 | 0.020 | 0.037 | -0.040 |
| 183.4 | A | -0.086 | 0.222 | -0.086 | -0.074 | 0.034 | -0.040 |
| 184.6 | A | 0.010 | -0.174 | -0.033 | 0.010 | 0.014 | -0.027 |
| 185.8 | A | -0.047 | -0.377 | 0.023 | 0.036 | -0.014 | -0.049 |
| 186.9 | A | -0.098 | 0.098 | -0.001 | -0.122 | 0.071 | -0.062 |
| 188.1 | A | -0.041 | 0.115 | -0.044 | -0.001 | 0.110 | 0.051 |
| 188.8 | A | -0.120 | -0.300 | 0.104 | -0.054 | -0.007 | -0.092 |
| 189.3 | A | 0.107 | -0.016 | 0.174 | 0.086 | 0.048 | 0.210 |
| 189.6 | A | 0.011 | -0.059 | 0.050 | 0.002 | 0.050 | -0.111 |
| 192.0 | A | 0.021 | 0.011 | 0.010 | 0.051 | -0.058 | -0.001 |
| 194.1 | A | 0.169 | -0.302 | 0.115 | -0.077 | -0.066 | 0.086 |
| 194.9 | A | -0.054 | -0.203 | -0.125 | -0.092 | -0.031 | -0.096 |
| 195.9 | A | 0.063 | -0.130 | -0.011 | -0.026 | -0.010 | -0.114 |
| 196.7 | A | 0.142 | 0.050 | -0.084 | 0.042 | -0.077 | 0.054 |
| 198.0 | A | 0.028 | -0.009 | -0.117 | -0.015 | -0.126 | 0.052 |
| 198.5 | A | -0.007 | 0.139 | -0.072 | -0.020 | 0.096 | -0.014 |
| 200.1 | A | -0.181 | -0.056 | -0.108 | 0.008 | -0.079 | -0.108 |
| 201.7 | A | -0.083 | -0.119 | -0.034 | 0.131 | 0.076 | -0.024 |
| 202.6 | A | 0.064 | 0.088 | 0.118 | -0.057 | -0.096 | 0.123 |
| 203.9 | A | 0.064 | 0.106 | 0.052 | -0.153 | 0.109 | -0.080 |
| 205.1 | A | 0.106 | 0.047 | 0.064 | 0.003 | -0.035 | 0.051 |
| 205.1 | A | -0.066 | -0.110 | -0.044 | -0.057 | 0.032 | -0.148 |
| 207.1 | A | 0.127 | -0.195 | 0.002 | 0.065 | -0.107 | 0.011 |
| 209.0 | A | -0.018 | -0.022 | 0.021 | -0.064 | 0.002 | 0.068 |
| 209.5 | A | 0.011 | 0.138 | -0.091 | -0.018 | -0.007 | 0.040 |
| 210.7 | A | 0.031 | 0.114 | -0.033 | 0.050 | -0.012 | -0.056 |
| 211.8 | A | 0.016 | 0.098 | -0.068 | -0.016 | 0.064 | 0.046 |
| 212.1 | A | -0.031 | 0.206 | 0.088 | 0.077 | 0.048 | 0.030 |
| 214.6 | A | 0.040 | -0.206 | -0.002 | 0.091 | -0.037 | -0.147 |
| 215.9 | A | 0.173 | 0.092 | -0.001 | 0.094 | -0.136 | -0.039 |
| 217.6 | A | 0.159 | 0.153 | 0.126 | 0.083 | -0.050 | 0.047 |
| 218.3 | A | 0.047 | -0.271 | -0.046 | -0.053 | -0.014 | -0.183 |
| 219.7 | A | 0.019 | 0.082 | -0.073 | 0.052 | -0.073 | -0.002 |
| 221.6 | A | -0.011 | 0.082 | 0.000 | -0.064 | -0.047 | 0.010 |
| 222.5 | A | -0.107 | 0.152 | -0.152 | 0.015 | 0.040 | 0.079 |
| 223.4 | A | 0.119 | 0.266 | 0.321 | 0.069 | -0.086 | -0.108 |
| 225.6 | A | 0.028 | -0.207 | 0.134 | -0.041 | -0.054 | -0.025 |
| 225.9 | A | 0.002 | -0.277 | -0.083 | -0.085 | -0.012 | -0.150 |
| 227.0 | A | 0.049 | -0.127 | 0.000 | 0.041 | 0.041 | 0.009 |
| 230.1 | A | 0.130 | 0.017 | -0.037 | 0.019 | -0.019 | 0.020 |
| 230.8 | A | 0.020 | -0.288 | 0.064 | -0.039 | -0.109 | -0.113 |
| 232.7 | A | -0.009 | -0.201 | 0.151 | 0.102 | -0.110 | -0.183 |
| 233.9 | A | 0.002 | 0.074 | 0.101 | -0.065 | -0.152 | -0.078 |
| 236.0 | A | -0.004 | 0.018 | 0.093 | 0.194 | -0.019 | -0.080 |
| 237.6 | A | 0.017 | -0.042 | -0.182 | -0.067 | 0.017 | -0.047 |
| 239.6 | A | -0.175 | 0.031 | -0.065 | 0.001 | 0.040 | 0.055 |
| 244.1 | A | 0.010 | 0.049 | -0.011 | 0.004 | 0.005 | -0.008 |
| 245.5 | A | -0.124 | -0.117 | 0.061 | -0.113 | 0.019 | 0.016 |
| 247.8 | A | 0.026 | -0.190 | 0.007 | -0.133 | 0.074 | -0.122 |
| 249.4 | A | -0.206 | 0.025 | -0.028 | 0.070 | 0.066 | 0.096 |
| 251.1 | A | -0.016 | 0.065 | -0.104 | -0.111 | -0.001 | 0.180 |
| 252.5 | A | 0.329 | 0.261 | 0.089 | 0.056 | -0.098 | 0.167 |
| 255.4 | A | 0.168 | 0.294 | -0.041 | 0.005 | 0.039 | 0.228 |
| 256.9 | A | 0.057 | 0.051 | 0.156 | -0.007 | 0.018 | 0.038 |
| 259.2 | A | -0.080 | -0.094 | -0.032 | -0.065 | 0.184 | -0.024 |
| 264.8 | A | -0.080 | -0.040 | -0.135 | -0.093 | -0.067 | -0.038 |
| 268.2 | A | 0.065 | 0.099 | -0.226 | 0.005 | 0.058 | 0.015 |
| 270.8 | A | -0.038 | -0.014 | 0.075 | 0.061 | -0.022 | -0.058 |
| 272.7 | A | 0.048 | 0.254 | 0.051 | 0.051 | 0.168 | 0.164 |
| 274.9 | A | 0.028 | 0.080 | -0.045 | -0.005 | 0.029 | -0.038 |
| 275.7 | A | -0.030 | -0.037 | -0.171 | -0.054 | -0.048 | -0.052 |
| 284.8 | A | -0.091 | 0.146 | -0.200 | -0.075 | 0.055 | 0.031 |
| 287.2 | A | -0.014 | -0.127 | -0.046 | 0.024 | -0.029 | -0.090 |
| 287.6 | A | -0.035 | -0.270 | -0.051 | -0.263 | -0.120 | -0.106 |
| 298.0 | A | -0.246 | -0.351 | -0.112 | 0.003 | 0.062 | -0.111 |
| 307.0 | A | 0.263 | 0.091 | 0.155 | -0.030 | -0.210 | -0.019 |
| 313.3 | A | 0.383 | 1.119 | 0.223 | 0.050 | -0.078 | 0.265 |
| 318.2 | A | -0.090 | -0.051 | -0.141 | -0.007 | 0.087 | -0.032 |
| 320.9 | A | 0.252 | 0.456 | 0.213 | 0.028 | -0.076 | 0.096 |
| 326.1 | A | 0.023 | -0.194 | -0.139 | -0.041 | 0.125 | -0.107 |
| 333.9 | A | -0.041 | 0.178 | -0.047 | 0.050 | 0.186 | 0.089 |
| 335.2 | A | 0.032 | 0.093 | 0.123 | -0.046 | 0.010 | 0.030 |
| 342.9 | A | 0.006 | -0.169 | -0.059 | 0.030 | -0.208 | -0.028 |
| 346.3 | A | 0.284 | -0.129 | 0.008 | -0.033 | -0.039 | -0.093 |
| 351.5 | A | -0.025 | -0.048 | -0.059 | -0.048 | 0.090 | -0.006 |
| 354.8 | A | 0.002 | 0.019 | 0.039 | 0.111 | 0.011 | -0.027 |
| 360.3 | A | -0.261 | -0.270 | -0.020 | 0.009 | -0.024 | -0.002 |
| 368.8 | A | 0.200 | 0.348 | 0.118 | 0.036 | -0.082 | 0.090 |
| 379.2 | A | 0.145 | 0.094 | 0.106 | -0.006 | 0.096 | -0.026 |

#### The lines of a powder

A powder sees only a tensor's mean a and its anisotropy γ, summed in squares over any partners. The activity, here for each primitive cell, is 45a² + 7γ², and the depolarisation ratio is 3γ²/(45a² + 4γ²), which is 0.75 unless the mode keeps the whole symmetry. For the strongest line, at 39 cm⁻¹ (A), a² = 0.0014 and γ² = 0.0940 Å⁴/amu, so 45a² + 7γ² = 0.72. A line's area is the activity times (ν₀ − ν)⁴ (n + 1)/ν, where ν₀ is the laser's 18,797 cm⁻¹ and n is the mode's occupation, here 4.849 at 300 K. These modes include polar ones. Light that is sent straight back makes a wave along its own path, whose field mixes those modes and moves some of their scattering to other frequencies. So the waves were found for 300 directions, and each one's scattering was shared among the modes that it is made of, with a weight of 1/(1 + (Δ/15 cm⁻¹)⁴) for its distance Δ from each. That usually lowers a polar line's activity, and mixing can raise it. The depolarisation ratios are those of the plain tensors. For this line the activity that is seen becomes 0.63. As the share of the light that is sent straight back, this line's is 5.68 × 10⁻⁹ per cm and steradian.

| cm⁻¹ | Symmetry | a² | γ² | Activity (Å⁴/amu) | Activity seen | Depolarisation | Area (strongest = 100) | Kinetic energy and motion |
| --- | --- | --- | --- | --- | --- | --- | --- | --- |
| 34.0 | A | 0.0005 | 0.0498 | 0.373 | 0.404 | 0.67 | 84.5 | Cu 47%, Ag 27%, Cl 21% |
| 37.2 | A | 0.0041 | 0.0617 | 0.618 | 0.514 | 0.43 | 90.0 | Ag 63%, Cu 18% |
| 39.1 | A | 0.0014 | 0.0940 | 0.722 | 0.627 | 0.64 | 100.0 | Ag 53%, Cu 32% |
| 42.0 | A | 0.0001 | 0.0389 | 0.275 | 0.447 | 0.74 | 62.4 | Ag 66%, Cu 20% |
| 43.8 | A | 0 | 0.0830 | 0.582 | 0.589 | 0.75 | 75.7 | Cu 55%, Cl 22%, Ag 16% |
| 45.2 | A | 0.0109 | 0.0548 | 0.874 | 0.698 | 0.23 | 84.5 | Cu 50%, Cl 35% |
| 46.1 | A | 0.0043 | 0.0589 | 0.604 | 0.618 | 0.41 | 71.9 | Cl 34%, Cu 32%, Ag 17% |
| 48.1 | A | 0.0062 | 0.107 | 1.03 | 0.926 | 0.45 | 99.3 | Cu 49%, Cl 34% |
| 49.9 | A | 0.0070 | 0.0626 | 0.754 | 0.742 | 0.33 | 74.4 | Cu 51%, Ag 28%, Cl 17% |
| 52.8 | A | 0.0099 | 0.0330 | 0.677 | 0.732 | 0.17 | 66.0 | Cl 34%, Cu 33%, Ag 27% |
| 55.8 | A | 0.0002 | 0.0295 | 0.215 | 0.240 | 0.70 | 19.5 | Cu 44%, Cl 33% |
| 56.2 | A | 0.0010 | 0.0266 | 0.232 | 0.192 | 0.52 | 15.4 | Cl 35%, Cu 35%, Ag 16% |
| 59.5 | A | 0.0005 | 0.0363 | 0.275 | 0.334 | 0.66 | 24.0 | Cl 44%, Ag 31% |
| 60.5 | A | 0.0066 | 0.0495 | 0.641 | 0.633 | 0.30 | 44.1 | Cu 56%, Cl 29% |
| 61.4 | A | 0.0013 | 0.0754 | 0.585 | 0.500 | 0.63 | 33.9 | Cu 43%, Cl 29%, Ag 18% |
| 63.8 | A | 0.0002 | 0.0471 | 0.338 | 0.354 | 0.72 | 22.3 | Cl 35%, Cu 35%, Ag 21% |
| 64.9 | A | 0.0027 | 0.117 | 0.942 | 1.04 | 0.60 | 63.4 | Cl 40%, Cu 38% |
| 67.8 | A | 0.0213 | 0.112 | 1.74 | 1.41 | 0.24 | 79.4 | Cl 45%, Ag 24%, Cu 19% |
| 68.8 | A | 0.0092 | 0.0394 | 0.691 | 1.13 | 0.21 | 61.7 | Cu 51%, Cl 32% |
| 71.1 | A | 0.0029 | 0.0464 | 0.455 | 0.355 | 0.44 | 18.3 | Cl 55%, Cu 28% |
| 73.9 | A | 0.0013 | 0.0098 | 0.128 | 0.176 | 0.30 | 8.5 | Cl 58% |
| 74.3 | A | 0.0010 | 0.0196 | 0.183 | 0.174 | 0.47 | 8.3 | Cl 47%, Cu 25%, Na 17% |
| 78.2 | A | 0.0101 | 0.118 | 1.28 | 1.31 | 0.38 | 56.8 | Cl 73% |
| 80.0 | A | 0.0039 | 0.155 | 1.26 | 1.34 | 0.58 | 55.4 | Cl 65%, Cu 17% |
| 81.5 | A | 0.0038 | 0.245 | 1.89 | 1.63 | 0.64 | 65.5 | Cl 65%, Cu 18% |
| 83.0 | A | 0.0004 | 0.0952 | 0.684 | 0.927 | 0.72 | 35.9 | Cl 62% |
| 84.4 | A | 0.0072 | 0.198 | 1.71 | 2.32 | 0.53 | 87.1 | Cl 67% |
| 85.6 | A | 0 | 0.297 | 2.08 | 1.79 | 0.75 | 65.6 | Cl 75% |
| 87.8 | A | 0.0031 | 0.0429 | 0.441 | 0.445 | 0.41 | 15.6 | Cl 73% |
| 89.0 | A | 0.0031 | 0.171 | 1.34 | 0.996 | 0.62 | 34.0 | Cl 71% |
| 91.8 | A | 0.0028 | 0.115 | 0.931 | 0.876 | 0.59 | 28.3 | Cl 78% |
| 92.6 | A | 0.0027 | 0.0861 | 0.724 | 0.752 | 0.55 | 23.9 | Cl 75% |
| 93.6 | A | 0.0004 | 0.0896 | 0.645 | 0.635 | 0.71 | 19.8 | Cl 69% |
| 95.2 | A | 0.0043 | 0.393 | 2.95 | 2.94 | 0.67 | 88.7 | Cl 77% |
| 96.0 | A | 0.0002 | 0.0141 | 0.106 | 0.364 | 0.66 | 10.8 | Cl 81% |
| 97.3 | A | 0.0063 | 0.290 | 2.31 | 2.05 | 0.60 | 59.5 | Cl 80% |
| 98.9 | A | 0.0015 | 0.0598 | 0.484 | 0.639 | 0.59 | 18.0 | Cl 71% |
| 100.3 | A | 0 | 0.0599 | 0.419 | 0.366 | 0.75 | 10.1 | Cl 81% |
| 101.3 | A | 0.0029 | 0.0578 | 0.534 | 0.507 | 0.48 | 13.7 | Cl 82% |
| 103.7 | A | 0.0110 | 0.0050 | 0.528 | 0.499 | 0.03 | 12.9 | Cl 77% |
| 104.3 | A | 0.0002 | 0.0331 | 0.241 | 0.267 | 0.70 | 6.8 | Cl 76% |
| 105.6 | A | 0 | 0.0437 | 0.307 | 0.296 | 0.74 | 7.4 | Cl 80% |
| 107.6 | A | 0.0016 | 0.386 | 2.77 | 2.44 | 0.72 | 59.2 | Cl 79% |
| 108.3 | A | 0.0079 | 0.0289 | 0.559 | 0.732 | 0.18 | 17.6 | Cl 81% |
| 109.7 | A | 0.0001 | 0.117 | 0.822 | 0.906 | 0.74 | 21.2 | Cl 81% |
| 111.0 | A | 0.0034 | 0.0286 | 0.352 | 0.369 | 0.32 | 8.4 | Cl 73% |
| 112.4 | A | 0.0009 | 0.0616 | 0.473 | 0.581 | 0.64 | 13.0 | Cl 67%, Na 20% |
| 113.1 | A | 0.0054 | 0.0151 | 0.348 | 0.445 | 0.15 | 9.9 | Cl 73% |
| 115.1 | A | 0.0060 | 0.0578 | 0.674 | 0.492 | 0.35 | 10.6 | Cl 81% |
| 115.4 | A | 0.0028 | 0.0060 | 0.167 | 0.189 | 0.12 | 4.1 | Cl 83% |
| 117.4 | A | 0.0020 | 0.0725 | 0.598 | 0.833 | 0.57 | 17.3 | Cl 79% |
| 117.5 | A | 0.0359 | 0.0980 | 2.30 | 1.92 | 0.15 | 39.7 | Cl 79% |
| 118.1 | A | 0.0154 | 0.0581 | 1.10 | 1.01 | 0.19 | 20.8 | Cl 81% |
| 120.5 | A | 0.0026 | 0.0471 | 0.446 | 0.395 | 0.46 | 7.8 | Cl 77% |
| 121.1 | A | 0.0008 | 0.0190 | 0.170 | 0.216 | 0.51 | 4.2 | Cl 78% |
| 121.9 | A | 0.0067 | 0.141 | 1.29 | 1.21 | 0.49 | 23.4 | Cl 82% |
| 122.4 | A | 0.0004 | 0.0598 | 0.438 | 0.555 | 0.69 | 10.7 | Cl 74% |
| 124.4 | A | 0.0008 | 0.0550 | 0.422 | 0.482 | 0.64 | 9.0 | Cl 78% |
| 126.3 | A | 0.0010 | 0.0609 | 0.470 | 0.499 | 0.64 | 9.1 | Cl 73%, Na 16% |
| 127.1 | A | 0.0019 | 0.0759 | 0.618 | 0.543 | 0.58 | 9.8 | Cl 71% |
| 129.0 | A | 0.0022 | 0.0671 | 0.570 | 0.677 | 0.55 | 11.9 | Cl 71% |
| 130.7 | A | 0 | 0.0544 | 0.381 | 0.509 | 0.75 | 8.7 | Cl 72% |
| 131.3 | A | 0.0047 | 0.0163 | 0.326 | 0.373 | 0.18 | 6.4 | Cl 66% |
| 132.3 | A | 0.0077 | 0.166 | 1.51 | 1.60 | 0.49 | 26.9 | Cl 68%, Na 18% |
| 134.0 | A | 0.0016 | 0.155 | 1.16 | 0.958 | 0.67 | 15.8 | Cl 67% |
| 135.5 | A | 0.0004 | 0.0767 | 0.554 | 0.538 | 0.71 | 8.7 | Cl 72% |
| 137.0 | A | 0 | 0.0223 | 0.157 | 0.318 | 0.75 | 5.0 | Cl 79% |
| 137.8 | A | 0.0018 | 0.0883 | 0.701 | 0.592 | 0.61 | 9.3 | Cl 77% |
| 139.3 | A | 0.0204 | 0.0791 | 1.47 | 1.45 | 0.19 | 22.3 | Cl 73% |
| 139.8 | A | 0.0011 | 0.0561 | 0.444 | 0.502 | 0.61 | 7.7 | Cl 83% |
| 141.1 | A | 0.0002 | 0.0814 | 0.578 | 0.463 | 0.73 | 7.0 | Cl 69% |
| 143.3 | A | 0.0049 | 0.0264 | 0.406 | 0.422 | 0.24 | 6.2 | Cl 68% |
| 144.6 | A | 0.0024 | 0.177 | 1.34 | 1.18 | 0.65 | 17.1 | Cl 72% |
| 145.4 | A | 0.0004 | 0.0660 | 0.478 | 0.580 | 0.71 | 8.3 | Cl 66%, Li 18% |
| 146.0 | A | 0.0084 | 0.0626 | 0.817 | 0.693 | 0.30 | 9.8 | Cl 49%, Li 21%, K 17% |
| 147.1 | A | 0.0017 | 0.0156 | 0.186 | 0.298 | 0.34 | 4.2 | Cl 53%, Li 28% |
| 148.3 | A | 0.0003 | 0.0542 | 0.395 | 0.329 | 0.70 | 4.5 | Cl 71%, Li 19% |
| 149.8 | A | 0.0016 | 0.0258 | 0.255 | 0.205 | 0.44 | 2.8 | Cl 70%, Li 16% |
| 151.1 | A | 0.0003 | 0.0603 | 0.437 | 0.404 | 0.71 | 5.4 | Cl 68%, Li 21% |
| 152.3 | A | 0.0035 | 0.0580 | 0.565 | 0.613 | 0.45 | 8.1 | Cl 60%, Li 30% |
| 153.1 | A | 0.0005 | 0.0894 | 0.650 | 0.520 | 0.70 | 6.8 | Cl 53%, Li 26% |
| 153.9 | A | 0.0015 | 0.0058 | 0.108 | 0.317 | 0.19 | 4.1 | Cl 53%, Li 30% |
| 154.1 | A | 0.0035 | 0.0423 | 0.452 | 0.574 | 0.39 | 7.4 | Cl 59%, Li 30% |
| 155.9 | A | 0.0002 | 0.166 | 1.17 | 0.984 | 0.74 | 12.5 | Cl 73%, Li 19% |
| 158.0 | A | 0.0001 | 0.125 | 0.879 | 0.748 | 0.74 | 9.3 | Cl 70%, Li 18% |
| 159.0 | A | 0.0021 | 0.0910 | 0.731 | 0.681 | 0.60 | 8.3 | Cl 57%, Li 34% |
| 159.7 | A | 0.0050 | 0.0157 | 0.335 | 0.714 | 0.16 | 8.7 | Cl 58%, Li 25% |
| 160.3 | A | 0.0033 | 0.180 | 1.41 | 1.14 | 0.62 | 13.8 | Cl 61%, Li 18% |
| 161.5 | A | 0.0021 | 0.0759 | 0.627 | 0.640 | 0.57 | 7.6 | Cl 58%, Li 27% |
| 161.9 | A | 0.0042 | 0.0550 | 0.576 | 0.675 | 0.40 | 8.0 | Li 46%, Cl 45% |
| 162.2 | A | 0.0010 | 0.0919 | 0.688 | 0.688 | 0.67 | 8.1 | Cl 70%, Li 24% |
| 163.2 | A | 0.0003 | 0.0492 | 0.359 | 0.386 | 0.70 | 4.5 | Cl 49%, Li 42% |
| 163.8 | A | 0.0001 | 0.160 | 1.12 | 0.792 | 0.75 | 9.2 | Cl 67%, Li 24% |
| 164.8 | A | 0.0006 | 0.0895 | 0.653 | 0.600 | 0.70 | 6.9 | Cl 63%, Li 29% |
| 165.1 | A | 0 | 0.0848 | 0.594 | 0.567 | 0.75 | 6.5 | Cl 60%, Li 31% |
| 167.0 | A | 0.0002 | 0.0318 | 0.230 | 0.418 | 0.71 | 4.7 | Cl 61%, Li 26% |
| 167.6 | A | 0.0008 | 0.0262 | 0.220 | 0.418 | 0.56 | 4.7 | Cl 55%, Li 31% |
| 168.8 | A | 0.0099 | 0.100 | 1.15 | 0.971 | 0.35 | 10.8 | Cl 55%, Li 32% |
| 170.2 | A | 0.0040 | 0.147 | 1.21 | 1.03 | 0.58 | 11.3 | Cl 59%, Li 29% |
| 171.1 | A | 0.0011 | 0.128 | 0.945 | 0.974 | 0.68 | 10.5 | Li 45%, Cl 45% |
| 172.1 | A | 0.0020 | 0.109 | 0.856 | 0.966 | 0.62 | 10.4 | Cl 54%, Li 34% |
| 172.9 | A | 0.0059 | 0.0648 | 0.717 | 0.993 | 0.37 | 10.6 | Cl 56%, Li 27% |
| 174.3 | A | 0.0018 | 0.221 | 1.63 | 0.934 | 0.69 | 9.8 | Cl 52%, Li 32% |
| 175.8 | A | 0.0013 | 0.118 | 0.889 | 0.680 | 0.67 | 7.0 | Cl 69%, Li 18% |
| 176.0 | A | 0.0027 | 0.0247 | 0.294 | 0.423 | 0.34 | 4.4 | Cl 59%, Li 25% |
| 177.5 | A | 0.0076 | 0.143 | 1.35 | 1.29 | 0.47 | 13.1 | Cl 67%, Li 24% |
| 178.7 | A | 0.0003 | 0.0612 | 0.440 | 0.655 | 0.72 | 6.6 | Cl 64%, Li 28% |
| 179.2 | A | 0.0017 | 0.0367 | 0.335 | 0.562 | 0.49 | 5.6 | Li 46%, Cl 43% |
| 180.6 | A | 0.0136 | 0.0429 | 0.912 | 0.907 | 0.16 | 9.0 | Cl 54%, Li 37% |
| 182.0 | A | 0.0033 | 0.0462 | 0.474 | 0.489 | 0.41 | 4.8 | Cl 67%, Li 23% |
| 182.3 | A | 0.0001 | 0.0703 | 0.495 | 0.541 | 0.74 | 5.3 | Li 57%, Cl 37% |
| 183.4 | A | 0.0003 | 0.119 | 0.848 | 0.665 | 0.73 | 6.4 | Cl 62%, Li 29% |
| 184.6 | A | 0.0043 | 0.0309 | 0.410 | 1.10 | 0.29 | 10.4 | Cl 56%, Li 33% |
| 185.8 | A | 0.0178 | 0.148 | 1.84 | 1.55 | 0.32 | 14.7 | Cl 49%, Li 45% |
| 186.9 | A | 0 | 0.0996 | 0.697 | 0.670 | 0.75 | 6.3 | Cl 47%, Li 44% |
| 188.1 | A | 0.0001 | 0.0692 | 0.489 | 0.840 | 0.74 | 7.8 | Li 55%, Cl 36% |
| 188.8 | A | 0.0111 | 0.157 | 1.60 | 1.29 | 0.42 | 11.8 | Cl 52%, Li 29%, Na 17% |
| 189.3 | A | 0.0078 | 0.189 | 1.67 | 1.10 | 0.51 | 10.1 | Cl 67%, Li 25% |
| 189.6 | A | 0 | 0.0534 | 0.374 | 0.696 | 0.75 | 6.4 | Li 50%, Cl 44% |
| 192.0 | A | 0.0002 | 0.0183 | 0.137 | 0.323 | 0.67 | 2.9 | Cl 57%, Li 31% |
| 194.1 | A | 0 | 0.252 | 1.77 | 1.42 | 0.75 | 12.4 | Cl 50%, Li 33% |
| 194.9 | A | 0.0162 | 0.0722 | 1.23 | 1.01 | 0.21 | 8.8 | Cl 54%, Li 39% |
| 195.9 | A | 0.0007 | 0.0697 | 0.519 | 0.697 | 0.67 | 6.0 | Li 54%, Cl 37% |
| 196.7 | A | 0.0013 | 0.0703 | 0.550 | 0.537 | 0.62 | 4.6 | Cl 54%, Li 37% |
| 198.0 | A | 0.0011 | 0.0732 | 0.561 | 0.483 | 0.64 | 4.1 | Cl 50%, Li 38% |
| 198.5 | A | 0.0004 | 0.0643 | 0.468 | 0.529 | 0.70 | 4.5 | Li 43%, Cl 42% |
| 200.1 | A | 0.0133 | 0.0657 | 1.06 | 1.07 | 0.23 | 8.9 | Cl 45%, Li 44% |
| 201.7 | A | 0.0062 | 0.0762 | 0.814 | 1.04 | 0.39 | 8.5 | Li 61%, Cl 30% |
| 202.6 | A | 0.0081 | 0.0850 | 0.960 | 0.852 | 0.36 | 7.0 | Li 45%, Cl 40% |
| 203.9 | A | 0.0055 | 0.128 | 1.14 | 0.861 | 0.51 | 7.0 | Cl 49%, Li 38% |
| 205.1 | A | 0.0052 | 0.0142 | 0.335 | 0.599 | 0.15 | 4.8 | Li 58%, Cl 31% |
| 205.1 | A | 0.0054 | 0.0816 | 0.815 | 0.800 | 0.43 | 6.4 | Cl 59%, Li 33% |
| 207.1 | A | 0.0005 | 0.127 | 0.909 | 0.748 | 0.72 | 5.9 | Cl 51%, Li 36% |
| 209.0 | A | 0 | 0.0275 | 0.195 | 0.366 | 0.74 | 2.8 | Li 52%, Cl 34% |
| 209.5 | A | 0.0004 | 0.0452 | 0.334 | 0.280 | 0.69 | 2.2 | Li 61%, Cl 34% |
| 210.7 | A | 0.0014 | 0.0335 | 0.296 | 0.355 | 0.51 | 2.7 | Li 52%, Cl 36% |
| 211.8 | A | 0.0002 | 0.0399 | 0.290 | 0.432 | 0.70 | 3.3 | Li 54%, Cl 34% |
| 212.1 | A | 0.0077 | 0.0695 | 0.831 | 0.795 | 0.33 | 6.0 | Li 43%, Cl 37%, Na 17% |
| 214.6 | A | 0.0031 | 0.146 | 1.16 | 1.05 | 0.61 | 7.8 | Li 52%, Cl 35% |
| 215.9 | A | 0.0077 | 0.109 | 1.11 | 1.13 | 0.42 | 8.3 | Li 42%, Cl 39% |
| 217.6 | A | 0.0213 | 0.0360 | 1.21 | 1.04 | 0.10 | 7.6 | Cl 44%, Li 32%, Na 17% |
| 218.3 | A | 0.0081 | 0.190 | 1.69 | 1.52 | 0.51 | 11.0 | Cl 47%, Li 26%, Na 23% |
| 219.7 | A | 0.0001 | 0.0421 | 0.299 | 0.453 | 0.73 | 3.3 | Li 50%, Cl 32% |
| 221.6 | A | 0.0006 | 0.0272 | 0.215 | 0.542 | 0.61 | 3.8 | Li 57%, Cl 29% |
| 222.5 | A | 0.0013 | 0.105 | 0.794 | 0.843 | 0.66 | 5.9 | Li 47%, Cl 42% |
| 223.4 | A | 0.0553 | 0.104 | 3.22 | 2.69 | 0.11 | 18.8 | Cl 56%, Li 35% |
| 225.6 | A | 0.0002 | 0.107 | 0.759 | 0.911 | 0.73 | 6.3 | Li 43%, Cl 42% |
| 225.9 | A | 0.0143 | 0.151 | 1.70 | 1.44 | 0.36 | 9.9 | Cl 45%, Li 39% |
| 227.0 | A | 0.0007 | 0.0349 | 0.275 | 0.640 | 0.62 | 4.4 | Cl 47%, Li 37% |
| 230.1 | A | 0.0014 | 0.0250 | 0.236 | 0.447 | 0.47 | 3.0 | Li 42%, Cl 30%, Na 23% |
| 230.8 | A | 0.0046 | 0.189 | 1.53 | 0.885 | 0.59 | 5.9 | Cl 51%, Li 40% |
| 232.7 | A | 0.0004 | 0.262 | 1.85 | 2.06 | 0.74 | 13.5 | Cl 52%, Li 37% |
| 233.9 | A | 0.0035 | 0.108 | 0.910 | 0.937 | 0.55 | 6.1 | Li 51%, Cl 26%, Na 21% |
| 236.0 | A | 0.0013 | 0.141 | 1.04 | 0.922 | 0.68 | 5.9 | Cl 55%, Li 30% |
| 237.6 | A | 0.0048 | 0.0522 | 0.580 | 0.662 | 0.37 | 4.2 | Li 57%, Cl 28% |
| 239.6 | A | 0.0049 | 0.0460 | 0.541 | 0.535 | 0.34 | 3.3 | Li 50%, Cl 28%, Na 18% |
| 244.1 | A | 0.0003 | 0.0031 | 0.0332 | 0.140 | 0.39 | 0.9 | Li 73%, Cl 20% |
| 245.5 | A | 0.0036 | 0.0732 | 0.675 | 0.640 | 0.48 | 3.8 | Cl 39%, Li 37% |
| 247.8 | A | 0.0027 | 0.157 | 1.22 | 1.02 | 0.63 | 6.0 | Li 45%, Cl 37%, Na 15% |
| 249.4 | A | 0.0048 | 0.0994 | 0.914 | 1.07 | 0.48 | 6.3 | Cl 49%, Li 38% |
| 251.1 | A | 0.0003 | 0.156 | 1.10 | 1.08 | 0.73 | 6.3 | Li 43%, Cl 40% |
| 252.5 | A | 0.0512 | 0.168 | 3.48 | 3.07 | 0.17 | 17.6 | Cl 51%, Li 26%, Cu 15%; stretches Cu–Cl |
| 255.4 | A | 0.0197 | 0.246 | 2.61 | 1.74 | 0.39 | 9.8 | Li 52%, Cl 37% |
| 256.9 | A | 0.0077 | 0.0158 | 0.457 | 0.951 | 0.12 | 5.3 | Li 60%, Cl 28% |
| 259.2 | A | 0.0047 | 0.119 | 1.04 | 1.27 | 0.52 | 7.0 | Li 64%, Cl 20% |
| 264.8 | A | 0.0073 | 0.0503 | 0.680 | 0.792 | 0.29 | 4.2 | Li 67%, Cl 24% |
| 268.2 | A | 0.0004 | 0.107 | 0.767 | 0.738 | 0.72 | 3.9 | Li 79% |
| 270.8 | A | 0.0001 | 0.0332 | 0.235 | 0.764 | 0.73 | 3.9 | Cl 46%, Na 45% |
| 272.7 | A | 0.0139 | 0.215 | 2.13 | 1.37 | 0.43 | 7.0 | Cl 43%, Li 34%, Na 22% |
| 274.9 | A | 0.0004 | 0.0187 | 0.151 | 0.464 | 0.59 | 2.3 | Cl 45%, Na 43% |
| 275.7 | A | 0.0063 | 0.0426 | 0.584 | 0.719 | 0.28 | 3.6 | Li 72%, Cl 19% |
| 284.8 | A | 0.0023 | 0.123 | 0.967 | 1.00 | 0.62 | 4.8 | Li 85% |
| 287.2 | A | 0.0039 | 0.0390 | 0.449 | 1.32 | 0.35 | 6.2 | Li 76%, Cl 18% |
| 287.6 | A | 0.0140 | 0.336 | 2.98 | 2.24 | 0.51 | 10.5 | Cl 52%, Cu 23%, Li 23%; stretches Cu–Cl out of phase |
| 298.0 | A | 0.0559 | 0.0913 | 3.15 | 2.66 | 0.10 | 11.8 | Li 87% |
| 307.0 | A | 0.0287 | 0.158 | 2.40 | 2.81 | 0.25 | 12.0 | Li 82% |
| 313.3 | A | 0.330 | 0.922 | 21.3 | 15.2 | 0.15 | 62.8 | Li 88% |
| 318.2 | A | 0.0088 | 0.0320 | 0.621 | 3.86 | 0.18 | 15.6 | Li 89% |
| 320.9 | A | 0.0942 | 0.0986 | 4.93 | 4.09 | 0.06 | 16.3 | Li 86% |
| 326.1 | A | 0.0107 | 0.124 | 1.35 | 1.40 | 0.38 | 5.4 | Li 88% |
| 333.9 | A | 0.0009 | 0.184 | 1.33 | 1.15 | 0.71 | 4.3 | Li 90% |
| 335.2 | A | 0.0068 | 0.0158 | 0.418 | 0.455 | 0.13 | 1.7 | Li 91% |
| 342.9 | A | 0.0054 | 0.159 | 1.36 | 1.02 | 0.54 | 3.7 | Li 93% |
| 346.3 | A | 0.0030 | 0.166 | 1.30 | 1.24 | 0.63 | 4.4 | Li 91% |
| 351.5 | A | 0.0020 | 0.0324 | 0.315 | 0.542 | 0.45 | 1.9 | Li 92% |
| 354.8 | A | 0.0004 | 0.0406 | 0.302 | 0.557 | 0.68 | 1.9 | Li 93% |
| 360.3 | A | 0.0337 | 0.0626 | 1.95 | 1.51 | 0.11 | 5.1 | Li 89% |
| 368.8 | A | 0.0493 | 0.0893 | 2.84 | 2.27 | 0.10 | 7.4 | Li 95% |
| 379.2 | A | 0.0132 | 0.0321 | 0.819 | 1.05 | 0.13 | 3.3 | Li 94% |

The Raman tensors are static ones, which hold for a laser well below the crystal's electronic transitions. On its k-mesh, r²SCAN+rVV10 gives 2.50 eV for both the gap and the smallest direct gap. The r²SCAN run for the field gives a gap of 2.54 eV on its own mesh. HSE06 gives 3.93 eV, on the mesh of its run in a field. The laser's 2.33 eV is 0.17 eV below the smallest calculated gap, where the approach to resonance can already strengthen some lines more than others.

These gaps are only a guide to where absorption starts, since semilocal functionals tend to make gaps too small, a k-mesh can miss the band edges, and excitons are left out. The modes' frequencies and symmetries don't depend on the laser, but the strengths are those of scattering far from resonance, and a spectrum measured with this laser may have different ones.

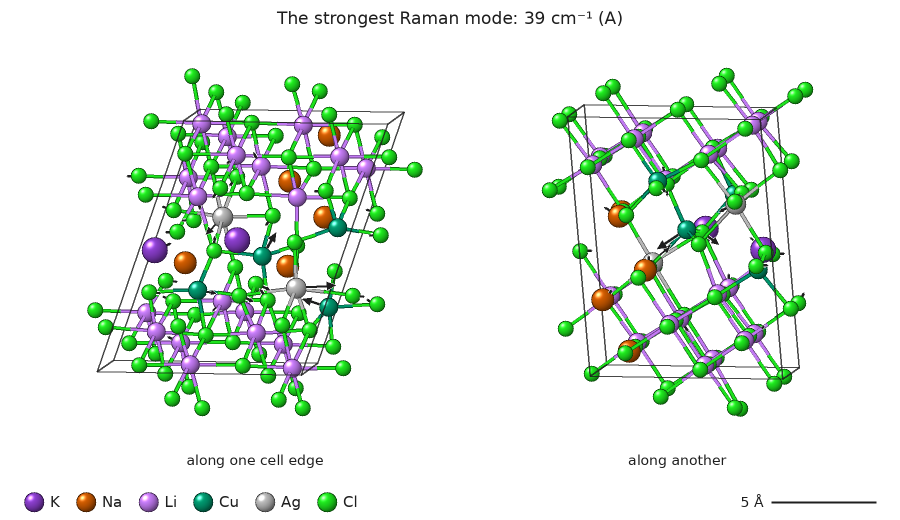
The strongest Raman mode of ordering F2-210 (P1), at 39 cm⁻¹ (A). Its kinetic energy and motion: Ag 53%, Cu 32%. The arrows give the atoms' displacements, much enlarged and seen along two edges of the cell. Those under 15% of the largest are left out.

With each line a Lorentzian of 6 cm⁻¹, an assumed width, the spectrum's peaks are as follows, in % of the tallest.

| cm⁻¹ | Height |
| --- | --- |
| 40 | 79.2 |
| 46 | 100.0 |
| 68 | 64.5 |
| 84 | 78.4 |
| 95 | 64.5 |
| 108 | 41.7 |
| 118 | 37.8 |
| 132 | 25.5 |
| 139 | 22.9 |
| 145 | 20.6 |
| 161 | 24.2 |
| 172 | 21.5 |
| 188 | 20.4 |
| 195 | 16.1 |
| 202 | 14.5 |
| 218 | 13.6 |
| 224 | 15.0 |
| 232 | 11.1 |
| 252 | 11.0 |
| 265 | 4.3 |
| 272 | 5.3 |
| 287 | 6.5 |
| 298 | 5.1 |
| 314 | 19.7 |
| 334 | 2.9 |
| 346 | 2.5 |
| 360 | 2.2 |
| 369 | 2.5 |
| 379 | 1.3 |

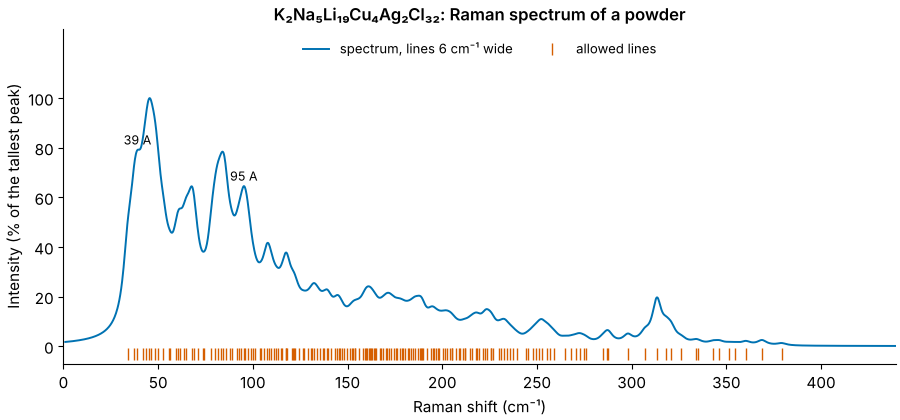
The Stokes Raman spectrum of a powder of ordering F2-210 (P1), for a laser at 532 nm and 300 K, with resonance left out, with an assumed width of 6 cm⁻¹. The ticks mark every real line that symmetry allows.

#### Error bars

The program's estimate of 0.0195 Å² is 0% of the largest slope, 3.96 Å². An area goes as a slope's square, so the strongest lines' areas are within about 1%, and weak lines' less well.

The error bars are numerical, and rounded up. They leave out the functional's own error, which is usually the larger, and all effects of temperature.

### Ordering F2-1 (P1)

#### The Raman tensors

A vibration scatters light if it changes the polarisability. The modes are from r²SCAN+rVV10. Third-order perturbation theory in r²SCAN, in our DFT code, gives how a shift of each atom changes the cell's polarisability. It also gives an estimate of its own error.

It returned these slopes of the polarisability in Å², for a shift of each atom along each axis, and 0.0229 Å² as its estimate of any one's error. They were then made to sum to zero over the atoms, and averaged over the symmetry.

| Atom | Shift | xx | yy | zz | yz | xz | xy |
| --- | --- | --- | --- | --- | --- | --- | --- |
| Li1 | x | -0.5612 | -0.1993 | -0.0803 | -0.1148 | 0.4176 | 0.1850 |
| Li1 | y | 0.1500 | 0.0917 | 0.0068 | 0.0227 | -0.1174 | -0.0482 |
| Li1 | z | 0.5297 | 0.1842 | 0.3845 | 0.0522 | -0.1937 | -0.1530 |
| Li2 | x | -0.1699 | -0.0873 | -0.0871 | -0.0660 | 0.1146 | 0.0549 |
| Li2 | y | 0.0370 | -0.0133 | -0.0497 | -0.0128 | -0.0037 | 0.0039 |
| Li2 | z | -0.0611 | -0.0254 | -0.0466 | -0.0519 | 0.1601 | -0.0045 |
| Li3 | x | 0.0550 | 0.0571 | 0.2496 | -0.0405 | 0.0743 | 0.0020 |
| Li3 | y | -0.0561 | -0.0533 | -0.1001 | 0.0139 | -0.0145 | 0.0477 |
| Li3 | z | 0.1096 | -0.0325 | 0.2161 | -0.0460 | 0.1805 | -0.0615 |
| Li4 | x | -0.1786 | -0.0327 | -0.0314 | 0.0173 | 0.0714 | 0.0327 |
| Li4 | y | 0.0118 | -0.0335 | -0.0163 | 0.0770 | 0.0316 | -0.0174 |
| Li4 | z | 0.2223 | 0.0031 | -0.0414 | -0.0426 | 0.1330 | -0.0813 |
| Li5 | x | 0.0438 | 0.1543 | -0.3303 | 0.0275 | -0.1668 | 0.0301 |
| Li5 | y | 0.0459 | -0.0313 | 0.1445 | -0.0142 | 0.0206 | -0.0267 |
| Li5 | z | -0.3909 | -0.0769 | -0.3183 | -0.0506 | -0.1241 | 0.0491 |
| Li6 | x | -0.3595 | -0.2457 | -0.5055 | -0.0007 | 0.1780 | 0.0752 |
| Li6 | y | -0.0784 | -0.3557 | 0.0184 | 0.0024 | 0.0091 | -0.1759 |
| Li6 | z | 0.2000 | -0.1206 | -0.4066 | 0.1352 | -0.1892 | 0.0062 |
| Li7 | x | -0.0522 | -0.0182 | 0.0787 | -0.0290 | 0.0562 | -0.0217 |
| Li7 | y | 0.0205 | 0.0208 | 0.0277 | 0.0140 | -0.0619 | -0.0028 |
| Li7 | z | -0.0488 | 0.0066 | 0.0219 | -0.1467 | 0.0963 | -0.0092 |
| Li8 | x | 0.4134 | 0.0879 | 0.1706 | -0.1334 | -0.2820 | 0.0421 |
| Li8 | y | -0.0339 | 0.0892 | 0.0176 | 0.0957 | 0.0341 | 0.0753 |
| Li8 | z | -0.2716 | -0.0367 | -0.4102 | -0.1795 | 0.2904 | -0.1500 |
| Li9 | x | -0.0614 | -0.1055 | -0.0243 | 0.0182 | 0.0008 | 0.0232 |
| Li9 | y | 0.0693 | 0.0881 | 0.0504 | 0.0394 | -0.0036 | -0.0334 |
| Li9 | z | 0.1666 | 0.2054 | -0.1689 | -0.1408 | 0.0912 | -0.0118 |
| Li10 | x | -0.1428 | -0.1504 | 0.0535 | 0.0198 | 0.2219 | -0.0850 |
| Li10 | y | 0.0505 | 0.1214 | -0.0049 | -0.0615 | -0.0966 | 0.0086 |
| Li10 | z | 0.1065 | -0.1648 | 0.2400 | -0.1051 | 0.3217 | -0.0967 |
| Li11 | x | -0.2555 | 0.0423 | -0.2210 | -0.2059 | -0.0263 | 0.0745 |
| Li11 | y | 0.1341 | 0.2966 | 0.1802 | -0.0473 | -0.0498 | -0.0402 |
| Li11 | z | 0.0533 | -0.1991 | -0.1160 | -0.1818 | 0.0979 | -0.1928 |
| Li12 | x | -0.0315 | 0.1036 | 0.0615 | -0.0577 | 0.0553 | 0.0531 |
| Li12 | y | 0.0615 | 0.3475 | -0.0888 | 0.1185 | -0.0199 | 0.2067 |
| Li12 | z | -0.0773 | -0.0340 | 0.2151 | -0.1030 | 0.1313 | -0.0156 |
| Li13 | x | 0.1515 | 0.0240 | 0.0424 | 0.0362 | -0.0207 | -0.0367 |
| Li13 | y | -0.0831 | -0.0766 | -0.0485 | -0.0723 | 0.0081 | 0.0533 |
| Li13 | z | -0.3113 | -0.1156 | 0.0852 | -0.0209 | 0.0892 | 0.0568 |
| Li14 | x | -0.1742 | -0.2670 | -0.0813 | 0.1578 | -0.0778 | -0.0978 |
| Li14 | y | 0.0617 | -0.3548 | 0.0309 | 0.1397 | 0.0361 | -0.0326 |
| Li14 | z | -0.4858 | 0.0532 | -0.1111 | -0.0571 | 0.0536 | 0.0736 |
| Li15 | x | 0.2648 | 0.3686 | 0.1062 | 0.0425 | -0.0118 | -0.0456 |
| Li15 | y | 0.0027 | 0.5582 | 0.1260 | 0.0565 | 0.0259 | -0.0228 |
| Li15 | z | -0.1913 | -0.1863 | 0.1764 | -0.0427 | -0.0655 | 0.0488 |
| Li16 | x | 0.1728 | 0.0287 | 0.0678 | -0.0971 | 0.2575 | 0.1606 |
| Li16 | y | 0.0170 | 0.1410 | -0.0531 | -0.0201 | -0.0292 | -0.0179 |
| Li16 | z | 0.3203 | 0.1445 | 0.5629 | -0.0282 | 0.0898 | -0.0674 |
| Li17 | x | 0.2629 | -0.0866 | 0.2560 | 0.0090 | 0.0641 | -0.2625 |
| Li17 | y | -0.0951 | -0.0526 | 0.0102 | 0.1905 | -0.0026 | 0.0127 |
| Li17 | z | 0.0590 | 0.1235 | 0.5306 | -0.1580 | 0.1461 | 0.0503 |
| Li18 | x | 0.5188 | -0.0136 | 0.2466 | 0.0713 | -0.2011 | -0.1400 |
| Li18 | y | -0.3678 | -0.3984 | -0.1906 | 0.1160 | 0.1338 | -0.1805 |
| Li18 | z | -0.1481 | 0.0640 | 0.0665 | -0.0457 | 0.1501 | -0.0184 |
| Li19 | x | 0.4973 | 0.1213 | 0.2292 | -0.0336 | -0.1710 | -0.0590 |
| Li19 | y | -0.1409 | -0.0667 | -0.0386 | 0.0296 | 0.0621 | -0.0008 |
| Li19 | z | -0.4000 | 0.1203 | -0.1806 | -0.0828 | -0.0115 | 0.1311 |
| Na1 | x | -0.0309 | 0.0693 | -0.1322 | 0.2028 | 0.0777 | 0.0049 |
| Na1 | y | -0.0200 | -0.0633 | 0.0068 | -0.1276 | 0.0162 | 0.0566 |
| Na1 | z | 0.1091 | -0.1702 | -0.0703 | 0.0902 | 0.0688 | -0.0347 |
| Na2 | x | -0.1946 | -0.1589 | -0.1580 | -0.2415 | 0.1081 | 0.0415 |
| Na2 | y | -0.1870 | -0.3051 | -0.1301 | 0.0216 | 0.1236 | -0.0749 |
| Na2 | z | 0.0336 | -0.0612 | -0.4022 | 0.0041 | -0.0082 | -0.1122 |
| Na3 | x | 0.1055 | -0.2562 | -0.1345 | -0.2187 | -0.0204 | 0.0829 |
| Na3 | y | 0.0746 | 0.0898 | -0.0020 | -0.1472 | -0.0802 | 0.1794 |
| Na3 | z | 0.0303 | 0.1275 | 0.1353 | 0.1194 | -0.1255 | -0.0380 |
| Na4 | x | -0.2518 | 0.1742 | 0.1021 | 0.1104 | 0.0093 | 0.1274 |
| Na4 | y | 0.2654 | 0.2148 | 0.0897 | -0.0933 | -0.1397 | 0.0671 |
| Na4 | z | 0.0166 | -0.1823 | -0.3114 | 0.1189 | 0.1584 | -0.0753 |
| Na5 | x | -0.1335 | -0.0875 | 0.1295 | 0.2042 | -0.0663 | -0.1140 |
| Na5 | y | 0.0076 | 0.0215 | -0.0248 | -0.1414 | 0.0795 | -0.0795 |
| Na5 | z | 0.0168 | 0.1170 | 0.1956 | 0.2175 | -0.0510 | 0.1521 |
| Cl1 | x | -0.4957 | -1.2336 | -0.0401 | 0.3638 | 0.0096 | -1.2416 |
| Cl1 | y | -0.6846 | 0.6562 | -0.7508 | 1.0479 | 0.0529 | -0.6029 |
| Cl1 | z | -0.4582 | 0.9590 | 0.2828 | -1.2079 | 0.1816 | 0.4458 |
| Cl2 | x | -0.1289 | -1.5875 | -0.4434 | 1.0169 | -0.6666 | 0.5456 |
| Cl2 | y | -1.0643 | -1.3492 | -1.0132 | 2.5869 | 1.3915 | -1.8077 |
| Cl2 | z | 0.6468 | 1.3553 | -0.0204 | 1.3435 | 0.0444 | 0.3454 |
| Cl3 | x | -0.7798 | 0.7310 | 0.0647 | 0.0975 | 0.2246 | -0.6055 |
| Cl3 | y | -0.5055 | -0.6384 | -1.2234 | 0.1757 | 0.0544 | 0.7352 |
| Cl3 | z | 0.0805 | 0.0019 | 0.4634 | -1.2959 | 0.2033 | 0.0561 |
| Cl4 | x | 1.0943 | -0.1286 | -1.2663 | 0.4971 | -0.2410 | -0.1169 |
| Cl4 | y | -0.0787 | -0.5438 | 0.3952 | 0.6561 | 0.4398 | 0.7210 |
| Cl4 | z | -0.3936 | -0.2041 | 0.3224 | 0.5537 | -1.1199 | 0.2070 |
| Cl5 | x | -0.6632 | -1.8066 | -0.2665 | -0.2037 | 1.0396 | -0.2967 |
| Cl5 | y | -0.2298 | -4.1181 | -0.2122 | -0.5878 | -0.3557 | -0.9961 |
| Cl5 | z | 0.8281 | -0.2489 | -0.2444 | -0.2493 | 0.0116 | -0.0356 |
| Cl6 | x | 1.6010 | -0.1285 | 1.7358 | -0.2805 | -1.4819 | 0.8720 |
| Cl6 | y | -0.1392 | 0.5671 | 1.0252 | 0.3452 | 0.2496 | -1.2938 |
| Cl6 | z | -2.2205 | -0.5551 | -0.1622 | 1.0585 | 1.7145 | -0.4348 |
| Cl7 | x | -0.8251 | 0.3884 | 0.3831 | -0.5078 | 0.5607 | 0.4133 |
| Cl7 | y | 0.4882 | 0.0712 | -0.1949 | -0.9446 | -0.4303 | -0.0140 |
| Cl7 | z | -0.7507 | -1.9215 | -1.5932 | 0.3163 | 0.5867 | -0.5532 |
| Cl8 | x | 0.3512 | 0.1537 | -0.7109 | 0.2796 | -0.6844 | -0.0239 |
| Cl8 | y | -0.2276 | -0.2107 | 0.1523 | 0.5959 | 0.3775 | 0.0665 |
| Cl8 | z | -0.2512 | 0.9472 | -0.4783 | 0.1213 | -0.9848 | 0.4380 |
| Cl9 | x | -1.6638 | -0.2581 | 0.5026 | -0.4500 | 1.1694 | 0.2633 |
| Cl9 | y | 0.2542 | 0.3808 | -0.1116 | -0.7112 | -0.5292 | -0.1485 |
| Cl9 | z | 0.9184 | -0.9083 | 0.0703 | -0.1404 | 0.5639 | -0.4839 |
| Cl10 | x | -0.5729 | 0.1376 | 0.9077 | -0.1550 | -0.0560 | 0.1368 |
| Cl10 | y | -0.3271 | 4.4777 | 0.0347 | -1.4284 | -0.4198 | -0.1025 |
| Cl10 | z | 0.0631 | -0.6368 | -0.4908 | 0.8720 | 1.5219 | 0.4253 |
| Cl11 | x | -0.6316 | 0.0914 | 1.4057 | -0.2782 | -0.1840 | 0.0420 |
| Cl11 | y | -0.2022 | 0.4330 | -0.5792 | -0.7120 | -0.1469 | -0.4301 |
| Cl11 | z | 0.1421 | 0.0173 | -0.1831 | -0.3734 | 1.0127 | -0.2194 |
| Cl12 | x | -0.8396 | 0.0571 | -0.5340 | 0.6488 | -0.4131 | -1.0715 |
| Cl12 | y | -0.3582 | 1.6344 | -0.0182 | 0.2411 | 0.8718 | -0.1323 |
| Cl12 | z | -0.6297 | -0.2271 | 0.7671 | -0.8740 | -0.2129 | 0.4109 |
| Cl13 | x | 0.1094 | -0.0162 | -0.1877 | 0.0740 | 0.0499 | -0.0220 |
| Cl13 | y | -0.1399 | -0.0953 | -0.0529 | -0.0545 | 0.0993 | 0.0268 |
| Cl13 | z | 0.1447 | -0.1607 | -0.2445 | 0.0612 | -0.0663 | -0.0092 |
| Cl14 | x | 1.4427 | 1.8328 | 0.1771 | -0.1984 | -0.0144 | 0.3871 |
| Cl14 | y | 0.3317 | -1.9141 | -0.1792 | -0.1795 | -0.0919 | 0.8676 |
| Cl14 | z | -0.0677 | -1.3711 | -1.5003 | -0.2587 | 0.5071 | -0.3917 |
| Cl15 | x | -0.1114 | -0.1146 | 0.0052 | 0.0027 | -0.1084 | -0.0232 |
| Cl15 | y | -0.0485 | 0.0379 | -0.1265 | 0.2356 | -0.0152 | -0.0577 |
| Cl15 | z | -0.0448 | 0.1974 | -0.3646 | 0.0480 | -0.1056 | 0.0061 |
| Cl16 | x | -0.1695 | -0.7489 | -0.2387 | -0.3649 | 0.7935 | 1.1245 |
| Cl16 | y | 1.2453 | -0.1974 | 1.1431 | -0.6158 | -0.6331 | -0.1435 |
| Cl16 | z | 0.8548 | -0.3740 | -0.8192 | 1.0079 | 0.3367 | -0.4484 |
| Cl17 | x | 0.1251 | 0.0610 | 0.1502 | 0.0404 | -0.0978 | 0.0037 |
| Cl17 | y | -0.0405 | -0.1681 | -0.0666 | 0.1467 | 0.0114 | 0.0264 |
| Cl17 | z | -0.0028 | 0.1592 | -0.2800 | 0.0305 | -0.0969 | 0.0345 |
| Cl18 | x | -0.0858 | 0.0229 | -0.2085 | -0.0374 | -0.1303 | -0.0628 |
| Cl18 | y | 0.1092 | 0.0966 | 0.1597 | 0.0143 | -0.0752 | -0.0460 |
| Cl18 | z | -0.0070 | -0.0873 | -0.1867 | 0.0558 | -0.0996 | -0.0532 |
| Cl19 | x | 0.0924 | 0.1075 | 0.0297 | 0.0271 | 0.1074 | 0.0318 |
| Cl19 | y | 0.0703 | -0.0056 | -0.1550 | 0.0763 | 0.0688 | 0.0341 |
| Cl19 | z | 0.1748 | 0.1417 | 0.0037 | -0.0354 | -0.0941 | 0.0825 |
| Cl20 | x | 0.2129 | 0.1681 | -0.0466 | -0.0033 | 0.0951 | -0.1673 |
| Cl20 | y | -0.1927 | -0.0604 | 0.0648 | 0.2385 | -0.0398 | 0.0119 |
| Cl20 | z | 0.0840 | 0.0224 | -0.3245 | -0.1166 | 0.0106 | -0.1096 |
| Cl21 | x | -0.1473 | -0.0237 | -0.1839 | -0.0475 | -0.1536 | 0.0273 |
| Cl21 | y | 0.1261 | 0.1019 | 0.0606 | -0.0413 | -0.1708 | -0.0250 |
| Cl21 | z | 0.0786 | 0.2188 | 0.2731 | -0.0128 | -0.3161 | -0.0208 |
| Cl22 | x | 0.0546 | 0.1180 | -0.0276 | 0.0281 | -0.0594 | 0.0272 |
| Cl22 | y | 0.0176 | 0.0679 | 0.0401 | -0.1526 | 0.0224 | 0.0606 |
| Cl22 | z | -0.0182 | -0.1596 | 0.4787 | 0.1139 | -0.1090 | -0.0078 |
| Cl23 | x | -0.0992 | 0.1366 | -0.3164 | 0.0553 | -0.2377 | 0.0883 |
| Cl23 | y | 0.2294 | 0.1814 | 0.0561 | -0.0019 | -0.0478 | 0.1118 |
| Cl23 | z | -0.0225 | 0.2141 | -0.0844 | 0.0445 | -0.4845 | 0.0855 |
| Cl24 | x | -0.4221 | -0.8479 | 1.2724 | -0.0181 | -0.0387 | -0.3180 |
| Cl24 | y | -0.0995 | 0.1618 | -0.0916 | -0.7393 | -0.1673 | -0.6806 |
| Cl24 | z | 0.8340 | -1.1111 | -0.4073 | 0.0107 | 0.5907 | -0.3804 |
| Cl25 | x | 0.0387 | -0.2583 | -0.6744 | 0.1850 | -0.2643 | -0.1717 |
| Cl25 | y | 0.0179 | 0.2891 | 0.2802 | 0.0585 | 0.2396 | -0.1085 |
| Cl25 | z | -0.2913 | 0.1678 | -0.8802 | 0.1078 | -0.5676 | 0.2568 |
| Cl26 | x | -0.3646 | -0.0527 | -0.1639 | -0.0320 | -0.0861 | 0.2053 |
| Cl26 | y | 0.1155 | -0.0690 | 0.0686 | -0.2113 | 0.0976 | 0.0373 |
| Cl26 | z | 0.0148 | 0.0385 | 0.4725 | 0.1939 | -0.3351 | 0.0899 |
| Cl27 | x | 0.4775 | 0.0011 | 1.2541 | 0.4100 | -0.9392 | -0.1689 |
| Cl27 | y | -0.2034 | 0.2930 | -0.3652 | 0.0910 | 0.3631 | -0.3000 |
| Cl27 | z | -0.7960 | 0.2001 | -0.0045 | -0.2616 | 0.6646 | 0.3603 |
| Cl28 | x | 0.1195 | -0.0068 | 0.0305 | 0.1207 | -0.0421 | -0.0163 |
| Cl28 | y | 0.0233 | 0.0563 | 0.0677 | 0.0453 | 0.1621 | 0.0200 |
| Cl28 | z | 0.0298 | 0.0131 | -0.4254 | 0.0601 | -0.1663 | 0.1267 |
| Cl29 | x | -0.8845 | 0.1882 | -0.0967 | 0.0469 | -0.0099 | -1.0693 |
| Cl29 | y | -0.4553 | -0.3426 | -0.3156 | 0.3017 | 0.1204 | 0.1725 |
| Cl29 | z | 0.5359 | 0.7730 | -0.1661 | -0.5575 | -0.0997 | -0.0061 |
| Cl30 | x | -0.3752 | 0.2318 | 0.0062 | 0.2428 | -1.0013 | -0.0289 |
| Cl30 | y | -0.6138 | -0.0797 | -0.2031 | 0.6933 | 0.4091 | -0.9914 |
| Cl30 | z | -1.2513 | 0.0870 | 0.9181 | 0.1168 | -0.4760 | 0.2050 |
| Cl31 | x | 1.2641 | -0.2023 | -0.1629 | 0.0207 | 0.1090 | 0.6736 |
| Cl31 | y | 0.3285 | 0.8636 | 0.4199 | -0.1240 | -0.3508 | -0.2123 |
| Cl31 | z | 0.1024 | -0.0878 | 0.7112 | 0.7644 | -0.0856 | 0.0583 |
| Cl32 | x | 0.0247 | 0.0072 | -0.2126 | -0.1422 | -0.0889 | -0.0420 |
| Cl32 | y | -0.0686 | -0.0715 | 0.2438 | -0.4446 | -0.1879 | 0.0545 |
| Cl32 | z | 0.0103 | -0.4228 | 0.7351 | 0.2576 | -0.2425 | -0.1539 |
| K1 | x | -0.2867 | 0.2941 | 0.0332 | 0.0155 | -0.0127 | 0.1845 |
| K1 | y | -0.0258 | -0.2514 | -0.2301 | 0.0153 | 0.0756 | 0.2079 |
| K1 | z | -0.1138 | -0.2228 | -0.0773 | -0.0567 | -0.1552 | -0.0584 |
| K2 | x | 0.2551 | -0.0782 | -0.1855 | -0.1330 | 0.0107 | -0.1366 |
| K2 | y | 0.0339 | -0.0773 | 0.1167 | -0.1531 | -0.1425 | -0.0258 |
| K2 | z | 0.1136 | 0.0190 | 0.0116 | 0.1230 | -0.3098 | -0.0474 |
| Cu1 | x | 0.4576 | -0.2147 | -0.8988 | 0.2057 | -0.1181 | 0.0682 |
| Cu1 | y | 0.2808 | 0.4854 | 0.4416 | 0.8807 | 0.3167 | 0.4723 |
| Cu1 | z | -0.4230 | 0.4964 | 0.8996 | 0.2749 | -0.8034 | 0.0333 |
| Cu2 | x | -0.6612 | 0.2827 | 0.9880 | -0.7867 | 0.8366 | 0.0071 |
| Cu2 | y | 0.9605 | 0.5788 | 0.7309 | -2.3505 | -1.2297 | 0.7711 |
| Cu2 | z | 0.5265 | -0.2407 | -0.2587 | -0.5038 | 0.5025 | -0.0869 |
| Cu3 | x | 0.0943 | 1.8867 | -0.8938 | -0.2764 | 0.2368 | -0.1348 |
| Cu3 | y | -0.1373 | -0.5552 | -0.3300 | 1.3434 | 0.0265 | 0.7816 |
| Cu3 | z | -0.2556 | 1.8411 | 0.4948 | -0.8518 | -0.6559 | 0.0401 |
| Cu4 | x | 2.1506 | 0.2987 | -0.9819 | 0.5770 | 0.6400 | 0.2643 |
| Cu4 | y | 0.7830 | -0.7256 | 0.5506 | 0.1395 | -0.0259 | 1.2466 |
| Cu4 | z | 1.2054 | 0.1341 | -0.2228 | 0.3279 | -1.0275 | 0.6339 |
| Ag1 | x | -1.4334 | 0.3856 | -0.7791 | 0.4887 | 0.5619 | 0.5022 |
| Ag1 | y | 1.0582 | -0.1384 | 0.3252 | -0.7792 | -0.0640 | 1.5915 |
| Ag1 | z | 0.6813 | 0.2695 | 1.3479 | 0.0556 | -0.9732 | 0.5166 |
| Ag2 | x | 1.7877 | 0.6022 | 0.5665 | -1.2070 | 0.0225 | -0.2781 |
| Ag2 | y | -0.5781 | -0.0982 | -0.1189 | 0.1029 | -0.2879 | 0.1438 |
| Ag2 | z | 0.3407 | 0.9218 | 0.9201 | -0.3780 | -0.3550 | -0.8032 |

Summing over the atoms with a mode's eigenvector, over the roots of the masses, gives its Raman tensor, in Å²/√amu. A degenerate mode has one for each partner.

| cm⁻¹ | Symmetry | xx | yy | zz | yz | xz | xy |
| --- | --- | --- | --- | --- | --- | --- | --- |
| 21.9 | A | 0.117 | 0.010 | 0.050 | 0.003 | -0.056 | 0.013 |
| 26.8 | A | 0.162 | 0.087 | 0.013 | -0.119 | 0.037 | -0.082 |
| 30.6 | A | -0.014 | -0.001 | 0.147 | -0.040 | -0.025 | 0.031 |
| 35.9 | A | -0.080 | -0.089 | 0.013 | 0.154 | 0.009 | 0.084 |
| 41.5 | A | -0.177 | -0.203 | -0.067 | -0.044 | -0.003 | -0.088 |
| 43.1 | A | -0.236 | -0.010 | 0.043 | -0.015 | -0.021 | -0.032 |
| 47.8 | A | -0.026 | -0.114 | -0.037 | -0.097 | -0.097 | 0.081 |
| 48.6 | A | -0.068 | 0.123 | 0.007 | -0.001 | -0.017 | 0.034 |
| 51.2 | A | -0.112 | -0.049 | -0.032 | 0.078 | 0.047 | 0.038 |
| 53.3 | A | 0.031 | -0.120 | -0.157 | 0.125 | -0.033 | 0.071 |
| 55.0 | A | -0.150 | -0.027 | 0.139 | -0.015 | -0.053 | 0.069 |
| 56.9 | A | -0.076 | -0.132 | -0.093 | 0.015 | -0.034 | 0.042 |
| 58.0 | A | -0.010 | -0.120 | 0.049 | 0.096 | 0.044 | 0.016 |
| 60.2 | A | -0.013 | 0.191 | 0.006 | 0.055 | 0.018 | -0.030 |
| 60.9 | A | 0.009 | -0.023 | -0.031 | -0.021 | -0.015 | 0.126 |
| 62.6 | A | -0.011 | 0.028 | 0.017 | -0.210 | 0.034 | -0.018 |
| 65.1 | A | -0.008 | -0.150 | 0.021 | 0.103 | -0.016 | -0.040 |
| 66.0 | A | -0.022 | 0.146 | 0.038 | 0.024 | 0.015 | -0.010 |
| 68.2 | A | -0.071 | -0.022 | -0.072 | -0.027 | -0.017 | 0.062 |
| 72.6 | A | 0.050 | 0.006 | 0.006 | -0.126 | -0.033 | 0.058 |
| 73.8 | A | -0.076 | -0.073 | -0.169 | 0.106 | -0.138 | -0.001 |
| 76.0 | A | 0.046 | 0.002 | -0.044 | 0.016 | -0.067 | 0.038 |
| 80.9 | A | -0.086 | -0.082 | 0.050 | -0.039 | 0.086 | 0.021 |
| 82.3 | A | 0.165 | 0.052 | -0.081 | 0.115 | -0.169 | -0.031 |
| 83.8 | A | 0.234 | 0.119 | -0.055 | -0.097 | -0.126 | -0.014 |
| 85.4 | A | 0.159 | 0.116 | -0.034 | 0.020 | -0.114 | -0.068 |
| 88.0 | A | -0.025 | 0.069 | -0.052 | 0.020 | 0.037 | -0.055 |
| 90.5 | A | 0.001 | -0.127 | -0.056 | 0.038 | 0.088 | 0.039 |
| 91.4 | A | -0.065 | -0.104 | -0.027 | 0.047 | 0.077 | -0.040 |
| 92.2 | A | -0.007 | -0.046 | -0.058 | -0.024 | -0.056 | -0.016 |
| 94.8 | A | 0.106 | 0.113 | 0.009 | 0.044 | -0.089 | 0.015 |
| 95.5 | A | 0.108 | 0.089 | -0.229 | 0.141 | -0.068 | 0.024 |
| 95.6 | A | 0.031 | -0.072 | 0.100 | -0.049 | -0.100 | 0.050 |
| 100.4 | A | -0.051 | 0.021 | 0.079 | 0.002 | -0.057 | -0.043 |
| 101.5 | A | 0.034 | 0.112 | -0.005 | 0.036 | 0.013 | 0.078 |
| 101.8 | A | 0.060 | 0.034 | 0.012 | -0.119 | -0.056 | -0.024 |
| 102.7 | A | -0.081 | -0.136 | -0.011 | 0.033 | 0.130 | 0.102 |
| 103.8 | A | 0.006 | 0.044 | 0.024 | -0.076 | -0.003 | -0.008 |
| 104.7 | A | 0.014 | -0.152 | -0.011 | 0.029 | -0.007 | -0.071 |
| 107.2 | A | 0.107 | 0.039 | 0.044 | 0.099 | -0.143 | 0.116 |
| 109.0 | A | -0.021 | 0.008 | 0.043 | -0.045 | 0.010 | 0.053 |
| 109.7 | A | 0.115 | 0.108 | 0.033 | 0.020 | -0.070 | 0.147 |
| 110.3 | A | 0.038 | 0.020 | 0.052 | 0.065 | -0.005 | 0.023 |
| 111.6 | A | -0.043 | 0.005 | 0.097 | -0.103 | -0.105 | -0.044 |
| 114.5 | A | -0.067 | 0.011 | -0.023 | 0.064 | -0.020 | -0.039 |
| 114.7 | A | 0.111 | 0.173 | 0.055 | -0.086 | 0.000 | -0.038 |
| 115.5 | A | -0.031 | -0.054 | -0.004 | -0.006 | -0.044 | -0.049 |
| 117.0 | A | -0.038 | 0.034 | 0.117 | -0.098 | -0.077 | -0.041 |
| 118.1 | A | 0.193 | 0.126 | 0.183 | 0.039 | 0.003 | -0.020 |
| 118.3 | A | 0.093 | 0.040 | 0.027 | -0.071 | -0.026 | -0.152 |
| 120.3 | A | 0.079 | -0.093 | -0.096 | 0.027 | 0.006 | 0.026 |
| 120.8 | A | -0.003 | -0.011 | -0.018 | -0.005 | -0.032 | 0.018 |
| 122.1 | A | 0.061 | -0.174 | 0.013 | 0.009 | -0.047 | 0.035 |
| 123.7 | A | -0.019 | 0.114 | 0.009 | 0.009 | -0.043 | -0.043 |
| 124.4 | A | 0.053 | -0.045 | 0.094 | -0.077 | -0.018 | 0.029 |
| 124.9 | A | 0.068 | -0.001 | 0.103 | 0.012 | -0.040 | -0.007 |
| 126.8 | A | -0.096 | -0.025 | -0.064 | 0.045 | 0.075 | -0.148 |
| 127.3 | A | 0.036 | -0.023 | 0.014 | 0.042 | -0.114 | -0.060 |
| 128.5 | A | -0.067 | -0.079 | 0.045 | 0.112 | -0.029 | -0.010 |
| 129.4 | A | -0.025 | 0.104 | 0.046 | 0.050 | 0.038 | 0.004 |
| 131.0 | A | -0.007 | -0.061 | 0.099 | 0.094 | -0.062 | 0.006 |
| 131.8 | A | 0.086 | 0.096 | -0.010 | 0.024 | -0.017 | 0.121 |
| 133.1 | A | -0.057 | 0.125 | 0.038 | 0.029 | 0.025 | 0.028 |
| 135.2 | A | -0.011 | 0.110 | 0.053 | 0.018 | -0.079 | 0.026 |
| 135.7 | A | 0.035 | 0.010 | -0.032 | -0.001 | -0.045 | -0.006 |
| 137.0 | A | 0.069 | -0.033 | -0.053 | -0.006 | 0.003 | 0.023 |
| 139.1 | A | 0.187 | 0.159 | 0.013 | -0.061 | -0.125 | 0.078 |
| 139.9 | A | -0.085 | 0.167 | 0.111 | -0.097 | 0.038 | 0.005 |
| 141.2 | A | -0.089 | 0.181 | 0.010 | 0.091 | 0.035 | -0.003 |
| 142.2 | A | -0.030 | 0.107 | -0.101 | 0.040 | 0.066 | 0.036 |
| 143.8 | A | -0.036 | -0.037 | 0.033 | 0.047 | 0.000 | -0.067 |
| 145.1 | A | -0.015 | 0.001 | 0.019 | -0.002 | -0.114 | 0.007 |
| 145.8 | A | 0.002 | -0.153 | -0.133 | 0.057 | 0.068 | -0.030 |
| 147.5 | A | 0.038 | 0.257 | 0.213 | -0.151 | -0.113 | 0.109 |
| 148.3 | A | -0.013 | -0.113 | -0.103 | 0.015 | 0.162 | 0.000 |
| 148.4 | A | -0.104 | -0.298 | 0.006 | 0.095 | 0.134 | -0.135 |
| 149.0 | A | -0.083 | 0.091 | -0.087 | 0.057 | 0.022 | -0.077 |
| 151.1 | A | 0.047 | 0.016 | -0.073 | -0.065 | 0.189 | -0.028 |
| 151.5 | A | -0.075 | 0.142 | 0.031 | 0.028 | 0.030 | -0.004 |
| 153.3 | A | -0.012 | 0.065 | -0.052 | -0.123 | -0.115 | -0.016 |
| 153.8 | A | 0.036 | 0.013 | -0.102 | -0.058 | -0.059 | 0.032 |
| 154.5 | A | 0.174 | 0.123 | -0.006 | 0.006 | 0.090 | 0.100 |
| 155.9 | A | -0.010 | -0.119 | -0.093 | 0.062 | -0.009 | -0.025 |
| 157.8 | A | 0.056 | 0.124 | -0.049 | 0.040 | -0.086 | -0.006 |
| 159.0 | A | 0.008 | 0.136 | 0.038 | 0.019 | -0.035 | 0.080 |
| 160.1 | A | 0.048 | -0.013 | -0.014 | -0.060 | -0.007 | 0.077 |
| 160.9 | A | 0.021 | 0.130 | -0.113 | -0.066 | 0.072 | -0.017 |
| 162.2 | A | -0.106 | 0.255 | 0.004 | -0.002 | -0.029 | -0.118 |
| 163.4 | A | 0.148 | -0.017 | 0.085 | 0.087 | -0.016 | 0.087 |
| 163.7 | A | -0.052 | 0.109 | 0.018 | 0.082 | -0.012 | -0.009 |
| 164.6 | A | 0.022 | -0.308 | -0.060 | 0.062 | 0.104 | 0.086 |
| 166.1 | A | -0.122 | -0.020 | 0.018 | -0.058 | -0.129 | -0.005 |
| 167.4 | A | -0.057 | 0.129 | -0.050 | -0.049 | -0.046 | 0.043 |
| 168.0 | A | -0.120 | 0.041 | 0.106 | -0.088 | 0.063 | -0.098 |
| 169.7 | A | -0.140 | 0.059 | -0.036 | -0.079 | 0.001 | -0.056 |
| 171.0 | A | 0.003 | 0.088 | -0.046 | 0.048 | -0.068 | 0.079 |
| 171.8 | A | 0.022 | 0.099 | -0.128 | 0.220 | 0.099 | -0.052 |
| 173.1 | A | -0.101 | 0.046 | 0.074 | 0.023 | -0.034 | -0.057 |
| 173.5 | A | -0.029 | 0.027 | -0.101 | -0.002 | -0.085 | 0.005 |
| 174.3 | A | 0.099 | -0.276 | -0.022 | -0.079 | -0.148 | 0.105 |
| 175.1 | A | -0.071 | 0.207 | -0.043 | -0.103 | 0.036 | -0.015 |
| 176.2 | A | 0.050 | 0.133 | 0.024 | -0.055 | -0.144 | 0.025 |
| 177.1 | A | -0.086 | -0.103 | 0.084 | 0.125 | 0.059 | 0.045 |
| 178.2 | A | 0.049 | 0.085 | -0.085 | -0.074 | -0.110 | 0.047 |
| 178.2 | A | 0.031 | 0.119 | 0.026 | -0.083 | -0.055 | 0.113 |
| 178.7 | A | 0.002 | 0.074 | 0.005 | -0.001 | -0.076 | 0.065 |
| 179.2 | A | -0.057 | -0.005 | 0.163 | 0.048 | -0.128 | 0.050 |
| 179.9 | A | -0.145 | -0.042 | -0.053 | 0.081 | 0.068 | 0.019 |
| 182.1 | A | -0.072 | -0.178 | -0.089 | 0.074 | 0.079 | -0.090 |
| 182.8 | A | 0.114 | 0.003 | 0.028 | 0.017 | 0.043 | 0.035 |
| 184.6 | A | 0.055 | 0.076 | 0.010 | 0.061 | -0.062 | -0.011 |
| 185.0 | A | -0.075 | -0.142 | -0.012 | -0.013 | 0.045 | -0.067 |
| 186.1 | A | 0.088 | -0.034 | -0.084 | 0.018 | -0.001 | 0.018 |
| 187.4 | A | -0.142 | 0.060 | 0.066 | 0.018 | -0.027 | -0.071 |
| 187.9 | A | -0.021 | 0.212 | -0.129 | -0.069 | 0.068 | 0.008 |
| 189.0 | A | 0.002 | 0.019 | 0.033 | -0.014 | 0.022 | -0.105 |
| 189.7 | A | 0.044 | -0.146 | 0.063 | -0.081 | -0.028 | 0.032 |
| 190.5 | A | -0.022 | 0.052 | 0.078 | -0.053 | -0.012 | 0.034 |
| 190.8 | A | 0.017 | 0.103 | 0.056 | -0.029 | -0.077 | 0.114 |
| 191.7 | A | 0.046 | 0.003 | 0.096 | -0.053 | -0.054 | 0.072 |
| 193.4 | A | -0.037 | -0.079 | -0.044 | -0.088 | -0.107 | 0.029 |
| 194.8 | A | 0.074 | -0.013 | 0.060 | -0.055 | 0.022 | 0.014 |
| 195.4 | A | -0.013 | -0.135 | -0.026 | 0.058 | -0.079 | -0.089 |
| 196.2 | A | 0.037 | -0.054 | -0.010 | -0.009 | -0.032 | -0.075 |
| 198.0 | A | 0.078 | 0.051 | -0.011 | 0.030 | -0.073 | 0.103 |
| 199.0 | A | -0.020 | -0.118 | -0.121 | 0.070 | -0.021 | -0.098 |
| 200.9 | A | 0.063 | -0.283 | 0.012 | -0.087 | -0.031 | 0.094 |
| 203.2 | A | 0.168 | -0.152 | -0.095 | -0.018 | -0.059 | 0.003 |
| 204.2 | A | -0.116 | 0.098 | 0.011 | -0.016 | -0.041 | -0.013 |
| 204.6 | A | 0.062 | 0.120 | -0.001 | 0.067 | -0.053 | -0.084 |
| 206.9 | A | -0.062 | -0.033 | 0.170 | -0.052 | 0.051 | -0.003 |
| 207.6 | A | 0.107 | 0.026 | -0.028 | 0.025 | -0.049 | 0.043 |
| 207.7 | A | 0.150 | -0.071 | 0.064 | -0.079 | -0.097 | -0.059 |
| 209.4 | A | 0.071 | -0.116 | 0.190 | -0.008 | 0.005 | 0.020 |
| 211.6 | A | -0.095 | -0.074 | -0.124 | -0.026 | -0.027 | 0.003 |
| 213.4 | A | 0.121 | -0.069 | -0.003 | 0.068 | -0.009 | -0.081 |
| 214.0 | A | 0.134 | 0.412 | 0.036 | -0.076 | -0.085 | 0.099 |
| 215.1 | A | -0.035 | -0.288 | -0.154 | -0.018 | 0.085 | 0.052 |
| 216.4 | A | 0.115 | 0.287 | -0.015 | 0.015 | -0.042 | -0.043 |
| 216.9 | A | -0.028 | 0.040 | -0.009 | 0.064 | 0.039 | -0.098 |
| 218.6 | A | -0.134 | -0.115 | -0.014 | 0.077 | -0.015 | -0.032 |
| 220.3 | A | 0.169 | -0.032 | 0.143 | -0.022 | -0.032 | 0.020 |
| 220.7 | A | -0.001 | -0.006 | 0.097 | -0.038 | 0.052 | 0.026 |
| 222.2 | A | -0.093 | -0.087 | -0.121 | 0.122 | 0.015 | -0.109 |
| 222.8 | A | -0.148 | 0.142 | -0.238 | -0.005 | 0.063 | 0.094 |
| 224.6 | A | -0.025 | 0.199 | 0.097 | -0.055 | -0.132 | -0.024 |
| 226.0 | A | -0.061 | -0.034 | -0.050 | 0.122 | -0.001 | -0.106 |
| 227.0 | A | 0.062 | -0.045 | -0.095 | -0.095 | 0.032 | -0.009 |
| 228.5 | A | 0.070 | -0.111 | -0.050 | 0.077 | -0.046 | 0.000 |
| 229.5 | A | 0.029 | 0.054 | 0.079 | -0.100 | 0.003 | 0.076 |
| 232.5 | A | 0.160 | 0.080 | 0.098 | 0.111 | -0.022 | -0.010 |
| 234.3 | A | 0.205 | -0.128 | 0.051 | -0.067 | -0.021 | -0.035 |
| 235.9 | A | -0.103 | 0.086 | -0.064 | 0.149 | 0.128 | 0.043 |
| 238.1 | A | -0.160 | 0.078 | -0.062 | -0.007 | 0.162 | 0.073 |
| 240.1 | A | 0.103 | 0.079 | 0.131 | -0.019 | 0.038 | -0.030 |
| 242.0 | A | -0.175 | 0.062 | -0.210 | -0.099 | 0.124 | 0.030 |
| 243.7 | A | -0.053 | 0.073 | -0.070 | 0.068 | 0.035 | -0.107 |
| 246.7 | A | 0.167 | -0.168 | 0.084 | -0.028 | -0.135 | 0.029 |
| 247.4 | A | -0.099 | -0.093 | -0.236 | 0.172 | 0.056 | -0.101 |
| 250.2 | A | 0.124 | 0.141 | -0.007 | -0.038 | -0.017 | 0.111 |
| 251.5 | A | 0.080 | 0.111 | 0.048 | -0.108 | -0.108 | 0.071 |
| 254.9 | A | 0.071 | -0.141 | 0.013 | 0.158 | 0.038 | 0.035 |
| 256.8 | A | 0.055 | 0.080 | 0.077 | 0.164 | 0.048 | -0.002 |
| 257.9 | A | 0.113 | 0.128 | 0.019 | -0.082 | -0.009 | 0.108 |
| 262.9 | A | 0.061 | -0.057 | -0.036 | 0.124 | -0.074 | 0.060 |
| 268.6 | A | -0.083 | -0.082 | 0.044 | -0.009 | 0.067 | 0.060 |
| 270.9 | A | 0.071 | 0.123 | -0.081 | 0.073 | -0.045 | -0.016 |
| 274.8 | A | -0.026 | -0.056 | 0.054 | 0.013 | -0.007 | -0.021 |
| 278.4 | A | 0.117 | 0.010 | 0.181 | 0.011 | 0.096 | -0.025 |
| 280.0 | A | 0.130 | 0.057 | 0.046 | -0.016 | -0.120 | 0.042 |
| 280.3 | A | -0.015 | 0.038 | 0.077 | 0.172 | -0.029 | -0.110 |
| 281.9 | A | -0.161 | -0.235 | -0.178 | 0.252 | 0.162 | -0.127 |
| 288.2 | A | 0.007 | 0.166 | 0.061 | -0.120 | -0.044 | 0.024 |
| 289.4 | A | 0.020 | -0.104 | -0.162 | 0.079 | -0.077 | -0.022 |
| 300.1 | A | -0.027 | 0.164 | 0.002 | -0.091 | -0.001 | 0.138 |
| 301.9 | A | 0.022 | -0.044 | 0.002 | -0.061 | -0.021 | 0.023 |
| 303.0 | A | 0.126 | 0.104 | 0.145 | -0.040 | -0.074 | -0.012 |
| 314.4 | A | 0.060 | 0.060 | 0.133 | 0.079 | -0.017 | -0.014 |
| 322.9 | A | 0.043 | -0.041 | 0.037 | 0.021 | -0.108 | -0.025 |
| 328.6 | A | 0.198 | 0.131 | 0.128 | -0.098 | -0.103 | 0.036 |
| 330.9 | A | 0.152 | -0.056 | 0.025 | 0.091 | -0.068 | -0.109 |
| 335.3 | A | -0.179 | -0.020 | 0.078 | 0.003 | 0.109 | 0.031 |
| 342.5 | A | -0.018 | -0.069 | -0.112 | -0.022 | 0.124 | 0.064 |
| 345.8 | A | -0.015 | -0.026 | -0.085 | -0.059 | 0.019 | -0.007 |
| 350.8 | A | 0.152 | -0.149 | -0.230 | -0.026 | 0.150 | -0.117 |
| 354.4 | A | -0.074 | -0.059 | 0.053 | 0.013 | 0.082 | -0.061 |
| 362.7 | A | -0.144 | 0.019 | 0.036 | -0.044 | 0.012 | 0.009 |
| 366.6 | A | -0.046 | -0.080 | -0.049 | 0.033 | -0.056 | 0.029 |
| 381.3 | A | -0.204 | 0.056 | -0.068 | -0.010 | -0.032 | 0.049 |

#### The lines of a powder

A powder sees only a tensor's mean a and its anisotropy γ, summed in squares over any partners. The activity, here for each primitive cell, is 45a² + 7γ², and the depolarisation ratio is 3γ²/(45a² + 4γ²), which is 0.75 unless the mode keeps the whole symmetry. For the strongest line, at 27 cm⁻¹ (A), a² = 0.0076 and γ² = 0.0837 Å⁴/amu, so 45a² + 7γ² = 0.93. A line's area is the activity times (ν₀ − ν)⁴ (n + 1)/ν, where ν₀ is the laser's 18,797 cm⁻¹ and n is the mode's occupation, here 7.284 at 300 K. These modes include polar ones. Light that is sent straight back makes a wave along its own path, whose field mixes those modes and moves some of their scattering to other frequencies. So the waves were found for 300 directions, and each one's scattering was shared among the modes that it is made of, with a weight of 1/(1 + (Δ/15 cm⁻¹)⁴) for its distance Δ from each. That usually lowers a polar line's activity, and mixing can raise it. The depolarisation ratios are those of the plain tensors. For this line the activity that is seen becomes 0.88. As the share of the light that is sent straight back, this line's is 16.5 × 10⁻⁹ per cm and steradian.

| cm⁻¹ | Symmetry | a² | γ² | Activity (Å⁴/amu) | Activity seen | Depolarisation | Area (strongest = 100) | Kinetic energy and motion |
| --- | --- | --- | --- | --- | --- | --- | --- | --- |
| 21.9 | A | 0.0035 | 0.0186 | 0.287 | 0.335 | 0.24 | 56.7 | Ag 79% |
| 26.8 | A | 0.0076 | 0.0837 | 0.929 | 0.879 | 0.37 | 100.0 | Ag 76% |
| 30.6 | A | 0.0019 | 0.0336 | 0.322 | 0.329 | 0.46 | 28.9 | Cu 73% |
| 35.9 | A | 0.0027 | 0.102 | 0.837 | 0.847 | 0.58 | 54.8 | Cu 81% |
| 41.5 | A | 0.0223 | 0.0449 | 1.32 | 1.20 | 0.11 | 59.0 | Cl 38%, Cu 33% |
| 43.1 | A | 0.0046 | 0.0709 | 0.701 | 0.825 | 0.44 | 37.7 | Cu 64%, Cl 15% |
| 47.8 | A | 0.0035 | 0.0831 | 0.739 | 0.708 | 0.51 | 26.5 | Ag 40%, Cl 27%, Cu 24% |
| 48.6 | A | 0.0004 | 0.0322 | 0.245 | 0.280 | 0.65 | 10.2 | Ag 52%, Cl 24%, Cu 16% |
| 51.2 | A | 0.0041 | 0.0348 | 0.430 | 0.402 | 0.32 | 13.2 | Cl 43%, Cu 25% |
| 53.3 | A | 0.0067 | 0.0945 | 0.964 | 0.965 | 0.42 | 29.4 | Cu 41%, Ag 30%, Cl 24% |
| 55.0 | A | 0.0002 | 0.0863 | 0.611 | 0.634 | 0.73 | 18.2 | Cu 39%, Cl 31% |
| 56.9 | A | 0.0100 | 0.0119 | 0.535 | 0.568 | 0.07 | 15.3 | Cu 46%, Cl 33% |
| 58.0 | A | 0.0007 | 0.0562 | 0.427 | 0.451 | 0.65 | 11.7 | Cu 56%, Cl 26% |
| 60.2 | A | 0.0038 | 0.0507 | 0.525 | 0.505 | 0.41 | 12.2 | Cu 47%, Cl 23%, Ag 22% |
| 60.9 | A | 0.0002 | 0.0510 | 0.368 | 0.379 | 0.71 | 9.0 | Cl 35%, Cu 30%, Ag 26% |
| 62.6 | A | 0.0001 | 0.138 | 0.972 | 0.840 | 0.74 | 18.9 | Cl 45%, Cu 35% |
| 65.1 | A | 0.0021 | 0.0627 | 0.532 | 0.470 | 0.55 | 9.8 | Cu 45%, Cl 40% |
| 66.0 | A | 0.0029 | 0.0245 | 0.304 | 0.322 | 0.32 | 6.6 | Cu 53%, Cl 35% |
| 68.2 | A | 0.0030 | 0.0168 | 0.255 | 0.266 | 0.25 | 5.1 | Cl 54%, Cu 33% |
| 72.6 | A | 0.0004 | 0.0629 | 0.459 | 0.417 | 0.70 | 7.1 | Cl 53%, Cu 26% |
| 73.8 | A | 0.0112 | 0.1000 | 1.20 | 1.22 | 0.33 | 20.2 | Cl 66%, Cu 17% |
| 76.0 | A | 0 | 0.0245 | 0.172 | 0.237 | 0.75 | 3.7 | Cl 72% |
| 80.9 | A | 0.0016 | 0.0460 | 0.392 | 0.436 | 0.54 | 6.1 | Cl 62% |
| 82.3 | A | 0.0021 | 0.173 | 1.31 | 1.32 | 0.66 | 17.9 | Cl 70% |
| 83.8 | A | 0.0098 | 0.140 | 1.42 | 1.31 | 0.42 | 17.2 | Cl 69% |
| 85.4 | A | 0.0064 | 0.0848 | 0.883 | 0.961 | 0.40 | 12.2 | Cl 58%, K 22% |
| 88.0 | A | 0 | 0.0265 | 0.186 | 0.210 | 0.75 | 2.5 | Cl 69%, Na 15% |
| 90.5 | A | 0.0037 | 0.0442 | 0.474 | 0.413 | 0.39 | 4.7 | Cl 66% |
| 91.4 | A | 0.0043 | 0.0337 | 0.427 | 0.419 | 0.31 | 4.7 | Cl 76% |
| 92.2 | A | 0.0014 | 0.0141 | 0.161 | 0.173 | 0.36 | 1.9 | Cl 79% |
| 94.8 | A | 0.0058 | 0.0403 | 0.542 | 0.542 | 0.29 | 5.7 | Cl 74% |
| 95.5 | A | 0.0001 | 0.183 | 1.28 | 1.10 | 0.74 | 11.3 | Cl 70% |
| 95.6 | A | 0.0004 | 0.0672 | 0.489 | 0.698 | 0.70 | 7.2 | Cl 75% |
| 100.4 | A | 0.0003 | 0.0281 | 0.208 | 0.193 | 0.68 | 1.8 | Cl 73% |
| 101.5 | A | 0.0022 | 0.0333 | 0.332 | 0.345 | 0.43 | 3.2 | Cl 81% |
| 101.8 | A | 0.0012 | 0.0553 | 0.443 | 0.448 | 0.60 | 4.1 | Cl 79% |
| 102.7 | A | 0.0058 | 0.0966 | 0.937 | 0.947 | 0.45 | 8.6 | Cl 81% |
| 103.8 | A | 0.0006 | 0.0186 | 0.158 | 0.189 | 0.55 | 1.7 | Cl 72% |
| 104.7 | A | 0.0025 | 0.0418 | 0.404 | 0.366 | 0.45 | 3.2 | Cl 85% |
| 107.2 | A | 0.0040 | 0.136 | 1.13 | 1.19 | 0.56 | 10.0 | Cl 80% |
| 109.0 | A | 0.0001 | 0.0178 | 0.129 | 0.265 | 0.70 | 2.2 | Cl 87% |
| 109.7 | A | 0.0073 | 0.0868 | 0.936 | 0.681 | 0.39 | 5.5 | Cl 85% |
| 110.3 | A | 0.0013 | 0.0151 | 0.166 | 0.226 | 0.38 | 1.8 | Cl 75% |
| 111.6 | A | 0.0004 | 0.0859 | 0.618 | 0.568 | 0.71 | 4.4 | Cl 73% |
| 114.5 | A | 0.0007 | 0.0226 | 0.189 | 0.233 | 0.56 | 1.7 | Cl 80% |
| 114.7 | A | 0.0128 | 0.0371 | 0.835 | 0.741 | 0.15 | 5.5 | Cl 76% |
| 115.5 | A | 0.0009 | 0.0151 | 0.145 | 0.151 | 0.45 | 1.1 | Cl 87% |
| 117.0 | A | 0.0014 | 0.0699 | 0.553 | 0.537 | 0.61 | 3.9 | Cl 80% |
| 118.1 | A | 0.0280 | 0.0099 | 1.33 | 1.26 | 0.02 | 8.9 | Cl 78% |
| 118.3 | A | 0.0028 | 0.0902 | 0.760 | 0.875 | 0.55 | 6.2 | Cl 79% |
| 120.3 | A | 0.0013 | 0.0344 | 0.300 | 0.248 | 0.52 | 1.7 | Cl 72%, Na 17% |
| 120.8 | A | 0.0001 | 0.0043 | 0.0350 | 0.0946 | 0.58 | 0.6 | Cl 79% |
| 122.1 | A | 0.0011 | 0.0567 | 0.447 | 0.430 | 0.61 | 2.9 | Cl 80% |
| 123.7 | A | 0.0012 | 0.0262 | 0.238 | 0.258 | 0.49 | 1.7 | Cl 69%, Na 21% |
| 124.4 | A | 0.0011 | 0.0363 | 0.306 | 0.303 | 0.55 | 2.0 | Cl 81% |
| 124.9 | A | 0.0032 | 0.0138 | 0.241 | 0.318 | 0.21 | 2.0 | Cl 76% |
| 126.8 | A | 0.0038 | 0.0927 | 0.819 | 0.814 | 0.51 | 5.1 | Cl 79% |
| 127.3 | A | 0.0001 | 0.0573 | 0.405 | 0.387 | 0.74 | 2.4 | Cl 74% |
| 128.5 | A | 0.0011 | 0.0544 | 0.432 | 0.455 | 0.61 | 2.8 | Cl 83% |
| 129.4 | A | 0.0017 | 0.0246 | 0.249 | 0.216 | 0.42 | 1.3 | Cl 82% |
| 131.0 | A | 0.0001 | 0.0579 | 0.410 | 0.408 | 0.73 | 2.4 | Cl 80% |
| 131.8 | A | 0.0033 | 0.0566 | 0.544 | 0.451 | 0.45 | 2.6 | Cl 73% |
| 133.1 | A | 0.0012 | 0.0316 | 0.277 | 0.281 | 0.52 | 1.6 | Cl 65%, Na 16% |
| 135.2 | A | 0.0026 | 0.0329 | 0.346 | 0.339 | 0.40 | 1.9 | Cl 73% |
| 135.7 | A | 0 | 0.0095 | 0.0674 | 0.0817 | 0.74 | 0.5 | Cl 75% |
| 137.0 | A | 0 | 0.0146 | 0.104 | 0.191 | 0.73 | 1.0 | Cl 75% |
| 139.1 | A | 0.0144 | 0.103 | 1.37 | 1.15 | 0.29 | 6.1 | Cl 73% |
| 139.9 | A | 0.0041 | 0.0855 | 0.783 | 0.891 | 0.49 | 4.7 | Cl 66%, Li 16% |
| 141.2 | A | 0.0011 | 0.0843 | 0.642 | 0.670 | 0.65 | 3.5 | Cl 67% |
| 142.2 | A | 0.0001 | 0.0552 | 0.389 | 0.449 | 0.74 | 2.3 | Cl 54%, Na 22% |
| 143.8 | A | 0.0002 | 0.0248 | 0.181 | 0.233 | 0.69 | 1.2 | Cl 57%, K 21% |
| 145.1 | A | 0 | 0.0401 | 0.281 | 0.387 | 0.75 | 1.9 | Cl 73% |
| 145.8 | A | 0.0090 | 0.0478 | 0.739 | 1.33 | 0.24 | 6.5 | Cl 65%, Li 19% |
| 147.5 | A | 0.0287 | 0.182 | 2.57 | 1.71 | 0.27 | 8.2 | Cl 83% |
| 148.3 | A | 0.0058 | 0.0884 | 0.881 | 1.12 | 0.43 | 5.3 | Cl 80% |
| 148.4 | A | 0.0175 | 0.207 | 2.24 | 1.52 | 0.38 | 7.2 | Cl 70%, Li 15% |
| 149.0 | A | 0.0007 | 0.0601 | 0.452 | 0.819 | 0.66 | 3.9 | Cl 71% |
| 151.1 | A | 0 | 0.134 | 0.936 | 0.881 | 0.75 | 4.1 | Cl 77% |
| 151.5 | A | 0.0011 | 0.0403 | 0.329 | 0.529 | 0.58 | 2.4 | Cl 59%, Li 22% |
| 153.3 | A | 0 | 0.0962 | 0.674 | 0.635 | 0.75 | 2.9 | Cl 71% |
| 153.8 | A | 0.0003 | 0.0401 | 0.295 | 0.354 | 0.69 | 1.6 | Cl 69%, Li 15% |
| 154.5 | A | 0.0094 | 0.0803 | 0.983 | 0.912 | 0.32 | 4.0 | Cl 63%, Li 16% |
| 155.9 | A | 0.0054 | 0.0232 | 0.407 | 0.490 | 0.21 | 2.1 | Cl 65%, Li 17% |
| 157.8 | A | 0.0019 | 0.0499 | 0.435 | 0.488 | 0.53 | 2.1 | Cl 71%, Li 17% |
| 159.0 | A | 0.0037 | 0.0372 | 0.427 | 0.353 | 0.35 | 1.5 | Cl 56%, Li 28% |
| 160.1 | A | 0 | 0.0326 | 0.230 | 0.302 | 0.74 | 1.3 | Cl 51%, Li 27%, Na 17% |
| 160.9 | A | 0.0002 | 0.0741 | 0.526 | 0.504 | 0.73 | 2.1 | Cl 56%, Li 30% |
| 162.2 | A | 0.0026 | 0.147 | 1.15 | 0.988 | 0.63 | 4.0 | Cl 63% |
| 163.4 | A | 0.0052 | 0.0667 | 0.699 | 0.632 | 0.40 | 2.5 | Cl 58%, Li 34% |
| 163.7 | A | 0.0006 | 0.0403 | 0.311 | 0.587 | 0.64 | 2.4 | Cl 50%, Na 23%, Li 19% |
| 164.6 | A | 0.0133 | 0.155 | 1.68 | 1.40 | 0.38 | 5.6 | Cl 67%, Li 17% |
| 166.1 | A | 0.0017 | 0.0753 | 0.604 | 0.644 | 0.60 | 2.5 | Cl 57%, Li 23% |
| 167.4 | A | 0 | 0.0523 | 0.368 | 0.451 | 0.74 | 1.7 | Cl 65%, Li 22% |
| 168.0 | A | 0.0001 | 0.105 | 0.737 | 0.485 | 0.74 | 1.9 | Cl 63%, Li 28% |
| 169.7 | A | 0.0015 | 0.0578 | 0.472 | 0.618 | 0.58 | 2.3 | Li 48%, Cl 42% |
| 171.0 | A | 0.0002 | 0.0534 | 0.385 | 0.602 | 0.71 | 2.2 | Cl 55%, Li 33% |
| 171.8 | A | 0 | 0.223 | 1.56 | 1.15 | 0.75 | 4.3 | Cl 70%, Li 19% |
| 173.1 | A | 0 | 0.0411 | 0.290 | 0.356 | 0.74 | 1.3 | Cl 52%, Li 33% |
| 173.5 | A | 0.0012 | 0.0343 | 0.293 | 0.475 | 0.54 | 1.7 | Cl 67%, Li 28% |
| 174.3 | A | 0.0044 | 0.227 | 1.78 | 1.49 | 0.62 | 5.4 | Cl 68%, Li 24% |
| 175.1 | A | 0.0010 | 0.107 | 0.794 | 0.959 | 0.68 | 3.4 | Cl 58%, Li 32% |
| 176.2 | A | 0.0048 | 0.0829 | 0.795 | 0.846 | 0.45 | 3.0 | Cl 65%, Li 32% |
| 177.1 | A | 0.0012 | 0.0949 | 0.719 | 0.641 | 0.65 | 2.3 | Cl 59%, Li 32% |
| 178.2 | A | 0.0003 | 0.0838 | 0.598 | 0.644 | 0.72 | 2.2 | Cl 62%, Li 26% |
| 178.2 | A | 0.0035 | 0.0761 | 0.689 | 0.642 | 0.50 | 2.2 | Li 47%, Cl 42% |
| 178.7 | A | 0.0007 | 0.0348 | 0.276 | 0.344 | 0.61 | 1.2 | Li 49%, Cl 47% |
| 179.2 | A | 0.0011 | 0.103 | 0.774 | 0.805 | 0.67 | 2.8 | Cl 59%, Na 19%, Li 18% |
| 179.9 | A | 0.0064 | 0.0442 | 0.599 | 0.562 | 0.28 | 1.9 | Cl 53%, Li 33% |
| 182.1 | A | 0.0128 | 0.0695 | 1.06 | 0.774 | 0.24 | 2.6 | Li 48%, Cl 47% |
| 182.8 | A | 0.0023 | 0.0204 | 0.247 | 0.416 | 0.33 | 1.4 | Cl 67%, Na 16% |
| 184.6 | A | 0.0022 | 0.0264 | 0.283 | 0.296 | 0.39 | 1.0 | Cl 49%, Li 41% |
| 185.0 | A | 0.0058 | 0.0329 | 0.492 | 0.439 | 0.25 | 1.4 | Cl 57%, Li 32% |
| 186.1 | A | 0.0001 | 0.0253 | 0.182 | 0.176 | 0.72 | 0.6 | Li 53%, Cl 42% |
| 187.4 | A | 0 | 0.0601 | 0.422 | 0.467 | 0.75 | 1.5 | Cl 64%, Li 30% |
| 187.9 | A | 0.0004 | 0.119 | 0.852 | 0.738 | 0.72 | 2.4 | Cl 65%, Li 26% |
| 189.0 | A | 0.0003 | 0.0355 | 0.263 | 0.382 | 0.68 | 1.2 | Li 48%, Cl 44% |
| 189.7 | A | 0.0002 | 0.0650 | 0.462 | 0.403 | 0.73 | 1.3 | Li 55%, Cl 40% |
| 190.5 | A | 0.0013 | 0.0204 | 0.201 | 0.375 | 0.44 | 1.2 | Cl 45%, Li 43% |
| 190.8 | A | 0.0034 | 0.0649 | 0.609 | 0.462 | 0.47 | 1.4 | Cl 61%, Li 23% |
| 191.7 | A | 0.0023 | 0.0391 | 0.378 | 0.541 | 0.45 | 1.7 | Cl 54%, Li 33% |
| 193.4 | A | 0.0028 | 0.0618 | 0.561 | 0.598 | 0.49 | 1.8 | Li 44%, Cl 42% |
| 194.8 | A | 0.0016 | 0.0176 | 0.197 | 0.335 | 0.37 | 1.0 | Li 50%, Cl 37% |
| 195.4 | A | 0.0033 | 0.0656 | 0.610 | 0.517 | 0.48 | 1.5 | Li 46%, Cl 41% |
| 196.2 | A | 0.0001 | 0.0266 | 0.190 | 0.359 | 0.72 | 1.1 | Li 45%, Cl 41% |
| 198.0 | A | 0.0016 | 0.0570 | 0.468 | 0.425 | 0.57 | 1.2 | Li 48%, Cl 42% |
| 199.0 | A | 0.0074 | 0.0548 | 0.717 | 0.664 | 0.30 | 1.9 | Li 58%, Cl 31% |
| 200.9 | A | 0.0048 | 0.157 | 1.32 | 1.12 | 0.56 | 3.2 | Li 51%, Cl 38% |
| 203.2 | A | 0.0007 | 0.0985 | 0.721 | 0.603 | 0.69 | 1.7 | Cl 46%, Li 44% |
| 204.2 | A | 0 | 0.0412 | 0.288 | 0.593 | 0.75 | 1.6 | Li 50%, Cl 37% |
| 204.6 | A | 0.0036 | 0.0540 | 0.540 | 0.615 | 0.43 | 1.7 | Li 59%, Cl 34% |
| 206.9 | A | 0.0006 | 0.0637 | 0.474 | 0.604 | 0.68 | 1.6 | Li 66%, Cl 25% |
| 207.6 | A | 0.0012 | 0.0287 | 0.257 | 0.441 | 0.51 | 1.2 | Li 53%, Cl 36% |
| 207.7 | A | 0.0023 | 0.0953 | 0.770 | 0.741 | 0.59 | 2.0 | Li 55%, Cl 36% |
| 209.4 | A | 0.0023 | 0.0726 | 0.613 | 0.893 | 0.55 | 2.4 | Li 53%, Cl 37% |
| 211.6 | A | 0.0095 | 0.0062 | 0.471 | 0.611 | 0.04 | 1.6 | Li 45%, Cl 38% |
| 213.4 | A | 0.0003 | 0.0616 | 0.444 | 0.887 | 0.71 | 2.3 | Li 57%, Cl 30% |
| 214.0 | A | 0.0376 | 0.182 | 2.97 | 1.36 | 0.23 | 3.5 | Li 45%, Cl 39% |
| 215.1 | A | 0.0253 | 0.0786 | 1.69 | 1.14 | 0.16 | 2.9 | Cl 48%, Li 38% |
| 216.4 | A | 0.0166 | 0.0803 | 1.31 | 1.11 | 0.23 | 2.8 | Li 55%, Cl 39% |
| 216.9 | A | 0 | 0.0495 | 0.346 | 0.746 | 0.75 | 1.9 | Li 45%, Cl 38% |
| 218.6 | A | 0.0077 | 0.0338 | 0.585 | 0.641 | 0.21 | 1.6 | Cl 46%, Li 42% |
| 220.3 | A | 0.0087 | 0.0415 | 0.683 | 0.644 | 0.22 | 1.6 | Cl 66%, Li 23% |
| 220.7 | A | 0.0009 | 0.0248 | 0.214 | 0.533 | 0.53 | 1.3 | Li 60%, Cl 28% |
| 222.2 | A | 0.0100 | 0.0820 | 1.02 | 0.927 | 0.32 | 2.2 | Li 52%, Cl 35% |
| 222.8 | A | 0.0066 | 0.157 | 1.39 | 1.22 | 0.51 | 2.9 | Cl 51%, Li 37% |
| 224.6 | A | 0.0081 | 0.101 | 1.07 | 0.730 | 0.39 | 1.7 | Li 50%, Cl 41% |
| 226.0 | A | 0.0023 | 0.0791 | 0.659 | 0.619 | 0.56 | 1.5 | Li 60%, Cl 32% |
| 227.0 | A | 0.0007 | 0.0497 | 0.379 | 0.479 | 0.65 | 1.1 | Li 64%, Cl 25% |
| 228.5 | A | 0.0009 | 0.0494 | 0.387 | 0.488 | 0.62 | 1.1 | Li 61%, Cl 31% |
| 229.5 | A | 0.0029 | 0.0492 | 0.477 | 0.530 | 0.45 | 1.2 | Li 44%, Cl 38% |
| 232.5 | A | 0.0127 | 0.0437 | 0.876 | 0.892 | 0.18 | 2.0 | Li 45%, Cl 42% |
| 234.3 | A | 0.0018 | 0.102 | 0.796 | 0.798 | 0.62 | 1.8 | Li 61%, Cl 30% |
| 235.9 | A | 0.0007 | 0.150 | 1.09 | 1.13 | 0.71 | 2.5 | Cl 69%, Li 19% |
| 238.1 | A | 0.0023 | 0.138 | 1.07 | 1.00 | 0.63 | 2.2 | Li 59%, Cl 32% |
| 240.1 | A | 0.0109 | 0.0103 | 0.560 | 0.743 | 0.06 | 1.6 | Li 63%, Na 19%, Cl 17% |
| 242.0 | A | 0.0116 | 0.144 | 1.53 | 1.40 | 0.39 | 3.0 | Li 64%, Cl 29% |
| 243.7 | A | 0.0003 | 0.0701 | 0.503 | 0.841 | 0.72 | 1.8 | Li 53%, Cl 33% |
| 246.7 | A | 0.0008 | 0.151 | 1.09 | 0.923 | 0.71 | 1.9 | Cl 63%, Li 30% |
| 247.4 | A | 0.0203 | 0.148 | 1.95 | 1.39 | 0.29 | 2.8 | Li 65%, Cl 32% |
| 250.2 | A | 0.0074 | 0.0617 | 0.764 | 0.655 | 0.32 | 1.3 | Li 54%, Cl 39% |
| 251.5 | A | 0.0064 | 0.0879 | 0.901 | 1.10 | 0.41 | 2.2 | Li 66%, Cl 33% |
| 254.9 | A | 0.0004 | 0.119 | 0.850 | 1.04 | 0.72 | 2.0 | Cl 45%, Li 40% |
| 256.8 | A | 0.0050 | 0.0878 | 0.839 | 0.890 | 0.46 | 1.7 | Cl 62%, Na 19% |
| 257.9 | A | 0.0075 | 0.0662 | 0.800 | 0.846 | 0.33 | 1.6 | Li 56%, Cl 30% |
| 262.9 | A | 0.0001 | 0.0854 | 0.604 | 0.566 | 0.74 | 1.1 | Li 55%, Cl 27% |
| 268.6 | A | 0.0016 | 0.0404 | 0.356 | 0.456 | 0.52 | 0.8 | Li 76%, Cl 17% |
| 270.9 | A | 0.0014 | 0.0567 | 0.461 | 0.438 | 0.59 | 0.8 | Li 58%, Na 29% |
| 274.8 | A | 0.0001 | 0.0116 | 0.0851 | 0.337 | 0.69 | 0.6 | Cl 49%, Li 27%, Cu 22%; stretches Cu–Cl |
| 278.4 | A | 0.0105 | 0.0521 | 0.837 | 0.658 | 0.23 | 1.1 | Li 59%, Cl 26% |
| 280.0 | A | 0.0060 | 0.0552 | 0.658 | 0.811 | 0.34 | 1.4 | Li 66%, Cl 23% |
| 280.3 | A | 0.0011 | 0.134 | 0.987 | 0.917 | 0.69 | 1.5 | Li 46%, Cl 34%, Cu 18%; stretches Cu–Cl |
| 281.9 | A | 0.0366 | 0.322 | 3.90 | 3.40 | 0.33 | 5.7 | Cl 55%, Cu 25%, Li 18%; stretches Cu–Cl |
| 288.2 | A | 0.0060 | 0.0708 | 0.768 | 0.555 | 0.38 | 0.9 | Li 77% |
| 289.4 | A | 0.0067 | 0.0639 | 0.750 | 0.864 | 0.34 | 1.4 | Li 83% |
| 300.1 | A | 0.0021 | 0.114 | 0.895 | 0.564 | 0.62 | 0.9 | Li 89% |
| 301.9 | A | 0 | 0.0173 | 0.123 | 0.401 | 0.73 | 0.6 | Na 55%, Cl 42% |
| 303.0 | A | 0.0156 | 0.0231 | 0.865 | 0.775 | 0.09 | 1.2 | Li 85% |
| 314.4 | A | 0.0071 | 0.0255 | 0.497 | 0.432 | 0.18 | 0.6 | Li 86% |
| 322.9 | A | 0.0002 | 0.0450 | 0.322 | 0.532 | 0.72 | 0.7 | Li 85% |
| 328.6 | A | 0.0232 | 0.0695 | 1.53 | 1.14 | 0.16 | 1.5 | Li 89% |
| 330.9 | A | 0.0016 | 0.107 | 0.821 | 0.655 | 0.64 | 0.9 | Li 89% |
| 335.3 | A | 0.0016 | 0.0891 | 0.697 | 0.512 | 0.62 | 0.7 | Li 89% |
| 342.5 | A | 0.0045 | 0.0668 | 0.668 | 0.668 | 0.43 | 0.8 | Li 93% |
| 345.8 | A | 0.0018 | 0.0159 | 0.192 | 0.430 | 0.33 | 0.5 | Li 93% |
| 350.8 | A | 0.0058 | 0.232 | 1.88 | 1.45 | 0.59 | 1.7 | Li 90% |
| 354.4 | A | 0.0007 | 0.0460 | 0.354 | 0.432 | 0.64 | 0.5 | Li 94% |
| 362.7 | A | 0.0009 | 0.0361 | 0.293 | 0.288 | 0.59 | 0.3 | Li 94% |
| 366.6 | A | 0.0034 | 0.0162 | 0.268 | 0.334 | 0.22 | 0.4 | Li 97% |
| 381.3 | A | 0.0051 | 0.0612 | 0.660 | 0.639 | 0.39 | 0.7 | Li 95% |

The Raman tensors are static ones, which hold for a laser well below the crystal's electronic transitions. On its k-mesh, r²SCAN+rVV10 gives 2.39 eV for both the gap and the smallest direct gap. The r²SCAN run for the field gives a gap of 2.43 eV on its own mesh. HSE06 gives 3.78 eV, on the mesh of its run in a field. The laser's 2.33 eV is 0.06 eV below the smallest calculated gap, where the approach to resonance can already strengthen some lines more than others.

These gaps are only a guide to where absorption starts, since semilocal functionals tend to make gaps too small, a k-mesh can miss the band edges, and excitons are left out. The modes' frequencies and symmetries don't depend on the laser, but the strengths are those of scattering far from resonance, and a spectrum measured with this laser may have different ones.

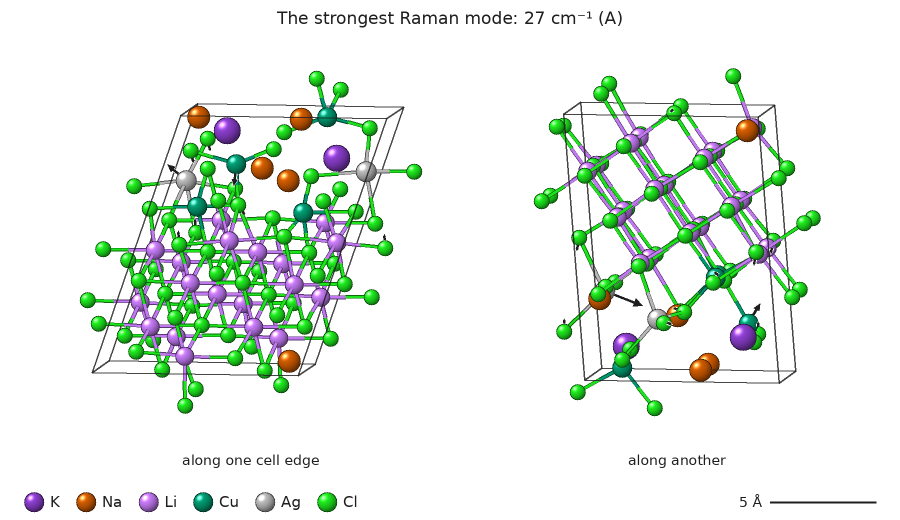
The strongest Raman mode of ordering F2-1 (P1), at 27 cm⁻¹ (A). Its kinetic energy and motion: Ag 76%. The arrows give the atoms' displacements, much enlarged and seen along two edges of the cell. Those under 15% of the largest are left out.

With each line a Lorentzian of 6 cm⁻¹, an assumed width, the spectrum's peaks are as follows, in % of the tallest.

| cm⁻¹ | Height |
| --- | --- |
| 27 | 100.0 |
| 36 | 71.8 |
| 42 | 89.3 |
| 48 | 62.4 |
| 54 | 64.8 |
| 74 | 33.0 |
| 83 | 41.1 |
| 95 | 29.0 |
| 102 | 25.0 |
| 108 | 23.6 |
| 118 | 24.6 |
| 126 | 17.5 |
| 141 | 19.4 |
| 148 | 29.4 |
| 164 | 18.7 |
| 175 | 20.1 |
| 189 | 11.6 |
| 208 | 10.6 |
| 215 | 13.0 |
| 221 | 10.7 |
| 236 | 7.5 |
| 242 | 7.5 |
| 247 | 7.2 |
| 255 | 5.5 |
| 270 | 2.6 |
| 281 | 7.1 |
| 302 | 2.2 |
| 314 | 1.0 |
| 329 | 2.0 |
| 343 | 1.3 |
| 351 | 1.8 |
| 363 | 0.6 |
| 381 | 0.6 |

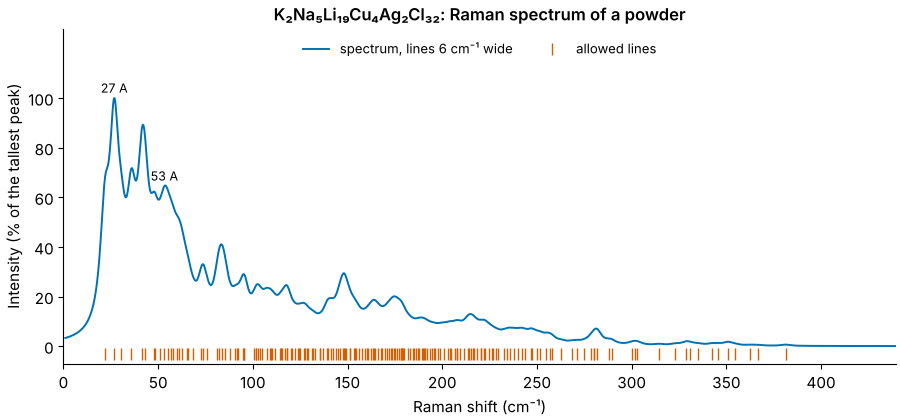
The Stokes Raman spectrum of a powder of ordering F2-1 (P1), for a laser at 532 nm and 300 K, with resonance left out, with an assumed width of 6 cm⁻¹. The ticks mark every real line that symmetry allows.

#### Error bars

The program's estimate of 0.0229 Å² is 1% of the largest slope, 4.48 Å². An area goes as a slope's square, so the strongest lines' areas are within about 2%, and weak lines' less well.

The error bars are numerical, and rounded up. They leave out the functional's own error, which is usually the larger, and all effects of temperature.

### The polymorph's average

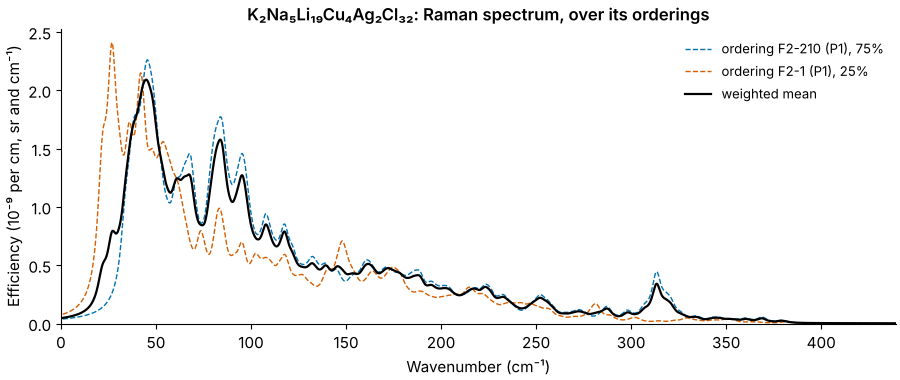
The Raman spectrum of each ordering that was calculated, with the share of the polymorph that it stands for at 300 K, and their mean, weighted by those shares alone. Real disorder would also widen the lines.

```
Our DFT code, r²SCAN, the Raman tensors by third-order perturbation theory: 64 atoms (P1 at rest), 3×3×2 k-points, 500 eV, 26 s on one NVIDIA H100 GPU
Our DFT code, r²SCAN, the Raman tensors by third-order perturbation theory: 64 atoms (P1 at rest), 3×3×2 k-points, 500 eV, 25 s on one NVIDIA H100 GPU
```

### Limits

The polarisability is the static one. Widths are assumed, and overtones and longitudinal lines are left out.
